# Simulated properties of BaSrMo3PbO9, polymorph F1 (part 5 of 5)

The nominal charges in BaSrMo3PbO9 are Ba +2, Sr +2, Mo +4, Pb +2 and O -2. A structure search gave the polymorphs and their orderings their names. “The learned potential” is the interatomic potential of that search. PET-MAD and PET-OMat are open learned potentials, and are named wherever they're used. Our DFT code, like VASP, is a plane-wave DFT code. These logs supplement a report on the compound, whose other calculations supply the inputs that aren't derived here.

F1-SQS, a special quasirandom structure of polymorph F1, as partly relaxed in r²SCAN+rVV10 with no U, in fractional coordinates:
P4mm; a 7.994, b 7.994, c 11.979, α 90.0, β 90.0, γ 90.0
Ba 1b 0.500 0.500 0.333
Ba 2c 0.000 0.500 0.334
Ba 1a 0.000 0.000 0.997
Sr 1b 0.500 0.500 0.668
Sr 2c 0.000 0.500 0.668
Sr 1a 0.000 0.000 0.336
Mo 4d 0.750 0.250 0.503
Mo 4d 0.748 0.252 0.831
Mo 4d 0.752 0.248 0.166
Pb 1b 0.500 0.500 0.007
Pb 2c 0.000 0.500 0.001
Pb 1a 0.000 0.000 0.663
O 4d 0.748 0.252 0.668
O 4d 0.749 0.251 0.997
O 4f 0.500 0.749 0.829
O 4e 0.000 0.752 0.504
O 4f 0.500 0.751 0.163
O 4e 0.000 0.746 0.829
O 4d 0.753 0.247 0.335
O 4f 0.500 0.750 0.505
O 4e 0.000 0.752 0.167
Ba has 12 O at 2.83–2.87 Å; Sr has 12 O at 2.75–2.84 Å; Mo has 6 O at 1.96–2.03 Å; Pb has 12 O at 2.74–2.92 Å.
By those neighbours, the Ba polyhedra share corners and faces with one another and form sheets; the Sr polyhedra share corners and faces with one another and form sheets; the Mo polyhedra share corners with one another and form a three-dimensional network; the Pb polyhedra share corners and faces with one another and form sheets. All the bonds between cations and anions together form a three-dimensional network.

A calculation below may use another cell or other axes, or relax the structure again.

## Molecular dynamics of BaSrMo3PbO9, polymorph F1

Classical molecular dynamics in a learned interatomic potential, by velocity Verlet with stochastic rescaling of the velocities and of the cell, which sample the constant-temperature, constant-pressure ensemble. It asks whether the structure survives heat, where it melts, and how its atoms move. The nuclei are classical, which overstates the heat capacity and the expansion of light or stiffly bound atoms near room temperature, and understates their motion. The potential has no explicit electrons or spins. The runs last tens of picoseconds in small boxes, so surviving them shows that nothing happens quickly, and says nothing of slow decomposition.

Polymorph F1 has several orderings. Those run were F1-240 (44%), F1-34 (29%) and F1-106 (25%), with the shares that they stand for at 300 K, by which the averages are weighted. No run is long enough for the orderings to come to equilibrium, so each keeps the one that it began with unless atoms are seen to move.

### Ordering F1-240

#### The box

Relaxed again in the learned potential, the cell has 60 atoms, with a = 7.968, b = 7.971 and c = 11.959 Å, α = 90.0°, β = 90.0° and γ = 90.0°. Its volume is 12.658 Å³ per atom, 0.7% less than in r²SCAN+rVV10. This is the smallest cell with its shortest edges, and all directions below refer to it.

| Atom | Element | x | y | z |
| --- | --- | --- | --- | --- |
| 1 | Mo | 0.2500 | 0.2499 | 0.5006 |
| 2 | Mo | 0.2500 | 0.2520 | 0.8326 |
| 3 | Mo | 0.2500 | 0.7501 | 0.5006 |
| 4 | Mo | 0.2500 | 0.7480 | 0.8326 |
| 5 | Sr | 0.5000 | 0.0000 | 0.3323 |
| 6 | Ba | 0.5000 | 0.0000 | 0.6674 |
| 7 | Sr | 0.0000 | 0.0000 | 0.3359 |
| 8 | Pb | 0.0000 | 0.0000 | 0.6649 |
| 9 | O | 0.2492 | 0.2544 | 0.6665 |
| 10 | O | 0.2518 | 0.2515 | 0.9997 |
| 11 | O | 0.2518 | 0.7485 | 0.9997 |
| 12 | O | 0.2492 | 0.7456 | 0.6665 |
| 13 | O | 0.5000 | 0.7447 | 0.8318 |
| 14 | O | 0.0000 | 0.7516 | 0.5014 |
| 15 | O | 0.5000 | 0.7549 | 0.1676 |
| 16 | O | 0.0000 | 0.7466 | 0.8315 |
| 17 | O | 0.2499 | 0.5000 | 0.5024 |
| 18 | O | 0.2493 | 0.5000 | 0.8308 |
| 19 | O | 0.2510 | 0.0000 | 0.8328 |
| 20 | O | 0.2504 | 0.0000 | 0.1685 |
| 21 | Mo | 0.2501 | 0.2483 | 0.1668 |
| 22 | Mo | 0.2501 | 0.7517 | 0.1668 |
| 23 | Pb | 0.5000 | 0.0000 | 0.0002 |
| 24 | Ba | 0.0000 | 0.0000 | 0.9983 |
| 25 | O | 0.2496 | 0.2444 | 0.3338 |
| 26 | O | 0.2496 | 0.7556 | 0.3338 |
| 27 | O | 0.5000 | 0.7501 | 0.5002 |
| 28 | O | 0.0000 | 0.7516 | 0.1674 |
| 29 | O | 0.2509 | 0.5000 | 0.1659 |
| 30 | O | 0.2483 | 0.0000 | 0.4992 |
| 31 | Mo | 0.7500 | 0.7501 | 0.5006 |
| 32 | Mo | 0.7500 | 0.7480 | 0.8326 |
| 33 | Mo | 0.7500 | 0.2499 | 0.5006 |
| 34 | Mo | 0.7500 | 0.2520 | 0.8326 |
| 35 | Ba | 0.0000 | 0.5000 | 0.3329 |
| 36 | Sr | 0.0000 | 0.5000 | 0.6676 |
| 37 | Ba | 0.5000 | 0.5000 | 0.3329 |
| 38 | Sr | 0.5000 | 0.5000 | 0.6672 |
| 39 | O | 0.7508 | 0.7456 | 0.6665 |
| 40 | O | 0.7482 | 0.7485 | 0.9997 |
| 41 | O | 0.7482 | 0.2515 | 0.9997 |
| 42 | O | 0.7508 | 0.2544 | 0.6665 |
| 43 | O | 0.0000 | 0.2534 | 0.8315 |
| 44 | O | 0.5000 | 0.2499 | 0.5002 |
| 45 | O | 0.0000 | 0.2484 | 0.1674 |
| 46 | O | 0.5000 | 0.2553 | 0.8318 |
| 47 | O | 0.7517 | 0.0000 | 0.4992 |
| 48 | O | 0.7490 | 0.0000 | 0.8328 |
| 49 | O | 0.7507 | 0.5000 | 0.8308 |
| 50 | O | 0.7491 | 0.5000 | 0.1659 |
| 51 | Mo | 0.7499 | 0.7517 | 0.1668 |
| 52 | Mo | 0.7499 | 0.2483 | 0.1668 |
| 53 | Pb | 0.0000 | 0.5000 | 0.0009 |
| 54 | Pb | 0.5000 | 0.5000 | 0.0000 |
| 55 | O | 0.7504 | 0.7556 | 0.3338 |
| 56 | O | 0.7504 | 0.2444 | 0.3338 |
| 57 | O | 0.0000 | 0.2484 | 0.5014 |
| 58 | O | 0.5000 | 0.2451 | 0.1676 |
| 59 | O | 0.7496 | 0.0000 | 0.1685 |
| 60 | O | 0.7501 | 0.5000 | 0.5024 |

It was repeated 2×2×2 times, which gives 480 atoms and a box 15.9 Å wide at its narrowest. The time step was 2 fs, set by the lightest atom.

#### Heating until it flows

Three independent runs began at 100 K and were heated at 20 K/ps at zero pressure, with the cell free to change size and shape. The first run's table has every element. Each row is a mean over 2 ps. An element's order is the projection of its 20 strongest Bragg amplitudes on those of the crystal at rest, Re Σ F(hkl) F₀(hkl)* / Σ |F₀(hkl)|². Vibration lowers it gently, and melting takes it to 0. Its move is the mean squared shift, in Å², of its atoms' mean positions since two rows before. The order counts as lost from where its mean over the atoms stays under 0.25, which sliding layers or turning groups can bring about too. The box flows from where every element's move stays over 1.5 Å².

| T (K) | Enthalpy (meV/atom) | V (Å³/atom) | Mo order | Sr order | Ba order | Pb order | O order | Mean order | Mo move | Sr move | Ba move | Pb move | O move |
| --- | --- | --- | --- | --- | --- | --- | --- | --- | --- | --- | --- | --- | --- |
| 120 | 0.0 | 12.699 | 1.00 | 0.99 | 1.00 | 0.98 | 0.99 | 0.99 | 0.00 | 0.00 | 0.00 | 0.00 | 0.00 |
| 160 | 9.6 | 12.717 | 0.99 | 0.99 | 0.99 | 0.97 | 0.98 | 0.98 | 0.00 | 0.00 | 0.00 | 0.00 | 0.00 |
| 200 | 21.2 | 12.741 | 0.99 | 0.99 | 0.99 | 0.96 | 0.97 | 0.98 | 0.00 | 0.00 | 0.00 | 0.00 | 0.00 |
| 240 | 31.1 | 12.757 | 0.99 | 0.99 | 0.99 | 0.96 | 0.97 | 0.98 | 0.00 | 0.00 | 0.00 | 0.00 | 0.00 |
| 280 | 41.2 | 12.765 | 0.99 | 0.99 | 0.99 | 0.96 | 0.97 | 0.97 | 0.00 | 0.00 | 0.00 | 0.00 | 0.00 |
| 320 | 50.8 | 12.790 | 0.99 | 0.99 | 0.99 | 0.95 | 0.96 | 0.97 | 0.00 | 0.00 | 0.00 | 0.00 | 0.00 |
| 360 | 63.4 | 12.808 | 0.99 | 0.99 | 0.99 | 0.95 | 0.95 | 0.97 | 0.00 | 0.00 | 0.00 | 0.00 | 0.00 |
| 400 | 71.7 | 12.810 | 0.99 | 0.98 | 0.99 | 0.95 | 0.95 | 0.96 | 0.00 | 0.00 | 0.00 | 0.00 | 0.00 |
| 440 | 86.3 | 12.846 | 0.99 | 0.98 | 0.98 | 0.95 | 0.95 | 0.96 | 0.00 | 0.00 | 0.00 | 0.00 | 0.00 |
| 480 | 94.7 | 12.840 | 0.99 | 0.98 | 0.98 | 0.94 | 0.94 | 0.96 | 0.00 | 0.00 | 0.00 | 0.00 | 0.00 |
| 520 | 103.4 | 12.862 | 0.98 | 0.98 | 0.98 | 0.94 | 0.94 | 0.95 | 0.00 | 0.00 | 0.00 | 0.00 | 0.00 |
| 560 | 114.0 | 12.873 | 0.98 | 0.97 | 0.98 | 0.94 | 0.93 | 0.95 | 0.00 | 0.00 | 0.00 | 0.00 | 0.00 |
| 600 | 127.9 | 12.890 | 0.98 | 0.97 | 0.98 | 0.94 | 0.92 | 0.94 | 0.00 | 0.00 | 0.00 | 0.00 | 0.00 |
| 640 | 141.4 | 12.912 | 0.98 | 0.97 | 0.98 | 0.92 | 0.92 | 0.94 | 0.00 | 0.00 | 0.00 | 0.00 | 0.00 |
| 680 | 147.5 | 12.938 | 0.98 | 0.97 | 0.98 | 0.93 | 0.92 | 0.94 | 0.00 | 0.00 | 0.00 | 0.00 | 0.00 |
| 720 | 155.9 | 12.936 | 0.98 | 0.97 | 0.98 | 0.92 | 0.92 | 0.94 | 0.00 | 0.00 | 0.00 | 0.00 | 0.00 |
| 760 | 170.4 | 12.964 | 0.98 | 0.97 | 0.97 | 0.91 | 0.91 | 0.93 | 0.00 | 0.00 | 0.00 | 0.00 | 0.00 |
| 800 | 176.7 | 12.978 | 0.98 | 0.97 | 0.97 | 0.90 | 0.91 | 0.93 | 0.00 | 0.00 | 0.00 | 0.00 | 0.00 |
| 840 | 188.8 | 12.981 | 0.97 | 0.97 | 0.97 | 0.92 | 0.90 | 0.92 | 0.00 | 0.00 | 0.00 | 0.00 | 0.00 |
| 880 | 202.7 | 13.004 | 0.97 | 0.97 | 0.97 | 0.91 | 0.89 | 0.92 | 0.00 | 0.00 | 0.00 | 0.00 | 0.00 |
| 920 | 204.9 | 13.016 | 0.97 | 0.97 | 0.97 | 0.90 | 0.90 | 0.92 | 0.00 | 0.00 | 0.00 | 0.00 | 0.00 |
| 960 | 223.7 | 13.065 | 0.97 | 0.96 | 0.97 | 0.91 | 0.88 | 0.91 | 0.00 | 0.00 | 0.00 | 0.00 | 0.00 |
| 1000 | 236.7 | 13.070 | 0.97 | 0.96 | 0.97 | 0.91 | 0.88 | 0.91 | 0.00 | 0.00 | 0.00 | 0.00 | 0.00 |
| 1040 | 243.9 | 13.072 | 0.97 | 0.96 | 0.97 | 0.91 | 0.87 | 0.91 | 0.00 | 0.00 | 0.00 | 0.00 | 0.00 |
| 1080 | 254.4 | 13.112 | 0.97 | 0.95 | 0.97 | 0.90 | 0.87 | 0.90 | 0.00 | 0.00 | 0.00 | 0.00 | 0.00 |
| 1120 | 254.9 | 13.072 | 0.97 | 0.95 | 0.96 | 0.91 | 0.87 | 0.90 | 0.00 | 0.00 | 0.00 | 0.00 | 0.00 |
| 1160 | 268.9 | 13.120 | 0.96 | 0.95 | 0.96 | 0.91 | 0.86 | 0.90 | 0.00 | 0.00 | 0.00 | 0.00 | 0.00 |
| 1200 | 285.9 | 13.118 | 0.96 | 0.95 | 0.96 | 0.91 | 0.85 | 0.89 | 0.00 | 0.00 | 0.00 | 0.00 | 0.00 |
| 1240 | 298.4 | 13.153 | 0.96 | 0.95 | 0.96 | 0.90 | 0.85 | 0.89 | 0.00 | 0.00 | 0.00 | 0.00 | 0.00 |
| 1280 | 303.5 | 13.199 | 0.96 | 0.95 | 0.95 | 0.90 | 0.85 | 0.89 | 0.00 | 0.00 | 0.00 | 0.00 | 0.00 |
| 1320 | 321.2 | 13.210 | 0.96 | 0.95 | 0.95 | 0.89 | 0.84 | 0.88 | 0.00 | 0.00 | 0.00 | 0.00 | 0.00 |
| 1360 | 330.7 | 13.239 | 0.96 | 0.94 | 0.95 | 0.89 | 0.83 | 0.88 | 0.00 | 0.00 | 0.00 | 0.00 | 0.00 |
| 1400 | 341.3 | 13.227 | 0.95 | 0.95 | 0.95 | 0.88 | 0.83 | 0.87 | 0.00 | 0.00 | 0.00 | 0.00 | 0.00 |
| 1440 | 345.1 | 13.239 | 0.96 | 0.94 | 0.95 | 0.88 | 0.83 | 0.87 | 0.00 | 0.00 | 0.00 | 0.00 | 0.00 |
| 1480 | 364.5 | 13.260 | 0.95 | 0.94 | 0.95 | 0.87 | 0.83 | 0.87 | 0.00 | 0.00 | 0.00 | 0.00 | 0.00 |
| 1520 | 380.6 | 13.281 | 0.95 | 0.94 | 0.95 | 0.87 | 0.81 | 0.86 | 0.00 | 0.00 | 0.00 | 0.00 | 0.00 |
| 1560 | 387.9 | 13.347 | 0.95 | 0.94 | 0.95 | 0.86 | 0.82 | 0.86 | 0.00 | 0.00 | 0.00 | 0.00 | 0.00 |
| 1600 | 401.8 | 13.298 | 0.95 | 0.94 | 0.94 | 0.86 | 0.80 | 0.86 | 0.00 | 0.00 | 0.00 | 0.00 | 0.00 |
| 1640 | 408.1 | 13.283 | 0.94 | 0.94 | 0.94 | 0.86 | 0.81 | 0.85 | 0.00 | 0.00 | 0.00 | 0.01 | 0.00 |
| 1680 | 425.4 | 13.377 | 0.94 | 0.94 | 0.94 | 0.85 | 0.80 | 0.85 | 0.00 | 0.00 | 0.00 | 0.00 | 0.00 |
| 1720 | 430.3 | 13.403 | 0.94 | 0.93 | 0.94 | 0.86 | 0.79 | 0.85 | 0.00 | 0.00 | 0.00 | 0.01 | 0.00 |
| 1760 | 456.2 | 13.410 | 0.94 | 0.93 | 0.94 | 0.86 | 0.78 | 0.84 | 0.00 | 0.00 | 0.00 | 0.01 | 0.00 |
| 1800 | 457.2 | 13.440 | 0.94 | 0.93 | 0.93 | 0.85 | 0.78 | 0.84 | 0.00 | 0.00 | 0.00 | 0.01 | 0.00 |
| 1840 | 468.2 | 13.477 | 0.93 | 0.92 | 0.93 | 0.84 | 0.78 | 0.83 | 0.00 | 0.00 | 0.00 | 0.01 | 0.00 |
| 1880 | 478.7 | 13.461 | 0.94 | 0.93 | 0.94 | 0.85 | 0.77 | 0.83 | 0.00 | 0.00 | 0.00 | 0.01 | 0.00 |
| 1920 | 501.3 | 13.525 | 0.93 | 0.92 | 0.92 | 0.85 | 0.76 | 0.82 | 0.00 | 0.00 | 0.00 | 0.00 | 0.00 |
| 1960 | 508.7 | 13.564 | 0.93 | 0.92 | 0.92 | 0.85 | 0.77 | 0.83 | 0.00 | 0.00 | 0.00 | 0.01 | 0.00 |
| 2000 | 505.2 | 13.528 | 0.93 | 0.92 | 0.94 | 0.84 | 0.77 | 0.83 | 0.00 | 0.00 | 0.00 | 0.01 | 0.00 |
| 2040 | 520.5 | 13.544 | 0.93 | 0.92 | 0.92 | 0.85 | 0.75 | 0.81 | 0.00 | 0.00 | 0.00 | 0.01 | 0.00 |
| 2080 | 553.3 | 13.688 | 0.92 | 0.91 | 0.92 | 0.83 | 0.73 | 0.80 | 0.00 | 0.00 | 0.00 | 0.01 | 0.00 |
| 2120 | 558.7 | 13.631 | 0.91 | 0.91 | 0.92 | 0.82 | 0.73 | 0.80 | 0.00 | 0.00 | 0.00 | 0.01 | 0.00 |
| 2160 | 552.2 | 13.614 | 0.92 | 0.91 | 0.91 | 0.82 | 0.74 | 0.80 | 0.00 | 0.00 | 0.00 | 0.01 | 0.00 |
| 2200 | 587.4 | 13.733 | 0.91 | 0.91 | 0.91 | 0.84 | 0.72 | 0.79 | 0.00 | 0.00 | 0.00 | 0.01 | 0.00 |
| 2240 | 585.3 | 13.706 | 0.92 | 0.91 | 0.92 | 0.84 | 0.72 | 0.79 | 0.00 | 0.00 | 0.00 | 0.01 | 0.00 |
| 2280 | 595.6 | 13.745 | 0.91 | 0.91 | 0.91 | 0.82 | 0.72 | 0.79 | 0.00 | 0.00 | 0.00 | 0.01 | 0.00 |
| 2320 | 620.7 | 13.764 | 0.91 | 0.91 | 0.91 | 0.81 | 0.71 | 0.78 | 0.00 | 0.00 | 0.00 | 0.01 | 0.00 |
| 2360 | 641.0 | 13.853 | 0.90 | 0.90 | 0.91 | 0.82 | 0.69 | 0.77 | 0.00 | 0.01 | 0.00 | 0.01 | 0.00 |
| 2400 | 654.4 | 13.849 | 0.90 | 0.90 | 0.91 | 0.82 | 0.69 | 0.77 | 0.00 | 0.01 | 0.00 | 0.01 | 0.00 |
| 2440 | 661.5 | 13.887 | 0.90 | 0.89 | 0.91 | 0.80 | 0.69 | 0.77 | 0.00 | 0.01 | 0.00 | 0.01 | 0.00 |
| 2480 | 646.6 | 13.885 | 0.91 | 0.90 | 0.91 | 0.81 | 0.71 | 0.78 | 0.00 | 0.00 | 0.00 | 0.01 | 0.00 |
| 2520 | 643.7 | 13.819 | 0.90 | 0.89 | 0.91 | 0.80 | 0.70 | 0.77 | 0.00 | 0.01 | 0.00 | 0.01 | 0.00 |
| 2560 | 689.1 | 13.987 | 0.89 | 0.90 | 0.90 | 0.79 | 0.68 | 0.76 | 0.00 | 0.00 | 0.00 | 0.01 | 0.00 |
| 2600 | 703.2 | 13.990 | 0.88 | 0.89 | 0.90 | 0.79 | 0.66 | 0.75 | 0.00 | 0.01 | 0.00 | 0.01 | 0.01 |
| 2640 | 738.0 | 14.119 | 0.87 | 0.89 | 0.89 | 0.80 | 0.64 | 0.73 | 0.01 | 0.01 | 0.01 | 0.01 | 0.01 |
| 2680 | 753.4 | 14.121 | 0.87 | 0.87 | 0.88 | 0.79 | 0.64 | 0.73 | 0.00 | 0.01 | 0.01 | 0.01 | 0.01 |
| 2720 | 732.5 | 13.970 | 0.89 | 0.89 | 0.89 | 0.79 | 0.66 | 0.74 | 0.00 | 0.01 | 0.00 | 0.01 | 0.01 |
| 2760 | 731.1 | 13.981 | 0.88 | 0.89 | 0.90 | 0.79 | 0.66 | 0.75 | 0.01 | 0.01 | 0.00 | 0.01 | 0.01 |
| 2800 | 788.3 | 14.236 | 0.86 | 0.88 | 0.88 | 0.80 | 0.62 | 0.71 | 0.01 | 0.01 | 0.00 | 0.01 | 0.01 |
| 2840 | 798.2 | 14.256 | 0.86 | 0.87 | 0.88 | 0.75 | 0.61 | 0.71 | 0.01 | 0.01 | 0.01 | 0.01 | 0.01 |
| 2880 | 811.6 | 14.295 | 0.85 | 0.87 | 0.88 | 0.77 | 0.61 | 0.70 | 0.01 | 0.01 | 0.00 | 0.01 | 0.01 |
| 2920 | 803.7 | 14.297 | 0.87 | 0.88 | 0.88 | 0.78 | 0.62 | 0.72 | 0.01 | 0.01 | 0.01 | 0.01 | 0.01 |
| 2960 | 851.0 | 14.506 | 0.84 | 0.87 | 0.87 | 0.76 | 0.58 | 0.68 | 0.01 | 0.01 | 0.01 | 0.02 | 0.01 |
| 3000 | 903.7 | 14.836 | 0.77 | 0.86 | 0.83 | 0.73 | 0.52 | 0.63 | 0.04 | 0.02 | 0.01 | 0.04 | 0.16 |
| 3040 | 1031.2 | 17.343 | 0.40 | 0.59 | 0.54 | 0.42 | 0.18 | 0.29 | 0.82 | 0.51 | 0.73 | 0.85 | 2.32 |
| 3080 | 1108.6 | 21.394 | 0.01 | 0.07 | 0.08 | 0.04 | 0.00 | 0.02 | 9.98 | 7.34 | 8.96 | 17.32 | 17.37 |
| 3120 | 1136.3 | 23.372 | 0.00 | -0.01 | -0.01 | -0.03 | 0.00 | 0.00 | 20.93 | 22.73 | 16.89 | 42.99 | 29.79 |
| 3160 | 1152.5 | 23.695 | 0.00 | 0.02 | 0.00 | 0.03 | 0.00 | 0.01 | 23.65 | 23.06 | 22.29 | 36.17 | 32.65 |
| 3200 | 1175.8 | 24.218 | 0.01 | -0.02 | -0.01 | 0.02 | 0.00 | 0.00 | 30.55 | 26.27 | 30.37 | 51.85 | 36.56 |
| 3240 | 1197.5 | 23.816 | 0.00 | -0.02 | -0.01 | -0.01 | 0.00 | 0.00 | 36.30 | 36.66 | 33.63 | 62.48 | 41.92 |

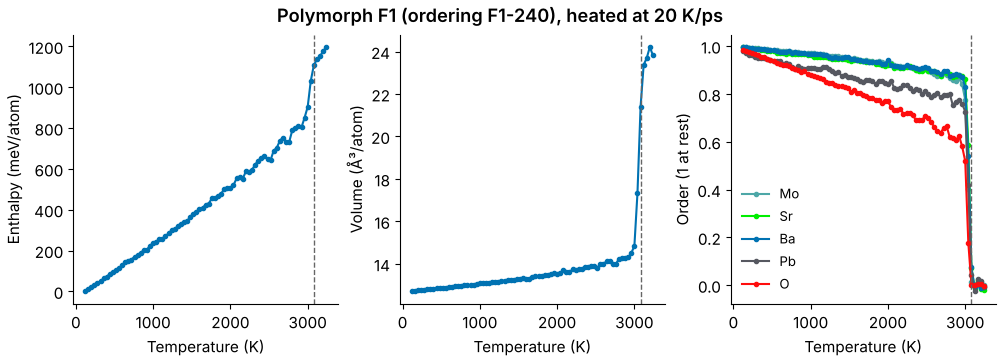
The enthalpy (from the first point), volume and each element's order as polymorph F1 (ordering F1-240) is heated at 20 K/ps in the learned potential. The dashed line, at 3080 K, is where the order's mean over the atoms falls under 0.25 for good.

Heated at 20 K/ps, the crystal lost its order at about 3080 K and flowed from there. A perfect crystal with no surface superheats at this rate, so it would melt below where it flowed.

Another run, with the order's mean over the atoms, and the least move among the elements:

| T (K) | Enthalpy (meV/atom) | V (Å³/atom) | Mean order | Move |
| --- | --- | --- | --- | --- |
| 120 | 0.0 | 12.708 | 0.99 | 0.00 |
| 160 | 11.0 | 12.724 | 0.98 | 0.00 |
| 200 | 21.8 | 12.735 | 0.98 | 0.00 |
| 240 | 30.6 | 12.748 | 0.98 | 0.00 |
| 280 | 43.4 | 12.772 | 0.97 | 0.00 |
| 320 | 53.1 | 12.798 | 0.97 | 0.00 |
| 360 | 67.7 | 12.820 | 0.97 | 0.00 |
| 400 | 74.8 | 12.821 | 0.96 | 0.00 |
| 440 | 86.6 | 12.840 | 0.96 | 0.00 |
| 480 | 97.6 | 12.856 | 0.95 | 0.00 |
| 520 | 106.2 | 12.867 | 0.95 | 0.00 |
| 560 | 116.1 | 12.873 | 0.95 | 0.00 |
| 600 | 125.7 | 12.895 | 0.95 | 0.00 |
| 640 | 135.8 | 12.888 | 0.94 | 0.00 |
| 680 | 146.0 | 12.926 | 0.94 | 0.00 |
| 720 | 157.3 | 12.945 | 0.94 | 0.00 |
| 760 | 167.5 | 12.958 | 0.93 | 0.00 |
| 800 | 178.3 | 12.958 | 0.93 | 0.00 |
| 840 | 186.1 | 12.982 | 0.93 | 0.00 |
| 880 | 204.4 | 13.057 | 0.92 | 0.00 |
| 920 | 211.4 | 13.030 | 0.92 | 0.00 |
| 960 | 222.8 | 13.060 | 0.91 | 0.00 |
| 1000 | 231.3 | 13.077 | 0.91 | 0.00 |
| 1040 | 238.4 | 13.083 | 0.91 | 0.00 |
| 1080 | 252.7 | 13.100 | 0.90 | 0.00 |
| 1120 | 266.2 | 13.117 | 0.90 | 0.00 |
| 1160 | 276.0 | 13.146 | 0.90 | 0.00 |
| 1200 | 291.8 | 13.166 | 0.89 | 0.00 |
| 1240 | 296.7 | 13.159 | 0.89 | 0.00 |
| 1280 | 301.2 | 13.185 | 0.89 | 0.00 |
| 1320 | 314.4 | 13.194 | 0.88 | 0.00 |
| 1360 | 329.1 | 13.216 | 0.89 | 0.00 |
| 1400 | 352.2 | 13.279 | 0.87 | 0.00 |
| 1440 | 353.1 | 13.226 | 0.87 | 0.00 |
| 1480 | 371.8 | 13.258 | 0.87 | 0.00 |
| 1520 | 373.6 | 13.270 | 0.87 | 0.00 |
| 1560 | 389.1 | 13.334 | 0.86 | 0.00 |
| 1600 | 397.7 | 13.336 | 0.86 | 0.00 |
| 1640 | 406.4 | 13.350 | 0.85 | 0.00 |
| 1680 | 427.7 | 13.360 | 0.85 | 0.00 |
| 1720 | 431.0 | 13.403 | 0.85 | 0.00 |
| 1760 | 442.4 | 13.431 | 0.84 | 0.00 |
| 1800 | 457.4 | 13.465 | 0.83 | 0.00 |
| 1840 | 473.9 | 13.526 | 0.83 | 0.00 |
| 1880 | 482.7 | 13.461 | 0.83 | 0.00 |
| 1920 | 496.4 | 13.527 | 0.83 | 0.00 |
| 1960 | 523.6 | 13.628 | 0.82 | 0.00 |
| 2000 | 516.2 | 13.517 | 0.82 | 0.00 |
| 2040 | 538.3 | 13.589 | 0.81 | 0.00 |
| 2080 | 555.7 | 13.632 | 0.80 | 0.00 |
| 2120 | 574.3 | 13.699 | 0.80 | 0.00 |
| 2160 | 588.7 | 13.726 | 0.79 | 0.00 |
| 2200 | 570.7 | 13.719 | 0.80 | 0.00 |
| 2240 | 589.3 | 13.766 | 0.79 | 0.00 |
| 2280 | 597.5 | 13.671 | 0.79 | 0.00 |
| 2320 | 612.9 | 13.703 | 0.79 | 0.00 |
| 2360 | 620.2 | 13.765 | 0.78 | 0.00 |
| 2400 | 658.9 | 13.883 | 0.77 | 0.00 |
| 2440 | 653.5 | 13.874 | 0.77 | 0.00 |
| 2480 | 671.3 | 13.931 | 0.76 | 0.00 |
| 2520 | 699.5 | 13.961 | 0.76 | 0.00 |
| 2560 | 693.2 | 13.976 | 0.76 | 0.00 |
| 2600 | 724.5 | 14.104 | 0.75 | 0.00 |
| 2640 | 729.0 | 14.005 | 0.74 | 0.00 |
| 2680 | 752.2 | 14.141 | 0.73 | 0.00 |
| 2720 | 760.1 | 14.205 | 0.74 | 0.01 |
| 2760 | 761.5 | 14.088 | 0.72 | 0.00 |
| 2800 | 768.9 | 14.142 | 0.73 | 0.00 |
| 2840 | 790.0 | 14.197 | 0.73 | 0.00 |
| 2880 | 815.5 | 14.294 | 0.71 | 0.01 |
| 2920 | 853.0 | 14.591 | 0.65 | 0.01 |
| 2960 | 974.0 | 16.892 | 0.32 | 0.47 |
| 3000 | 1077.4 | 20.829 | 0.03 | 7.46 |
| 3040 | 1098.2 | 22.073 | 0.00 | 17.46 |
| 3080 | 1139.7 | 23.292 | 0.01 | 18.67 |
| 3120 | 1157.6 | 24.212 | 0.01 | 24.27 |
| 3160 | 1180.9 | 24.639 | 0.00 | 25.77 |

Another run, with the order's mean over the atoms, and the least move among the elements:

| T (K) | Enthalpy (meV/atom) | V (Å³/atom) | Mean order | Move |
| --- | --- | --- | --- | --- |
| 120 | 0.0 | 12.705 | 0.99 | 0.00 |
| 160 | 8.6 | 12.717 | 0.98 | 0.00 |
| 200 | 18.1 | 12.735 | 0.98 | 0.00 |
| 240 | 30.0 | 12.752 | 0.98 | 0.00 |
| 280 | 41.0 | 12.773 | 0.97 | 0.00 |
| 320 | 51.6 | 12.783 | 0.97 | 0.00 |
| 360 | 59.4 | 12.806 | 0.97 | 0.00 |
| 400 | 71.3 | 12.797 | 0.96 | 0.00 |
| 440 | 81.5 | 12.830 | 0.96 | 0.00 |
| 480 | 91.6 | 12.850 | 0.96 | 0.00 |
| 520 | 101.4 | 12.885 | 0.95 | 0.00 |
| 560 | 113.1 | 12.888 | 0.95 | 0.00 |
| 600 | 124.1 | 12.900 | 0.94 | 0.00 |
| 640 | 132.3 | 12.925 | 0.94 | 0.00 |
| 680 | 145.8 | 12.910 | 0.94 | 0.00 |
| 720 | 146.8 | 12.936 | 0.94 | 0.00 |
| 760 | 163.6 | 12.955 | 0.93 | 0.00 |
| 800 | 185.5 | 12.987 | 0.93 | 0.00 |
| 840 | 198.4 | 13.020 | 0.92 | 0.00 |
| 880 | 203.1 | 13.045 | 0.92 | 0.00 |
| 920 | 209.3 | 12.999 | 0.92 | 0.00 |
| 960 | 222.4 | 13.019 | 0.91 | 0.00 |
| 1000 | 231.6 | 13.070 | 0.91 | 0.00 |
| 1040 | 239.1 | 13.068 | 0.91 | 0.00 |
| 1080 | 247.2 | 13.086 | 0.90 | 0.00 |
| 1120 | 262.6 | 13.100 | 0.90 | 0.00 |
| 1160 | 270.6 | 13.114 | 0.90 | 0.00 |
| 1200 | 281.7 | 13.168 | 0.89 | 0.00 |
| 1240 | 299.2 | 13.174 | 0.89 | 0.00 |
| 1280 | 297.4 | 13.163 | 0.89 | 0.00 |
| 1320 | 326.2 | 13.210 | 0.88 | 0.00 |
| 1360 | 329.8 | 13.191 | 0.88 | 0.00 |
| 1400 | 349.6 | 13.244 | 0.87 | 0.00 |
| 1440 | 348.5 | 13.266 | 0.87 | 0.00 |
| 1480 | 369.8 | 13.282 | 0.87 | 0.00 |
| 1520 | 367.6 | 13.294 | 0.87 | 0.00 |
| 1560 | 394.1 | 13.331 | 0.86 | 0.00 |
| 1600 | 401.8 | 13.340 | 0.86 | 0.00 |
| 1640 | 409.3 | 13.384 | 0.85 | 0.00 |
| 1680 | 423.9 | 13.379 | 0.85 | 0.00 |
| 1720 | 421.0 | 13.400 | 0.85 | 0.00 |
| 1760 | 443.4 | 13.430 | 0.84 | 0.00 |
| 1800 | 449.0 | 13.440 | 0.84 | 0.00 |
| 1840 | 470.1 | 13.459 | 0.83 | 0.00 |
| 1880 | 484.1 | 13.500 | 0.83 | 0.00 |
| 1920 | 480.9 | 13.469 | 0.83 | 0.00 |
| 1960 | 497.5 | 13.520 | 0.83 | 0.00 |
| 2000 | 533.8 | 13.622 | 0.82 | 0.00 |
| 2040 | 529.9 | 13.591 | 0.81 | 0.00 |
| 2080 | 544.6 | 13.654 | 0.81 | 0.00 |
| 2120 | 554.6 | 13.639 | 0.81 | 0.00 |
| 2160 | 551.3 | 13.634 | 0.80 | 0.00 |
| 2200 | 572.5 | 13.664 | 0.80 | 0.00 |
| 2240 | 612.7 | 13.824 | 0.78 | 0.00 |
| 2280 | 610.5 | 13.747 | 0.79 | 0.00 |
| 2320 | 621.4 | 13.760 | 0.78 | 0.00 |
| 2360 | 664.5 | 13.889 | 0.77 | 0.00 |
| 2400 | 640.4 | 13.800 | 0.78 | 0.00 |
| 2440 | 647.9 | 13.819 | 0.77 | 0.00 |
| 2480 | 668.3 | 13.899 | 0.76 | 0.00 |
| 2520 | 688.1 | 13.924 | 0.76 | 0.00 |
| 2560 | 697.0 | 13.966 | 0.75 | 0.00 |
| 2600 | 705.0 | 13.973 | 0.75 | 0.00 |
| 2640 | 698.1 | 13.958 | 0.76 | 0.00 |
| 2680 | 733.5 | 14.037 | 0.74 | 0.00 |
| 2720 | 737.1 | 14.056 | 0.74 | 0.00 |
| 2760 | 767.1 | 14.090 | 0.72 | 0.00 |
| 2800 | 815.3 | 14.336 | 0.71 | 0.01 |
| 2840 | 782.0 | 14.250 | 0.72 | 0.01 |
| 2880 | 823.6 | 14.425 | 0.69 | 0.01 |
| 2920 | 848.1 | 14.429 | 0.69 | 0.01 |
| 2960 | 869.6 | 14.617 | 0.66 | 0.01 |
| 3000 | 880.1 | 14.567 | 0.66 | 0.01 |
| 3040 | 964.8 | 16.027 | 0.46 | 0.14 |
| 3080 | 1110.1 | 20.113 | 0.04 | 5.18 |
| 3120 | 1140.2 | 22.028 | 0.01 | 13.78 |
| 3160 | 1148.8 | 22.719 | 0.00 | 21.21 |
| 3200 | 1197.4 | 23.367 | 0.00 | 22.63 |
| 3240 | 1211.2 | 24.048 | 0.00 | 21.66 |

Read in the same way, the runs give:

| Run | Order lost (K) | Flows (K) |
| --- | --- | --- |
| 1 | 3080 | 3080 |
| 2 | 3000 | 3000 |
| 3 | 3080 | 3080 |

Over 3 independent heating runs the order was lost at 3053 ± 27 K. That error is the runs' scatter, and leaves out the potential's own. It is the standard error of the mean, or half the step between rows if that is larger.

#### The crystal beside its own melt

A second copy of the box was melted, and cooled to 2160 K. That melt and the crystal were each followed there for 8 ps at zero pressure. The enthalpy is from the crystal at rest. Errors are from five blocks, and are doubled, since blocks so short are correlated.

|  | Enthalpy (meV/atom) | V (Å³/atom) |
| --- | --- | --- |
| Crystal | 598.1 ± 9.1 | 13.650 ± 0.028 |
| Melt | 825.8 ± 8.8 | 21.390 ± 0.425 |

So the heat of melting at that temperature is 825.8 − 598.1 = 228 ± 13 meV per atom, and the volume changes by 21.390/13.650 − 1 = 57%. A melt that is thick at that temperature may not have had time to settle, which those errors leave out.

A surface takes away the barrier to melting, so such a melt was stacked on a slab of the crystal 32.8 Å thick, cut across the a axis where that leaves the least dipole. That gave 1440 atoms, 60.5 Å long, with two interfaces of 399 Å². Copies settled for 4 ps at each temperature and then ran for 40 ps at zero pressure. Melting takes up heat and freezing gives it out, so the enthalpy shows which side grows. The table has it in meV per atom, from the mean of each run's first three values.

| Time (ps) | 1720 K | 1940 K | 2160 K | 2370 K | 2590 K | 2800 K |
| --- | --- | --- | --- | --- | --- | --- |
| 1 | 3.7 | 4.0 | -7.5 | -3.3 | -13.4 | -15.5 |
| 3 | -2.2 | -2.3 | 5.4 | -4.8 | 3.1 | 13.5 |
| 5 | -1.5 | -1.6 | 2.1 | 8.2 | 10.3 | 2.0 |
| 7 | -1.8 | -10.0 | 13.5 | 19.2 | 30.5 | 19.5 |
| 9 | -2.6 | -7.6 | 9.9 | 23.5 | 53.6 | 5.7 |
| 11 | -18.3 | -7.8 | 6.8 | 22.9 | 59.7 | 10.7 |
| 13 | -19.8 | -4.0 | 14.9 | 45.8 | 75.3 | 4.2 |
| 15 | -18.4 | -12.9 | 10.9 | 54.5 | 76.9 | 10.9 |
| 17 | -21.2 | -1.9 | 9.5 | 75.9 | 85.4 | 5.5 |
| 19 | -16.8 | -9.5 | 5.1 | 73.4 | 72.8 | -9.9 |
| 21 | -13.8 | -5.6 | 5.7 | 82.1 | 63.2 | -7.2 |
| 23 | -22.2 | -1.3 | 23.8 | 98.1 | 52.9 | -2.5 |
| 25 | -21.9 | -8.4 | 28.2 | 126.4 | 53.7 | 0.9 |
| 27 | -28.6 | -2.8 | 40.1 | 133.6 | 75.4 | -2.6 |
| 29 | -27.9 | 0.1 | 23.9 | 121.6 | 65.5 | 0.3 |
| 31 | -23.4 | 2.2 | 24.9 | 102.2 | 60.1 | -12.9 |
| 33 | -25.2 | 0.2 | 50.3 | 114.5 | 53.9 | -8.5 |
| 35 | -23.1 | -1.9 | 46.3 | 96.0 | 45.6 | -6.5 |
| 37 | -24.0 | 2.1 | 61.0 | 107.8 | 44.8 | 3.4 |
| 39 | -27.5 | -9.1 | 59.6 | 108.8 | 60.6 | -4.2 |

The mean of the last three values, over the heat of melting of 228 meV per atom, is the run's rise, which is about the share of the box that melted between those times. It misses what melted sooner, so it can be small in a hot run whose slab has gone. Its error is from the scatter between successive values, taken 1.6 times since they are correlated. The table also gives the share of each element's atoms in the slab that ended within 1.5 Å of where they began, and the share of the melt's atoms within 0.7 Å of the crystal's lattice, carried on beyond its faces, at the start and at the end. A run melts if its rise is over 6% and over twice its error. If instead no element kept 30% of its places, its slab counts as gone, by melting while it settled, provided that a colder run melted. Otherwise it has only left its places, as sliding would do too. It grows if half the melt ends on the lattice, or if the enthalpy fell by 6% and the share on the lattice rose by 10 points, since a cold melt also gives out heat by relaxing.

| T (K) | Rise (%) | Mo kept (%) | Sr kept (%) | Ba kept (%) | Pb kept (%) | O kept (%) | Melt on the lattice (%) | Verdict |
| --- | --- | --- | --- | --- | --- | --- | --- | --- |
| 1720 | -11 ± 2 | 90 | 92 | 94 | 83 | 91 | 7 to 6 | steady |
| 1940 | -1 ± 2 | 84 | 88 | 89 | 75 | 80 | 4 to 6 | steady |
| 2160 | 24 ± 4 | 42 | 47 | 50 | 38 | 39 | 8 to 5 | melts |
| 2370 | 46 ± 5 | 1 | 2 | 0 | 0 | 0 | 4 to 3 | melts |
| 2590 | 22 ± 5 | 1 | 3 | 0 | 0 | 0 | 4 to 2 | melts |
| 2800 | -1 ± 4 | 0 | 0 | 0 | 0 | 0 | 4 to 2 | slab gone |

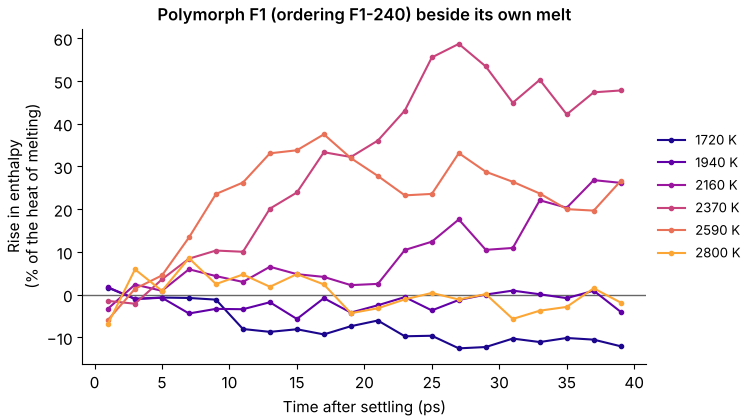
The enthalpy of a box of polymorph F1 (ordering F1-240) and its melt against time, at 6 temperatures, from each run's start and as a share of the heat of melting. A rising line is melting, and a falling one is growth or a relaxing melt. A level line is a slab that neither melts nor grows, or one that has already gone. At 2800 K the slab had gone, but any rise from the run's start to its end is too small or too uncertain to show by itself that it melted.

Beside its own melt it melted from 2160 K, and at 1940 K did not clearly melt in 40 ps. It was never seen to grow, so the melting point may be well below 2160 K, and below runs in which the slab stood. A complex crystal grows far more slowly than it melts, and a slab this thin can melt a little below the bulk. This is melting to a liquid of the same composition, and a real sample may first split into other compounds, which takes longer than any of these runs.

#### Runs at fixed temperatures

Independent runs began from the crystal at rest. Each settled for 10 ps and was measured for 20 ps at zero pressure, and then ran for 20 ps in its mean cell with a weak thermostat, so that the vibrations are undisturbed. The temperatures were chosen from the runs above. The enthalpy is measured from the crystal at rest, and errors are from five blocks.

| T set (K) | T found (K) | Enthalpy (meV/atom) | V (Å³/atom) | a (Å) | b (Å) | c (Å) | α (°) | β (°) | γ (°) |
| --- | --- | --- | --- | --- | --- | --- | --- | --- | --- |
| 300 | 301 | 78.2 ± 0.8 | 12.778 ± 0.002 | 7.994 ± 0.003 | 7.992 ± 0.001 | 12.000 ± 0.003 | 89.97 ± 0.04 | 89.98 ± 0.03 | 90.03 ± 0.03 |
| 725 | 725 | 190.0 ± 1.4 | 12.948 ± 0.003 | 8.020 ± 0.003 | 8.035 ± 0.001 | 12.057 ± 0.005 | 90.01 ± 0.09 | 90.09 ± 0.05 | 89.95 ± 0.05 |
| 1150 | 1160 | 307.9 ± 2.0 | 13.127 ± 0.012 | 8.064 ± 0.004 | 8.067 ± 0.004 | 12.108 ± 0.007 | 90.06 ± 0.03 | 89.99 ± 0.06 | 89.94 ± 0.04 |
| 1550 | 1550 | 416.9 ± 1.5 | 13.320 ± 0.006 | 8.091 ± 0.006 | 8.114 ± 0.007 | 12.174 ± 0.007 | 89.99 ± 0.06 | 90.11 ± 0.02 | 89.98 ± 0.04 |
| 1975 | 1980 | 543.4 ± 3.7 | 13.570 ± 0.015 | 8.161 ± 0.008 | 8.156 ± 0.007 | 12.235 ± 0.014 | 90.02 ± 0.12 | 89.88 ± 0.05 | 89.99 ± 0.07 |

A run that is still changing shows a drift. These are successive tenths of each measured stretch, as the enthalpy in meV per atom and V in Å³ per atom.

| Tenth | 300 K | 725 K | 1150 K | 1550 K | 1975 K |
| --- | --- | --- | --- | --- | --- |
| 1 | 75.2, 12.782 | 190.6, 12.944 | 315.1, 13.145 | 423.5, 13.323 | 546.1, 13.552 |
| 2 | 75.8, 12.769 | 195.5, 12.953 | 299.5, 13.143 | 416.3, 13.298 | 548.8, 13.561 |
| 3 | 79.9, 12.785 | 188.9, 12.940 | 316.1, 13.163 | 404.3, 13.325 | 520.7, 13.547 |
| 4 | 78.7, 12.765 | 192.4, 12.947 | 312.4, 13.127 | 418.7, 13.295 | 545.3, 13.594 |
| 5 | 76.5, 12.784 | 187.0, 12.935 | 306.3, 13.094 | 420.1, 13.314 | 544.2, 13.575 |
| 6 | 78.7, 12.772 | 184.4, 12.946 | 308.1, 13.102 | 419.1, 13.310 | 563.1, 13.634 |
| 7 | 77.5, 12.777 | 192.1, 12.945 | 300.4, 13.097 | 410.7, 13.295 | 549.8, 13.601 |
| 8 | 79.4, 12.790 | 192.8, 12.968 | 302.9, 13.094 | 424.2, 13.359 | 542.2, 13.594 |
| 9 | 80.2, 12.779 | 190.9, 12.946 | 304.2, 13.135 | 421.2, 13.329 | 538.3, 13.505 |
| 10 | 79.7, 12.776 | 185.4, 12.960 | 313.6, 13.165 | 411.1, 13.350 | 535.8, 13.541 |

Straight lines were put through the runs at 300, 725, 1150, 1550 and 1975 K. They take the two coldest runs, and further ones for as long as the framework stands, no element diffuses and the relaxed frame stays within 3 meV per atom of the coldest's (below). A line's slope is Σ (T − T̄) y / Σ (T − T̄)², where T is the temperature found and Σ (T − T̄)² = 1750195 K². With y = ln V, the volume's expansion is 62.167/1750195 = 36 ± 2 × 10⁻⁶/K. The same for a, b and c gives 12 ± 1, 12 ± 1 and 12 ± 1 × 10⁻⁶/K. With y the enthalpy in meV, the heat capacity is 484226/1750195 = 0.2767 meV/K per atom, or 3.21 ± 0.04 k. The errors are from the blocks' errors, or from the points' scatter about the line where that is larger. These are means over that range with classical nuclei, and a classical harmonic crystal has exactly 3 k.

#### Whether it survives

The last frame of each run was relaxed at 0 K, cell and all. A crystal that only vibrated returns to its starting energy, one that gathered defects ends above it, and an end below it is a lower structure or distortion that this box can hold. The framework counts as standing if the order's mean over the atoms is over 0.2 and some element's is over 0.3.

| T (K) | Mo order | Sr order | Ba order | Pb order | O order | Mean order | Relaxed energy (meV/atom) | Relaxed V (Å³/atom) | Atoms off their sites |
| --- | --- | --- | --- | --- | --- | --- | --- | --- | --- |
| 300 | 0.99 | 0.99 | 0.99 | 0.96 | 0.96 | 0.97 | 0.0 | 12.658 | 0 |
| 725 | 0.98 | 0.97 | 0.98 | 0.93 | 0.91 | 0.94 | 0.0 | 12.658 | 0 |
| 1150 | 0.97 | 0.95 | 0.96 | 0.90 | 0.86 | 0.89 | 0.0 | 12.658 | 0 |
| 1550 | 0.95 | 0.94 | 0.94 | 0.86 | 0.81 | 0.86 | 0.0 | 12.658 | 0 |
| 1975 | 0.93 | 0.92 | 0.92 | 0.83 | 0.76 | 0.82 | 0.0 | 12.658 | 0 |

The framework stood for 50 ps at 300, 725, 1150, 1550 and 1975 K. Relaxed at 0 K, the last frame from 300, 725, 1150, 1550 and 1975 K returned to the starting structure. No element's own diffusion was resolved while the framework stood.

#### Thermal motion

The atoms' paths were followed over the last 40 ps of each run.

The mean squared displacement of Mo, in Å²:

| Time (ps) | 300 K | 725 K | 1150 K | 1550 K | 1975 K |
| --- | --- | --- | --- | --- | --- |
| 0.05 | 0.012 | 0.030 | 0.050 | 0.066 | 0.089 |
| 0.10 | 0.019 | 0.047 | 0.079 | 0.110 | 0.155 |
| 0.15 | 0.017 | 0.043 | 0.073 | 0.104 | 0.149 |
| 0.25 | 0.016 | 0.041 | 0.070 | 0.098 | 0.139 |
| 0.45 | 0.015 | 0.039 | 0.064 | 0.091 | 0.129 |
| 0.75 | 0.014 | 0.034 | 0.059 | 0.082 | 0.118 |
| 1.35 | 0.016 | 0.037 | 0.064 | 0.092 | 0.130 |
| 2.30 | 0.015 | 0.038 | 0.067 | 0.091 | 0.131 |
| 4.00 | 0.016 | 0.038 | 0.065 | 0.090 | 0.129 |
| 6.00 | 0.016 | 0.038 | 0.065 | 0.093 | 0.131 |
| 8.00 | 0.014 | 0.037 | 0.065 | 0.090 | 0.133 |
| 10.00 | 0.015 | 0.038 | 0.064 | 0.094 | 0.128 |
| 12.00 | 0.016 | 0.038 | 0.063 | 0.092 | 0.127 |
| 14.00 | 0.016 | 0.037 | 0.066 | 0.089 | 0.129 |
| 16.00 | 0.015 | 0.038 | 0.066 | 0.090 | 0.126 |

The mean squared displacement of Sr, in Å²:

| Time (ps) | 300 K | 725 K | 1150 K | 1550 K | 1975 K |
| --- | --- | --- | --- | --- | --- |
| 0.05 | 0.019 | 0.048 | 0.074 | 0.098 | 0.126 |
| 0.10 | 0.057 | 0.140 | 0.214 | 0.283 | 0.361 |
| 0.15 | 0.080 | 0.192 | 0.289 | 0.382 | 0.491 |
| 0.25 | 0.043 | 0.099 | 0.153 | 0.213 | 0.296 |
| 0.45 | 0.064 | 0.155 | 0.224 | 0.296 | 0.369 |
| 0.75 | 0.050 | 0.127 | 0.189 | 0.250 | 0.318 |
| 1.35 | 0.047 | 0.114 | 0.175 | 0.231 | 0.306 |
| 2.30 | 0.042 | 0.105 | 0.162 | 0.215 | 0.290 |
| 4.00 | 0.047 | 0.110 | 0.169 | 0.227 | 0.295 |
| 6.00 | 0.044 | 0.110 | 0.169 | 0.232 | 0.301 |
| 8.00 | 0.044 | 0.111 | 0.169 | 0.227 | 0.300 |
| 10.00 | 0.047 | 0.109 | 0.168 | 0.235 | 0.298 |
| 12.00 | 0.046 | 0.109 | 0.172 | 0.226 | 0.288 |
| 14.00 | 0.043 | 0.111 | 0.172 | 0.232 | 0.296 |
| 16.00 | 0.046 | 0.112 | 0.170 | 0.222 | 0.272 |

The mean squared displacement of Ba, in Å²:

| Time (ps) | 300 K | 725 K | 1150 K | 1550 K | 1975 K |
| --- | --- | --- | --- | --- | --- |
| 0.05 | 0.012 | 0.030 | 0.048 | 0.063 | 0.081 |
| 0.10 | 0.034 | 0.086 | 0.140 | 0.184 | 0.241 |
| 0.15 | 0.046 | 0.118 | 0.194 | 0.259 | 0.345 |
| 0.25 | 0.025 | 0.068 | 0.120 | 0.175 | 0.253 |
| 0.45 | 0.035 | 0.090 | 0.140 | 0.187 | 0.236 |
| 0.75 | 0.028 | 0.071 | 0.116 | 0.154 | 0.205 |
| 1.35 | 0.029 | 0.072 | 0.120 | 0.164 | 0.214 |
| 2.30 | 0.024 | 0.068 | 0.114 | 0.153 | 0.209 |
| 4.00 | 0.028 | 0.069 | 0.114 | 0.155 | 0.217 |
| 6.00 | 0.027 | 0.070 | 0.111 | 0.162 | 0.214 |
| 8.00 | 0.025 | 0.066 | 0.117 | 0.162 | 0.203 |
| 10.00 | 0.027 | 0.071 | 0.113 | 0.163 | 0.209 |
| 12.00 | 0.030 | 0.070 | 0.113 | 0.163 | 0.204 |
| 14.00 | 0.025 | 0.068 | 0.110 | 0.162 | 0.207 |
| 16.00 | 0.028 | 0.068 | 0.123 | 0.163 | 0.210 |

The mean squared displacement of Pb, in Å²:

| Time (ps) | 300 K | 725 K | 1150 K | 1550 K | 1975 K |
| --- | --- | --- | --- | --- | --- |
| 0.05 | 0.008 | 0.021 | 0.032 | 0.045 | 0.057 |
| 0.10 | 0.032 | 0.079 | 0.115 | 0.163 | 0.205 |
| 0.15 | 0.065 | 0.158 | 0.227 | 0.319 | 0.398 |
| 0.25 | 0.135 | 0.311 | 0.425 | 0.582 | 0.719 |
| 0.45 | 0.156 | 0.286 | 0.325 | 0.401 | 0.496 |
| 0.75 | 0.045 | 0.101 | 0.182 | 0.285 | 0.356 |
| 1.35 | 0.097 | 0.158 | 0.213 | 0.309 | 0.381 |
| 2.30 | 0.088 | 0.211 | 0.291 | 0.382 | 0.448 |
| 4.00 | 0.089 | 0.188 | 0.250 | 0.342 | 0.425 |
| 6.00 | 0.094 | 0.188 | 0.271 | 0.342 | 0.426 |
| 8.00 | 0.086 | 0.194 | 0.257 | 0.340 | 0.429 |
| 10.00 | 0.088 | 0.208 | 0.244 | 0.352 | 0.449 |
| 12.00 | 0.090 | 0.197 | 0.255 | 0.338 | 0.408 |
| 14.00 | 0.091 | 0.186 | 0.261 | 0.328 | 0.423 |
| 16.00 | 0.094 | 0.192 | 0.253 | 0.325 | 0.411 |

The mean squared displacement of O, in Å²:

| Time (ps) | 300 K | 725 K | 1150 K | 1550 K | 1975 K |
| --- | --- | --- | --- | --- | --- |
| 0.05 | 0.038 | 0.098 | 0.165 | 0.227 | 0.307 |
| 0.10 | 0.040 | 0.101 | 0.168 | 0.230 | 0.313 |
| 0.15 | 0.041 | 0.104 | 0.172 | 0.229 | 0.304 |
| 0.25 | 0.037 | 0.089 | 0.146 | 0.201 | 0.275 |
| 0.45 | 0.036 | 0.091 | 0.149 | 0.205 | 0.278 |
| 0.75 | 0.034 | 0.086 | 0.143 | 0.194 | 0.268 |
| 1.35 | 0.036 | 0.087 | 0.146 | 0.202 | 0.277 |
| 2.30 | 0.035 | 0.089 | 0.147 | 0.202 | 0.279 |
| 4.00 | 0.036 | 0.087 | 0.148 | 0.202 | 0.280 |
| 6.00 | 0.035 | 0.089 | 0.147 | 0.206 | 0.278 |
| 8.00 | 0.034 | 0.086 | 0.147 | 0.202 | 0.280 |
| 10.00 | 0.035 | 0.088 | 0.146 | 0.208 | 0.275 |
| 12.00 | 0.036 | 0.086 | 0.147 | 0.205 | 0.280 |
| 14.00 | 0.035 | 0.086 | 0.145 | 0.197 | 0.278 |
| 16.00 | 0.034 | 0.087 | 0.146 | 0.204 | 0.284 |

U is the variance of an atom's position along one direction, for the atoms that kept to one site, with their mean position over each picosecond within 1 Å of it, and B = 8π²U is the thermal factor that diffraction would measure. Their errors are from the scatter among copies of one site, and from how far the run was off its temperature, and are doubled, since the copies don't move independently. The counts and the furthest move compare an atom's mean position in the last picosecond with that in the first, so they leave out vibration and fast turning. D is a sixth of the slope of the mean squared displacement, between a tenth and four tenths of the run. It is resolved if it's over three times its error, from resampling the atoms, and ten atoms went beyond 2 Å, or if it's over twice its error and five went beyond 6 Å. The element then diffuses if two went beyond 6 Å, and otherwise D is an upper limit. Short of that, it changes place if any atom went beyond 2 Å, and strays if over a quarter of its atoms didn't keep to one site. Otherwise it vibrates, off its site if half its atoms ended over 0.5 Å from any.

| T (K) | Element | Atoms | Kept one site | Median from a site (Å) | U (Å²) | B (Å²) | Over 2 Å | Over 6 Å | Furthest (Å) | D (cm²/s) | Verdict |
| --- | --- | --- | --- | --- | --- | --- | --- | --- | --- | --- | --- |
| 300 | Mo | 96 | 96 | 0.01 | 0.0025 ± 0.0001 | 0.20 ± 0.01 | 0 | 0 | 0.0 | not resolved | vibrates |
| 300 | Sr | 32 | 32 | 0.01 | 0.0075 ± 0.0002 | 0.59 ± 0.02 | 0 | 0 | 0.0 | not resolved | vibrates |
| 300 | Ba | 32 | 32 | 0.01 | 0.0045 ± 0.0001 | 0.35 ± 0.01 | 0 | 0 | 0.0 | not resolved | vibrates |
| 300 | Pb | 32 | 32 | 0.04 | 0.0157 ± 0.0006 | 1.24 ± 0.04 | 0 | 0 | 0.1 | not resolved | vibrates |
| 300 | O | 288 | 288 | 0.01 | 0.0058 ± 0.0001 | 0.46 ± 0.01 | 0 | 0 | 0.0 | not resolved | vibrates |
| 725 | Mo | 96 | 96 | 0.02 | 0.0063 ± 0.0001 | 0.50 ± 0.01 | 0 | 0 | 0.1 | not resolved | vibrates |
| 725 | Sr | 32 | 32 | 0.03 | 0.0182 ± 0.0005 | 1.44 ± 0.04 | 0 | 0 | 0.1 | not resolved | vibrates |
| 725 | Ba | 32 | 32 | 0.02 | 0.0115 ± 0.0003 | 0.91 ± 0.02 | 0 | 0 | 0.0 | not resolved | vibrates |
| 725 | Pb | 32 | 32 | 0.06 | 0.0329 ± 0.0011 | 2.59 ± 0.09 | 0 | 0 | 0.1 | not resolved | vibrates |
| 725 | O | 288 | 288 | 0.02 | 0.0146 ± 0.0001 | 1.15 ± 0.01 | 0 | 0 | 0.1 | not resolved | vibrates |
| 1150 | Mo | 96 | 96 | 0.02 | 0.0107 ± 0.0002 | 0.85 ± 0.02 | 0 | 0 | 0.1 | not resolved | vibrates |
| 1150 | Sr | 32 | 32 | 0.03 | 0.0280 ± 0.0009 | 2.21 ± 0.07 | 0 | 0 | 0.1 | not resolved | vibrates |
| 1150 | Ba | 32 | 32 | 0.03 | 0.0192 ± 0.0005 | 1.52 ± 0.04 | 0 | 0 | 0.1 | not resolved | vibrates |
| 1150 | Pb | 32 | 32 | 0.06 | 0.0430 ± 0.0016 | 3.39 ± 0.13 | 0 | 0 | 0.2 | not resolved | vibrates |
| 1150 | O | 288 | 288 | 0.03 | 0.0243 ± 0.0004 | 1.92 ± 0.03 | 0 | 0 | 0.1 | not resolved | vibrates |
| 1550 | Mo | 96 | 96 | 0.03 | 0.0152 ± 0.0001 | 1.20 ± 0.01 | 0 | 0 | 0.1 | not resolved | vibrates |
| 1550 | Sr | 32 | 32 | 0.05 | 0.0379 ± 0.0006 | 2.99 ± 0.05 | 0 | 0 | 0.1 | not resolved | vibrates |
| 1550 | Ba | 32 | 32 | 0.03 | 0.0263 ± 0.0005 | 2.08 ± 0.04 | 0 | 0 | 0.1 | not resolved | vibrates |
| 1550 | Pb | 32 | 32 | 0.08 | 0.0577 ± 0.0018 | 4.55 ± 0.15 | 0 | 0 | 0.2 | not resolved | vibrates |
| 1550 | O | 288 | 288 | 0.03 | 0.0336 ± 0.0002 | 2.65 ± 0.01 | 0 | 0 | 0.1 | not resolved | vibrates |
| 1975 | Mo | 96 | 96 | 0.04 | 0.0215 ± 0.0002 | 1.70 ± 0.02 | 0 | 0 | 0.1 | not resolved | vibrates |
| 1975 | Sr | 32 | 32 | 0.05 | 0.0499 ± 0.0011 | 3.94 ± 0.08 | 0 | 0 | 0.2 | not resolved | vibrates |
| 1975 | Ba | 32 | 32 | 0.04 | 0.0359 ± 0.0008 | 2.84 ± 0.06 | 0 | 0 | 0.1 | not resolved | vibrates |
| 1975 | Pb | 32 | 32 | 0.09 | 0.0718 ± 0.0024 | 5.67 ± 0.19 | 0 | 0 | 0.3 | not resolved | vibrates |
| 1975 | O | 288 | 288 | 0.04 | 0.0462 ± 0.0003 | 3.64 ± 0.02 | 0 | 0 | 0.2 | not resolved | vibrates |

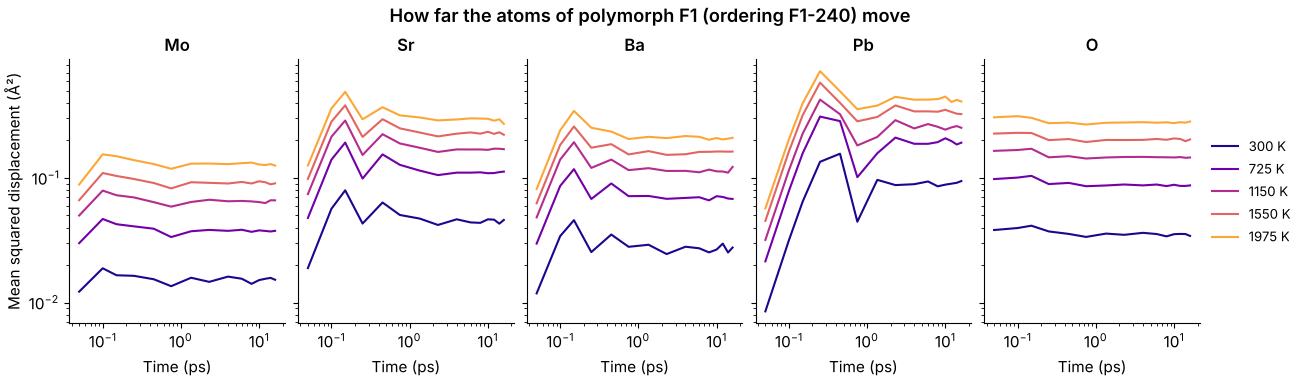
Each element's mean squared displacement against time in polymorph F1 (ordering F1-240), with no defects put in. A level line is bounded motion, such as vibration or a group's turning, and one that keeps rising is hopping, diffusion or the sliding of layers or chains.

#### Radial distributions

g(r) is the density of one element's atoms at a distance r from another's, over their mean density. It was gathered in the mean cell in steps of 0.05 Å, and is printed in steps of 0.1 Å from the first that isn't empty.

At 300 K:

| r (Å) | Mo–Mo | Mo–Sr | Mo–Ba | Mo–Pb | Mo–O | Sr–Sr | Sr–Ba | Sr–Pb | Sr–O | Ba–Ba | Ba–Pb | Ba–O | Pb–Pb | Pb–O | O–O |
| --- | --- | --- | --- | --- | --- | --- | --- | --- | --- | --- | --- | --- | --- | --- | --- |
| 1.85 | 0 | 0 | 0 | 0 | 0.37 | 0 | 0 | 0 | 0 | 0 | 0 | 0 | 0 | 0 | 0 |
| 1.95 | 0 | 0 | 0 | 0 | 12.69 | 0 | 0 | 0 | 0 | 0 | 0 | 0 | 0 | 0 | 0 |
| 2.05 | 0 | 0 | 0 | 0 | 11.70 | 0 | 0 | 0 | 0 | 0 | 0 | 0 | 0 | 0 | 0 |
| 2.15 | 0 | 0 | 0 | 0 | 0.63 | 0 | 0 | 0 | 0 | 0 | 0 | 0 | 0 | 0 | 0 |
| 2.25 | 0 | 0 | 0 | 0 | 0.01 | 0 | 0 | 0 | 0 | 0 | 0 | 0 | 0 | 0 | 0 |
| 2.35 | 0 | 0 | 0 | 0 | 0 | 0 | 0 | 0 | 0 | 0 | 0 | 0 | 0 | 0.08 | 0 |
| 2.45 | 0 | 0 | 0 | 0 | 0 | 0 | 0 | 0 | 0.09 | 0 | 0 | 0 | 0 | 0.54 | 0 |
| 2.55 | 0 | 0 | 0 | 0 | 0 | 0 | 0 | 0 | 0.94 | 0 | 0 | 0.09 | 0 | 1.67 | 0.03 |
| 2.65 | 0 | 0 | 0 | 0 | 0 | 0 | 0 | 0 | 4.20 | 0 | 0 | 1.52 | 0 | 3.64 | 0.91 |
| 2.75 | 0 | 0 | 0 | 0 | 0 | 0 | 0 | 0 | 7.98 | 0 | 0 | 7.15 | 0 | 5.57 | 5.47 |
| 2.85 | 0 | 0 | 0 | 0 | 0 | 0 | 0 | 0 | 7.63 | 0 | 0 | 9.93 | 0 | 5.98 | 7.52 |
| 2.95 | 0 | 0 | 0 | 0 | 0 | 0 | 0 | 0 | 3.78 | 0 | 0 | 5.24 | 0 | 4.58 | 2.72 |
| 3.05 | 0 | 0 | 0 | 0.01 | 0 | 0 | 0 | 0 | 1.08 | 0 | 0 | 1.12 | 0 | 2.37 | 0.30 |
| 3.15 | 0 | 0.05 | 0 | 0.35 | 0 | 0 | 0 | 0 | 0.18 | 0 | 0 | 0.13 | 0 | 0.86 | 0.01 |
| 3.25 | 0 | 1.24 | 0.31 | 2.71 | 0 | 0 | 0 | 0 | 0.02 | 0 | 0 | 0.01 | 0 | 0.19 | 0 |
| 3.35 | 0 | 7.98 | 5.89 | 7.67 | 0 | 0 | 0 | 0 | 0 | 0 | 0 | 0 | 0 | 0.02 | 0 |
| 3.45 | 0 | 14.57 | 17.27 | 10.45 | 0 | 0 | 0 | 0 | 0 | 0 | 0 | 0 | 0.02 | 0 | 0 |
| 3.55 | 0 | 8.47 | 9.39 | 8.28 | 0 | 0 | 0 | 0.02 | 0 | 0 | 0.01 | 0 | 0.09 | 0 | 0.01 |
| 3.65 | 0 | 1.61 | 0.98 | 3.58 | 0 | 0.04 | 0 | 0.23 | 0 | 0 | 0.21 | 0 | 0.61 | 0 | 0.05 |
| 3.75 | 0.01 | 0.12 | 0.03 | 0.76 | 0 | 0.50 | 0.34 | 1.12 | 0 | 0.11 | 1.42 | 0 | 1.64 | 0 | 0.23 |
| 3.85 | 1.10 | 0.01 | 0 | 0.10 | 0 | 3.10 | 3.42 | 2.69 | 0 | 1.32 | 3.98 | 0 | 3.40 | 0 | 0.81 |
| 3.95 | 9.01 | 0 | 0 | 0 | 0 | 6.69 | 7.81 | 3.78 | 0 | 3.39 | 7.01 | 0 | 4.69 | 0 | 2.20 |
| 4.05 | 7.91 | 0 | 0 | 0 | 0 | 5.59 | 8.15 | 3.64 | 0 | 3.60 | 6.27 | 0 | 3.93 | 0 | 2.14 |
| 4.15 | 1.03 | 0 | 0 | 0 | 0.04 | 2.44 | 3.38 | 2.05 | 0 | 1.03 | 3.70 | 0 | 2.60 | 0 | 0.70 |
| 4.25 | 0.03 | 0 | 0 | 0 | 0.62 | 0.67 | 0.65 | 0.69 | 0 | 0.10 | 1.06 | 0 | 1.49 | 0 | 0.20 |
| 4.35 | 0 | 0 | 0 | 0 | 3.99 | 0.07 | 0.02 | 0.16 | 0 | 0 | 0.22 | 0 | 0.57 | 0 | 0.03 |
| 4.45 | 0 | 0 | 0 | 0 | 8.43 | 0 | 0 | 0.01 | 0 | 0 | 0 | 0 | 0.06 | 0.02 | 0.01 |
| 4.55 | 0 | 0 | 0 | 0 | 5.81 | 0 | 0 | 0.01 | 0.03 | 0 | 0 | 0.01 | 0.04 | 0.23 | 0.06 |
| 4.65 | 0 | 0 | 0 | 0 | 1.37 | 0 | 0 | 0 | 0.46 | 0 | 0 | 0.21 | 0 | 1.13 | 0.47 |
| 4.75 | 0 | 0 | 0 | 0 | 0.12 | 0 | 0 | 0 | 2.57 | 0 | 0 | 2.25 | 0 | 2.86 | 1.83 |
| 4.85 | 0 | 0 | 0 | 0 | 0 | 0 | 0 | 0 | 5.80 | 0 | 0 | 6.68 | 0 | 4.44 | 3.56 |
| 4.95 | 0 | 0 | 0 | 0 | 0 | 0 | 0 | 0 | 5.49 | 0 | 0 | 6.01 | 0 | 4.40 | 3.43 |
| 5.05 | 0 | 0 | 0 | 0 | 0 | 0 | 0 | 0 | 2.20 | 0 | 0 | 1.66 | 0.01 | 2.65 | 1.56 |
| 5.15 | 0 | 0 | 0 | 0 | 0 | 0.01 | 0 | 0.02 | 0.39 | 0 | 0.01 | 0.16 | 0.05 | 0.99 | 0.36 |
| 5.25 | 0 | 0 | 0 | 0 | 0 | 0.01 | 0.02 | 0.14 | 0.04 | 0 | 0.07 | 0.01 | 0.25 | 0.21 | 0.05 |
| 5.35 | 0 | 0 | 0 | 0 | 0 | 0.14 | 0.26 | 0.86 | 0 | 0.03 | 0.66 | 0 | 0.98 | 0.02 | 0.05 |
| 5.45 | 0.24 | 0 | 0 | 0 | 0 | 0.93 | 1.88 | 2.34 | 0 | 0.67 | 1.80 | 0 | 2.30 | 0 | 0.38 |
| 5.55 | 3.90 | 0 | 0 | 0 | 0 | 2.25 | 6.22 | 4.44 | 0 | 3.31 | 3.58 | 0 | 3.76 | 0 | 1.51 |
| 5.65 | 10.31 | 0 | 0 | 0 | 0.01 | 3.05 | 9.68 | 5.56 | 0 | 6.02 | 4.69 | 0 | 4.20 | 0 | 2.40 |
| 5.75 | 4.34 | 0 | 0 | 0 | 0.25 | 2.18 | 6.15 | 4.49 | 0 | 3.50 | 3.48 | 0 | 3.63 | 0 | 1.54 |
| 5.85 | 0.29 | 0 | 0 | 0 | 1.76 | 0.78 | 1.77 | 2.55 | 0 | 0.78 | 1.80 | 0 | 2.49 | 0.03 | 0.41 |
| 5.95 | 0 | 0 | 0 | 0 | 5.39 | 0.18 | 0.29 | 0.86 | 0.03 | 0.03 | 0.54 | 0.02 | 1.11 | 0.15 | 0.07 |

At 725 K:

| r (Å) | Mo–Mo | Mo–Sr | Mo–Ba | Mo–Pb | Mo–O | Sr–Sr | Sr–Ba | Sr–Pb | Sr–O | Ba–Ba | Ba–Pb | Ba–O | Pb–Pb | Pb–O | O–O |
| --- | --- | --- | --- | --- | --- | --- | --- | --- | --- | --- | --- | --- | --- | --- | --- |
| 1.75 | 0 | 0 | 0 | 0 | 0.04 | 0 | 0 | 0 | 0 | 0 | 0 | 0 | 0 | 0 | 0 |
| 1.85 | 0 | 0 | 0 | 0 | 1.77 | 0 | 0 | 0 | 0 | 0 | 0 | 0 | 0 | 0 | 0 |
| 1.95 | 0 | 0 | 0 | 0 | 10.07 | 0 | 0 | 0 | 0 | 0 | 0 | 0 | 0 | 0 | 0 |
| 2.05 | 0 | 0 | 0 | 0 | 10.24 | 0 | 0 | 0 | 0 | 0 | 0 | 0 | 0 | 0 | 0 |
| 2.15 | 0 | 0 | 0 | 0 | 2.94 | 0 | 0 | 0 | 0 | 0 | 0 | 0 | 0 | 0.02 | 0 |
| 2.25 | 0 | 0 | 0 | 0 | 0.37 | 0 | 0 | 0 | 0.03 | 0 | 0 | 0 | 0 | 0.15 | 0 |
| 2.35 | 0 | 0 | 0 | 0 | 0.02 | 0 | 0 | 0 | 0.16 | 0 | 0 | 0 | 0 | 0.68 | 0 |
| 2.45 | 0 | 0 | 0 | 0 | 0 | 0 | 0 | 0 | 0.85 | 0 | 0 | 0.14 | 0 | 1.50 | 0.03 |
| 2.55 | 0 | 0 | 0 | 0 | 0 | 0 | 0 | 0 | 2.37 | 0 | 0 | 0.94 | 0 | 2.42 | 0.38 |
| 2.65 | 0 | 0 | 0 | 0 | 0 | 0 | 0 | 0 | 4.49 | 0 | 0 | 2.94 | 0 | 3.34 | 1.84 |
| 2.75 | 0 | 0 | 0 | 0 | 0 | 0 | 0 | 0 | 5.37 | 0 | 0 | 5.87 | 0 | 3.94 | 4.35 |
| 2.85 | 0 | 0 | 0 | 0 | 0 | 0 | 0 | 0 | 5.24 | 0 | 0 | 6.58 | 0 | 4.13 | 5.25 |
| 2.95 | 0 | 0 | 0 | 0.03 | 0 | 0 | 0 | 0 | 3.87 | 0 | 0 | 4.98 | 0 | 3.60 | 3.45 |
| 3.05 | 0 | 0.05 | 0.01 | 0.34 | 0 | 0 | 0 | 0 | 2.19 | 0 | 0 | 2.64 | 0 | 2.75 | 1.35 |
| 3.15 | 0 | 0.63 | 0.21 | 1.45 | 0 | 0 | 0 | 0 | 1.01 | 0 | 0 | 0.90 | 0 | 1.78 | 0.32 |
| 3.25 | 0 | 3.02 | 1.65 | 3.70 | 0 | 0 | 0 | 0 | 0.38 | 0 | 0 | 0.27 | 0.02 | 0.88 | 0.06 |
| 3.35 | 0 | 7.41 | 6.65 | 6.28 | 0 | 0 | 0 | 0.01 | 0.11 | 0 | 0.01 | 0.06 | 0.03 | 0.37 | 0.01 |
| 3.45 | 0 | 9.62 | 11.39 | 7.53 | 0 | 0 | 0 | 0.09 | 0.03 | 0 | 0.06 | 0.01 | 0.21 | 0.12 | 0.03 |
| 3.55 | 0 | 7.72 | 9.16 | 6.63 | 0 | 0.17 | 0.06 | 0.24 | 0.01 | 0.02 | 0.25 | 0 | 0.35 | 0.04 | 0.08 |
| 3.65 | 0 | 4.05 | 3.98 | 4.58 | 0 | 0.65 | 0.40 | 0.70 | 0 | 0.17 | 0.97 | 0 | 1.25 | 0.01 | 0.18 |
| 3.75 | 0.24 | 1.41 | 0.88 | 2.36 | 0 | 1.70 | 1.53 | 1.56 | 0 | 0.70 | 2.09 | 0 | 1.84 | 0 | 0.39 |
| 3.85 | 2.17 | 0.27 | 0.09 | 0.85 | 0 | 3.08 | 3.16 | 2.29 | 0 | 1.58 | 3.68 | 0 | 2.71 | 0 | 0.83 |
| 3.95 | 6.47 | 0.05 | 0 | 0.25 | 0.01 | 4.28 | 5.51 | 2.71 | 0 | 2.18 | 4.53 | 0 | 3.47 | 0 | 1.51 |
| 4.05 | 6.63 | 0.01 | 0 | 0.06 | 0.07 | 3.83 | 5.99 | 2.43 | 0 | 2.39 | 4.85 | 0 | 3.28 | 0 | 1.63 |
| 4.15 | 3.00 | 0 | 0 | 0 | 0.40 | 2.69 | 4.21 | 1.96 | 0 | 1.75 | 3.77 | 0 | 2.28 | 0 | 0.99 |
| 4.25 | 0.61 | 0 | 0 | 0 | 1.51 | 1.90 | 2.07 | 1.32 | 0 | 0.65 | 2.20 | 0 | 1.62 | 0 | 0.48 |
| 4.35 | 0.07 | 0 | 0 | 0 | 3.66 | 0.68 | 0.71 | 0.68 | 0.01 | 0.15 | 1.15 | 0 | 1.11 | 0.05 | 0.21 |
| 4.45 | 0 | 0 | 0 | 0 | 5.49 | 0.21 | 0.17 | 0.32 | 0.07 | 0.03 | 0.36 | 0.02 | 0.57 | 0.25 | 0.18 |
| 4.55 | 0 | 0 | 0 | 0 | 5.10 | 0.06 | 0.04 | 0.15 | 0.34 | 0.01 | 0.09 | 0.19 | 0.33 | 0.72 | 0.37 |
| 4.65 | 0 | 0 | 0 | 0 | 2.87 | 0.02 | 0 | 0.02 | 1.17 | 0 | 0 | 0.84 | 0.14 | 1.48 | 0.90 |
| 4.75 | 0 | 0 | 0 | 0 | 1.05 | 0 | 0 | 0.01 | 2.57 | 0 | 0 | 2.56 | 0.04 | 2.43 | 1.67 |
| 4.85 | 0 | 0 | 0 | 0 | 0.26 | 0 | 0 | 0 | 3.89 | 0 | 0 | 4.38 | 0 | 3.14 | 2.37 |
| 4.95 | 0 | 0 | 0 | 0 | 0.04 | 0 | 0 | 0.02 | 3.95 | 0 | 0.01 | 4.59 | 0.05 | 3.22 | 2.48 |
| 5.05 | 0 | 0 | 0 | 0 | 0.01 | 0.01 | 0 | 0.05 | 2.90 | 0 | 0.05 | 2.93 | 0.16 | 2.60 | 1.86 |
| 5.15 | 0 | 0 | 0 | 0 | 0 | 0.04 | 0.05 | 0.23 | 1.46 | 0.01 | 0.16 | 1.20 | 0.39 | 1.76 | 1.05 |
| 5.25 | 0.01 | 0 | 0 | 0 | 0 | 0.10 | 0.31 | 0.56 | 0.53 | 0.10 | 0.50 | 0.30 | 0.73 | 0.88 | 0.48 |
| 5.35 | 0.08 | 0 | 0 | 0 | 0 | 0.45 | 1.11 | 1.48 | 0.13 | 0.40 | 1.13 | 0.05 | 1.39 | 0.37 | 0.35 |
| 5.45 | 0.86 | 0 | 0 | 0 | 0 | 1.01 | 2.92 | 2.31 | 0.03 | 1.25 | 1.81 | 0 | 2.10 | 0.10 | 0.63 |
| 5.55 | 3.57 | 0 | 0 | 0 | 0.03 | 1.77 | 4.92 | 3.27 | 0 | 2.65 | 2.59 | 0 | 2.69 | 0.03 | 1.17 |
| 5.65 | 6.75 | 0 | 0 | 0 | 0.17 | 2.13 | 5.90 | 3.71 | 0 | 3.78 | 3.09 | 0 | 3.06 | 0.02 | 1.56 |
| 5.75 | 5.50 | 0 | 0 | 0 | 0.69 | 1.70 | 5.28 | 3.67 | 0.01 | 3.13 | 2.85 | 0.01 | 2.78 | 0.06 | 1.40 |
| 5.85 | 2.05 | 0 | 0 | 0 | 1.90 | 1.29 | 3.41 | 2.91 | 0.07 | 2.10 | 2.22 | 0.06 | 2.30 | 0.17 | 0.86 |
| 5.95 | 0.34 | 0 | 0 | 0 | 3.50 | 0.71 | 1.71 | 1.85 | 0.26 | 0.76 | 1.38 | 0.23 | 1.72 | 0.43 | 0.44 |

At 1150 K:

| r (Å) | Mo–Mo | Mo–Sr | Mo–Ba | Mo–Pb | Mo–O | Sr–Sr | Sr–Ba | Sr–Pb | Sr–O | Ba–Ba | Ba–Pb | Ba–O | Pb–Pb | Pb–O | O–O |
| --- | --- | --- | --- | --- | --- | --- | --- | --- | --- | --- | --- | --- | --- | --- | --- |
| 1.75 | 0 | 0 | 0 | 0 | 0.21 | 0 | 0 | 0 | 0 | 0 | 0 | 0 | 0 | 0 | 0 |
| 1.85 | 0 | 0 | 0 | 0 | 2.75 | 0 | 0 | 0 | 0 | 0 | 0 | 0 | 0 | 0 | 0 |
| 1.95 | 0 | 0 | 0 | 0 | 8.47 | 0 | 0 | 0 | 0 | 0 | 0 | 0 | 0 | 0 | 0 |
| 2.05 | 0 | 0 | 0 | 0 | 8.52 | 0 | 0 | 0 | 0 | 0 | 0 | 0 | 0 | 0 | 0 |
| 2.15 | 0 | 0 | 0 | 0 | 4.12 | 0 | 0 | 0 | 0.02 | 0 | 0 | 0 | 0 | 0.10 | 0 |
| 2.25 | 0 | 0 | 0 | 0 | 1.19 | 0 | 0 | 0 | 0.13 | 0 | 0 | 0.01 | 0 | 0.37 | 0 |
| 2.35 | 0 | 0 | 0 | 0 | 0.22 | 0 | 0 | 0 | 0.59 | 0 | 0 | 0.09 | 0 | 0.99 | 0.02 |
| 2.45 | 0 | 0 | 0 | 0 | 0.02 | 0 | 0 | 0 | 1.46 | 0 | 0 | 0.48 | 0 | 1.67 | 0.16 |
| 2.55 | 0 | 0 | 0 | 0 | 0 | 0 | 0 | 0 | 2.78 | 0 | 0 | 1.59 | 0 | 2.35 | 0.75 |
| 2.65 | 0 | 0 | 0 | 0 | 0 | 0 | 0 | 0 | 3.86 | 0 | 0 | 3.40 | 0 | 3.08 | 2.09 |
| 2.75 | 0 | 0 | 0 | 0 | 0 | 0 | 0 | 0 | 4.48 | 0 | 0 | 4.93 | 0 | 3.54 | 3.62 |
| 2.85 | 0 | 0 | 0 | 0 | 0 | 0 | 0 | 0 | 4.17 | 0 | 0 | 5.13 | 0 | 3.69 | 4.09 |
| 2.95 | 0 | 0.06 | 0 | 0.11 | 0 | 0 | 0 | 0 | 3.50 | 0 | 0 | 4.26 | 0 | 3.18 | 3.31 |
| 3.05 | 0 | 0.23 | 0.08 | 0.50 | 0 | 0 | 0 | 0 | 2.45 | 0 | 0 | 2.91 | 0 | 2.70 | 1.89 |
| 3.15 | 0 | 1.19 | 0.52 | 1.87 | 0 | 0 | 0 | 0 | 1.47 | 0 | 0 | 1.62 | 0 | 1.89 | 0.78 |
| 3.25 | 0 | 3.50 | 2.37 | 3.66 | 0 | 0 | 0 | 0 | 0.77 | 0 | 0 | 0.72 | 0 | 1.20 | 0.28 |
| 3.35 | 0 | 6.22 | 6.25 | 5.64 | 0 | 0 | 0.02 | 0.04 | 0.40 | 0 | 0.01 | 0.28 | 0.09 | 0.63 | 0.10 |
| 3.45 | 0 | 7.92 | 8.77 | 6.82 | 0 | 0.13 | 0.07 | 0.12 | 0.14 | 0.02 | 0.14 | 0.08 | 0.39 | 0.32 | 0.09 |
| 3.55 | 0 | 6.88 | 8.39 | 5.98 | 0 | 0.28 | 0.33 | 0.36 | 0.05 | 0.09 | 0.47 | 0.02 | 0.65 | 0.13 | 0.14 |
| 3.65 | 0.04 | 4.72 | 5.11 | 4.65 | 0 | 1.10 | 0.73 | 0.85 | 0.02 | 0.25 | 1.03 | 0 | 1.37 | 0.04 | 0.24 |
| 3.75 | 0.50 | 2.43 | 1.98 | 2.89 | 0 | 1.49 | 2.02 | 1.36 | 0 | 0.57 | 2.19 | 0 | 1.71 | 0.01 | 0.45 |
| 3.85 | 2.47 | 0.89 | 0.59 | 1.35 | 0.01 | 2.60 | 3.06 | 2.04 | 0 | 1.54 | 3.21 | 0 | 2.42 | 0.01 | 0.78 |
| 3.95 | 5.10 | 0.27 | 0.10 | 0.55 | 0.06 | 3.36 | 4.35 | 2.19 | 0 | 1.81 | 4.39 | 0 | 2.96 | 0 | 1.17 |
| 4.05 | 5.63 | 0.05 | 0.01 | 0.17 | 0.24 | 3.36 | 4.70 | 2.40 | 0 | 2.01 | 4.21 | 0 | 2.76 | 0 | 1.31 |
| 4.15 | 3.66 | 0.01 | 0 | 0.06 | 0.72 | 2.79 | 3.91 | 1.89 | 0 | 1.72 | 3.55 | 0 | 2.14 | 0.01 | 1.03 |
| 4.25 | 1.45 | 0 | 0 | 0.01 | 1.77 | 2.17 | 2.65 | 1.43 | 0.01 | 1.13 | 2.33 | 0 | 1.67 | 0.03 | 0.65 |
| 4.35 | 0.37 | 0 | 0 | 0 | 3.17 | 1.38 | 1.30 | 0.94 | 0.05 | 0.36 | 1.44 | 0.02 | 1.46 | 0.12 | 0.41 |
| 4.45 | 0.04 | 0 | 0 | 0 | 4.26 | 0.35 | 0.63 | 0.48 | 0.19 | 0.11 | 0.82 | 0.10 | 0.84 | 0.37 | 0.40 |
| 4.55 | 0.01 | 0 | 0 | 0 | 4.27 | 0.25 | 0.23 | 0.25 | 0.57 | 0.03 | 0.23 | 0.39 | 0.51 | 0.77 | 0.59 |
| 4.65 | 0 | 0 | 0 | 0 | 3.18 | 0.05 | 0.05 | 0.10 | 1.33 | 0.01 | 0.10 | 1.14 | 0.19 | 1.47 | 1.01 |
| 4.75 | 0 | 0 | 0 | 0 | 1.81 | 0.02 | 0.01 | 0.06 | 2.25 | 0 | 0.02 | 2.29 | 0.10 | 2.16 | 1.49 |
| 4.85 | 0 | 0 | 0 | 0 | 0.74 | 0.01 | 0 | 0.01 | 3.13 | 0.01 | 0.03 | 3.47 | 0.08 | 2.67 | 1.85 |
| 4.95 | 0 | 0 | 0 | 0 | 0.25 | 0 | 0.01 | 0.08 | 3.29 | 0 | 0.02 | 3.66 | 0.11 | 2.86 | 1.98 |
| 5.05 | 0 | 0 | 0 | 0 | 0.08 | 0.04 | 0.04 | 0.12 | 2.70 | 0.02 | 0.08 | 3.03 | 0.14 | 2.52 | 1.72 |
| 5.15 | 0 | 0 | 0 | 0 | 0.02 | 0.10 | 0.19 | 0.37 | 1.89 | 0.05 | 0.25 | 1.79 | 0.45 | 1.90 | 1.29 |
| 5.25 | 0.03 | 0 | 0 | 0 | 0 | 0.35 | 0.52 | 0.77 | 1.04 | 0.22 | 0.58 | 0.86 | 0.82 | 1.17 | 0.87 |
| 5.35 | 0.23 | 0 | 0 | 0 | 0.01 | 0.50 | 1.43 | 1.27 | 0.45 | 0.59 | 1.14 | 0.30 | 1.20 | 0.62 | 0.69 |
| 5.45 | 1.14 | 0 | 0 | 0 | 0.03 | 0.98 | 2.57 | 2.23 | 0.17 | 1.23 | 1.60 | 0.08 | 1.99 | 0.30 | 0.76 |
| 5.55 | 3.18 | 0 | 0 | 0 | 0.10 | 1.44 | 4.08 | 2.88 | 0.05 | 2.40 | 2.31 | 0.01 | 2.23 | 0.13 | 1.02 |
| 5.65 | 4.92 | 0 | 0 | 0 | 0.33 | 1.69 | 4.71 | 3.23 | 0.03 | 2.79 | 2.67 | 0.01 | 2.68 | 0.08 | 1.24 |
| 5.75 | 5.16 | 0 | 0 | 0 | 0.83 | 1.60 | 4.72 | 3.17 | 0.07 | 2.99 | 2.61 | 0.05 | 2.76 | 0.12 | 1.20 |
| 5.85 | 3.11 | 0 | 0 | 0 | 1.75 | 1.14 | 3.75 | 2.86 | 0.16 | 2.15 | 2.19 | 0.13 | 2.46 | 0.26 | 0.96 |
| 5.95 | 1.17 | 0 | 0 | 0.02 | 2.72 | 0.80 | 2.58 | 2.07 | 0.35 | 1.25 | 1.57 | 0.33 | 1.79 | 0.46 | 0.72 |

At 1550 K:

| r (Å) | Mo–Mo | Mo–Sr | Mo–Ba | Mo–Pb | Mo–O | Sr–Sr | Sr–Ba | Sr–Pb | Sr–O | Ba–Ba | Ba–Pb | Ba–O | Pb–Pb | Pb–O | O–O |
| --- | --- | --- | --- | --- | --- | --- | --- | --- | --- | --- | --- | --- | --- | --- | --- |
| 1.65 | 0 | 0 | 0 | 0 | 0.01 | 0 | 0 | 0 | 0 | 0 | 0 | 0 | 0 | 0 | 0 |
| 1.75 | 0 | 0 | 0 | 0 | 0.42 | 0 | 0 | 0 | 0 | 0 | 0 | 0 | 0 | 0 | 0 |
| 1.85 | 0 | 0 | 0 | 0 | 3.26 | 0 | 0 | 0 | 0 | 0 | 0 | 0 | 0 | 0 | 0 |
| 1.95 | 0 | 0 | 0 | 0 | 7.47 | 0 | 0 | 0 | 0 | 0 | 0 | 0 | 0 | 0 | 0 |
| 2.05 | 0 | 0 | 0 | 0 | 7.46 | 0 | 0 | 0 | 0 | 0 | 0 | 0 | 0 | 0.04 | 0 |
| 2.15 | 0 | 0 | 0 | 0 | 4.45 | 0 | 0 | 0 | 0.04 | 0 | 0 | 0 | 0 | 0.19 | 0 |
| 2.25 | 0 | 0 | 0 | 0 | 1.78 | 0 | 0 | 0 | 0.25 | 0 | 0 | 0.02 | 0 | 0.64 | 0 |
| 2.35 | 0 | 0 | 0 | 0 | 0.54 | 0 | 0 | 0 | 0.86 | 0 | 0 | 0.19 | 0 | 1.16 | 0.06 |
| 2.45 | 0 | 0 | 0 | 0 | 0.14 | 0 | 0 | 0 | 1.78 | 0 | 0 | 0.74 | 0 | 1.89 | 0.29 |
| 2.55 | 0 | 0 | 0 | 0 | 0.03 | 0 | 0 | 0 | 2.85 | 0 | 0 | 1.86 | 0 | 2.37 | 0.94 |
| 2.65 | 0 | 0 | 0 | 0 | 0.01 | 0 | 0 | 0 | 3.60 | 0 | 0 | 3.36 | 0 | 3.02 | 2.07 |
| 2.75 | 0 | 0 | 0 | 0 | 0 | 0 | 0 | 0 | 3.93 | 0 | 0 | 4.34 | 0 | 3.05 | 3.18 |
| 2.85 | 0 | 0 | 0 | 0.09 | 0 | 0 | 0 | 0 | 3.75 | 0 | 0 | 4.58 | 0 | 3.01 | 3.60 |
| 2.95 | 0 | 0.07 | 0.02 | 0.23 | 0 | 0 | 0 | 0 | 3.25 | 0 | 0 | 3.87 | 0 | 2.80 | 3.08 |
| 3.05 | 0 | 0.47 | 0.14 | 0.84 | 0 | 0 | 0 | 0.01 | 2.44 | 0 | 0 | 2.93 | 0 | 2.53 | 2.04 |
| 3.15 | 0 | 1.51 | 0.83 | 2.01 | 0 | 0 | 0 | 0 | 1.66 | 0 | 0 | 1.88 | 0.02 | 2.01 | 1.12 |
| 3.25 | 0 | 3.43 | 2.59 | 3.62 | 0 | 0.02 | 0 | 0.07 | 1.03 | 0 | 0.01 | 1.07 | 0.08 | 1.42 | 0.51 |
| 3.35 | 0 | 5.74 | 5.50 | 5.04 | 0 | 0.02 | 0.04 | 0.10 | 0.60 | 0 | 0.06 | 0.49 | 0.28 | 0.91 | 0.25 |
| 3.45 | 0 | 6.80 | 7.90 | 5.81 | 0 | 0.27 | 0.09 | 0.23 | 0.30 | 0.05 | 0.22 | 0.23 | 0.37 | 0.55 | 0.15 |
| 3.55 | 0 | 6.43 | 7.42 | 5.56 | 0 | 0.63 | 0.38 | 0.47 | 0.13 | 0.16 | 0.78 | 0.08 | 0.91 | 0.28 | 0.19 |
| 3.65 | 0.09 | 4.72 | 5.48 | 4.51 | 0 | 1.06 | 0.94 | 0.97 | 0.04 | 0.27 | 1.31 | 0.03 | 1.46 | 0.12 | 0.29 |
| 3.75 | 0.66 | 2.98 | 2.78 | 3.18 | 0.01 | 1.54 | 1.68 | 1.38 | 0.02 | 0.69 | 2.29 | 0.01 | 1.84 | 0.05 | 0.44 |
| 3.85 | 2.40 | 1.53 | 1.24 | 1.92 | 0.03 | 2.31 | 2.91 | 1.70 | 0.01 | 1.37 | 3.09 | 0 | 2.03 | 0.02 | 0.70 |
| 3.95 | 4.32 | 0.55 | 0.37 | 1.02 | 0.13 | 3.02 | 3.81 | 1.85 | 0 | 1.78 | 3.26 | 0 | 2.23 | 0.01 | 1.00 |
| 4.05 | 5.04 | 0.22 | 0.07 | 0.38 | 0.37 | 3.08 | 4.22 | 1.91 | 0 | 1.79 | 3.63 | 0 | 2.28 | 0.01 | 1.14 |
| 4.15 | 3.81 | 0.08 | 0.01 | 0.19 | 0.86 | 2.49 | 3.94 | 1.91 | 0 | 1.56 | 3.23 | 0 | 2.18 | 0.02 | 1.03 |
| 4.25 | 1.99 | 0.01 | 0.01 | 0.05 | 1.72 | 2.25 | 2.77 | 1.40 | 0.03 | 1.02 | 2.49 | 0.01 | 1.95 | 0.07 | 0.76 |
| 4.35 | 0.79 | 0 | 0 | 0.01 | 2.76 | 1.30 | 1.80 | 1.06 | 0.09 | 0.64 | 1.70 | 0.04 | 1.53 | 0.20 | 0.56 |
| 4.45 | 0.21 | 0 | 0 | 0 | 3.67 | 0.82 | 0.89 | 0.76 | 0.29 | 0.22 | 1.13 | 0.17 | 0.93 | 0.45 | 0.54 |
| 4.55 | 0.05 | 0 | 0 | 0 | 3.81 | 0.48 | 0.40 | 0.42 | 0.71 | 0.14 | 0.68 | 0.51 | 0.55 | 0.90 | 0.70 |
| 4.65 | 0.01 | 0 | 0 | 0 | 3.17 | 0.12 | 0.20 | 0.20 | 1.33 | 0.05 | 0.27 | 1.18 | 0.37 | 1.45 | 0.99 |
| 4.75 | 0 | 0 | 0 | 0 | 2.15 | 0.07 | 0.03 | 0.12 | 2.04 | 0 | 0.10 | 2.03 | 0.32 | 1.90 | 1.33 |
| 4.85 | 0 | 0 | 0 | 0 | 1.18 | 0.01 | 0 | 0.08 | 2.62 | 0 | 0.06 | 2.92 | 0.19 | 2.29 | 1.64 |
| 4.95 | 0 | 0 | 0 | 0 | 0.54 | 0.01 | 0.04 | 0.13 | 2.81 | 0 | 0.06 | 3.23 | 0.17 | 2.45 | 1.72 |
| 5.05 | 0 | 0 | 0 | 0 | 0.20 | 0.05 | 0.08 | 0.19 | 2.69 | 0.02 | 0.15 | 2.88 | 0.32 | 2.33 | 1.63 |
| 5.15 | 0.01 | 0 | 0 | 0 | 0.07 | 0.15 | 0.27 | 0.52 | 1.97 | 0.07 | 0.37 | 2.08 | 0.48 | 1.89 | 1.33 |
| 5.25 | 0.08 | 0 | 0 | 0 | 0.03 | 0.35 | 0.77 | 0.89 | 1.35 | 0.30 | 0.67 | 1.25 | 0.76 | 1.41 | 1.05 |
| 5.35 | 0.39 | 0 | 0 | 0 | 0.02 | 0.62 | 1.56 | 1.37 | 0.72 | 0.64 | 1.09 | 0.59 | 1.24 | 0.92 | 0.88 |
| 5.45 | 1.17 | 0 | 0 | 0 | 0.05 | 0.83 | 2.61 | 2.04 | 0.36 | 1.34 | 1.47 | 0.23 | 1.75 | 0.52 | 0.87 |
| 5.55 | 2.64 | 0 | 0 | 0 | 0.16 | 1.07 | 3.39 | 2.43 | 0.15 | 1.80 | 1.92 | 0.09 | 2.06 | 0.28 | 0.98 |
| 5.65 | 4.13 | 0 | 0 | 0 | 0.40 | 1.48 | 3.86 | 2.75 | 0.09 | 2.60 | 2.21 | 0.05 | 2.50 | 0.19 | 1.10 |
| 5.75 | 4.53 | 0 | 0 | 0 | 0.83 | 1.52 | 4.27 | 2.81 | 0.11 | 2.48 | 2.40 | 0.09 | 2.46 | 0.20 | 1.10 |
| 5.85 | 3.47 | 0 | 0 | 0.01 | 1.53 | 1.16 | 3.76 | 2.57 | 0.21 | 2.23 | 2.04 | 0.20 | 2.26 | 0.32 | 0.99 |
| 5.95 | 1.93 | 0.01 | 0 | 0.05 | 2.29 | 0.99 | 2.60 | 2.13 | 0.39 | 1.51 | 1.74 | 0.38 | 1.83 | 0.48 | 0.85 |

At 1975 K:

| r (Å) | Mo–Mo | Mo–Sr | Mo–Ba | Mo–Pb | Mo–O | Sr–Sr | Sr–Ba | Sr–Pb | Sr–O | Ba–Ba | Ba–Pb | Ba–O | Pb–Pb | Pb–O | O–O |
| --- | --- | --- | --- | --- | --- | --- | --- | --- | --- | --- | --- | --- | --- | --- | --- |
| 1.65 | 0 | 0 | 0 | 0 | 0.05 | 0 | 0 | 0 | 0 | 0 | 0 | 0 | 0 | 0 | 0 |
| 1.75 | 0 | 0 | 0 | 0 | 0.78 | 0 | 0 | 0 | 0 | 0 | 0 | 0 | 0 | 0 | 0 |
| 1.85 | 0 | 0 | 0 | 0 | 3.48 | 0 | 0 | 0 | 0 | 0 | 0 | 0 | 0 | 0 | 0 |
| 1.95 | 0 | 0 | 0 | 0 | 6.51 | 0 | 0 | 0 | 0 | 0 | 0 | 0 | 0 | 0.01 | 0 |
| 2.05 | 0 | 0 | 0 | 0 | 6.55 | 0 | 0 | 0 | 0 | 0 | 0 | 0 | 0 | 0.08 | 0 |
| 2.15 | 0 | 0 | 0 | 0 | 4.49 | 0 | 0 | 0 | 0.11 | 0 | 0 | 0.01 | 0 | 0.36 | 0 |
| 2.25 | 0 | 0 | 0 | 0 | 2.24 | 0 | 0 | 0 | 0.48 | 0 | 0 | 0.09 | 0 | 0.88 | 0.04 |
| 2.35 | 0 | 0 | 0 | 0 | 0.96 | 0 | 0 | 0 | 1.10 | 0 | 0 | 0.37 | 0 | 1.44 | 0.13 |
| 2.45 | 0 | 0 | 0 | 0 | 0.39 | 0 | 0 | 0 | 2.01 | 0 | 0 | 0.98 | 0 | 1.97 | 0.43 |
| 2.55 | 0 | 0 | 0 | 0 | 0.15 | 0 | 0 | 0 | 2.91 | 0 | 0 | 2.14 | 0 | 2.43 | 1.10 |
| 2.65 | 0 | 0 | 0 | 0 | 0.04 | 0 | 0 | 0 | 3.35 | 0 | 0 | 3.17 | 0 | 2.55 | 1.98 |
| 2.75 | 0 | 0.01 | 0 | 0.03 | 0.02 | 0 | 0 | 0 | 3.51 | 0 | 0 | 3.86 | 0 | 2.74 | 2.74 |
| 2.85 | 0 | 0.05 | 0 | 0.10 | 0.01 | 0 | 0 | 0 | 3.22 | 0 | 0 | 3.93 | 0 | 2.80 | 3.10 |
| 2.95 | 0 | 0.17 | 0.04 | 0.37 | 0 | 0 | 0 | 0.02 | 2.80 | 0 | 0 | 3.54 | 0.02 | 2.53 | 2.81 |
| 3.05 | 0 | 0.65 | 0.26 | 1.06 | 0 | 0 | 0 | 0.01 | 2.41 | 0 | 0 | 2.84 | 0.02 | 2.35 | 2.11 |
| 3.15 | 0 | 1.72 | 1.01 | 2.11 | 0 | 0.02 | 0 | 0.02 | 1.82 | 0 | 0 | 1.98 | 0.02 | 1.95 | 1.39 |
| 3.25 | 0 | 3.21 | 2.43 | 3.35 | 0 | 0.06 | 0.04 | 0.11 | 1.26 | 0 | 0.01 | 1.38 | 0.19 | 1.50 | 0.82 |
| 3.35 | 0 | 5.22 | 5.06 | 4.79 | 0 | 0.11 | 0.08 | 0.11 | 0.78 | 0 | 0.11 | 0.80 | 0.31 | 1.03 | 0.44 |
| 3.45 | 0 | 6.03 | 6.75 | 5.16 | 0 | 0.22 | 0.17 | 0.30 | 0.53 | 0.03 | 0.32 | 0.40 | 0.60 | 0.75 | 0.29 |
| 3.55 | 0.02 | 5.80 | 7.08 | 4.96 | 0 | 0.51 | 0.46 | 0.67 | 0.26 | 0.13 | 0.80 | 0.22 | 0.87 | 0.47 | 0.26 |
| 3.65 | 0.18 | 4.78 | 5.27 | 4.29 | 0.01 | 1.14 | 1.18 | 0.84 | 0.13 | 0.30 | 1.20 | 0.10 | 1.36 | 0.25 | 0.33 |
| 3.75 | 0.83 | 3.42 | 3.60 | 3.39 | 0.03 | 1.21 | 1.77 | 1.28 | 0.06 | 0.63 | 2.08 | 0.04 | 1.79 | 0.15 | 0.46 |
| 3.85 | 2.17 | 1.92 | 1.85 | 2.32 | 0.09 | 2.26 | 2.82 | 1.65 | 0.03 | 1.15 | 2.77 | 0.01 | 2.01 | 0.07 | 0.64 |
| 3.95 | 3.69 | 1.12 | 0.78 | 1.41 | 0.21 | 2.66 | 3.42 | 1.65 | 0.01 | 1.41 | 3.35 | 0.01 | 2.09 | 0.04 | 0.88 |
| 4.05 | 4.47 | 0.45 | 0.26 | 0.74 | 0.49 | 2.68 | 3.53 | 1.61 | 0.01 | 1.72 | 3.18 | 0 | 1.81 | 0.02 | 0.95 |
| 4.15 | 3.63 | 0.19 | 0.09 | 0.34 | 0.96 | 2.73 | 3.57 | 1.95 | 0.02 | 1.64 | 3.00 | 0.01 | 2.15 | 0.05 | 0.94 |
| 4.25 | 2.47 | 0.04 | 0.03 | 0.17 | 1.66 | 1.95 | 2.86 | 1.26 | 0.06 | 1.23 | 2.55 | 0.02 | 1.72 | 0.13 | 0.83 |
| 4.35 | 1.27 | 0.01 | 0.01 | 0.06 | 2.45 | 1.59 | 1.84 | 1.14 | 0.16 | 0.87 | 1.85 | 0.07 | 1.35 | 0.28 | 0.73 |
| 4.45 | 0.52 | 0.02 | 0 | 0.01 | 3.03 | 1.08 | 1.29 | 0.87 | 0.36 | 0.35 | 1.33 | 0.25 | 1.05 | 0.54 | 0.70 |
| 4.55 | 0.17 | 0 | 0 | 0 | 3.29 | 0.65 | 0.74 | 0.53 | 0.74 | 0.15 | 0.97 | 0.59 | 0.84 | 0.87 | 0.79 |
| 4.65 | 0.05 | 0 | 0 | 0 | 3.02 | 0.36 | 0.35 | 0.37 | 1.25 | 0.08 | 0.54 | 1.11 | 0.56 | 1.32 | 0.98 |
| 4.75 | 0.01 | 0 | 0 | 0 | 2.31 | 0.16 | 0.17 | 0.25 | 1.83 | 0.04 | 0.23 | 1.83 | 0.38 | 1.69 | 1.20 |
| 4.85 | 0 | 0 | 0 | 0 | 1.57 | 0.14 | 0.08 | 0.15 | 2.26 | 0.02 | 0.13 | 2.54 | 0.34 | 2.06 | 1.41 |
| 4.95 | 0 | 0 | 0 | 0 | 0.91 | 0.06 | 0.09 | 0.17 | 2.48 | 0.04 | 0.12 | 2.77 | 0.44 | 2.16 | 1.52 |
| 5.05 | 0 | 0 | 0 | 0 | 0.47 | 0.09 | 0.14 | 0.35 | 2.41 | 0.05 | 0.22 | 2.70 | 0.39 | 2.12 | 1.46 |
| 5.15 | 0.03 | 0 | 0 | 0 | 0.20 | 0.11 | 0.38 | 0.52 | 2.02 | 0.14 | 0.41 | 2.15 | 0.69 | 1.85 | 1.36 |
| 5.25 | 0.15 | 0 | 0 | 0 | 0.10 | 0.40 | 0.84 | 0.90 | 1.57 | 0.23 | 0.66 | 1.52 | 0.82 | 1.49 | 1.19 |
| 5.35 | 0.47 | 0 | 0 | 0 | 0.06 | 0.57 | 1.47 | 1.36 | 1.03 | 0.76 | 1.03 | 0.92 | 1.21 | 1.09 | 1.05 |
| 5.45 | 1.10 | 0 | 0 | 0 | 0.10 | 0.87 | 2.23 | 1.62 | 0.60 | 1.17 | 1.36 | 0.50 | 1.60 | 0.78 | 0.98 |
| 5.55 | 2.24 | 0 | 0 | 0 | 0.22 | 0.95 | 3.02 | 2.18 | 0.34 | 1.76 | 1.75 | 0.24 | 1.71 | 0.52 | 1.00 |
| 5.65 | 3.34 | 0 | 0 | 0 | 0.44 | 1.24 | 3.53 | 2.43 | 0.22 | 2.09 | 2.09 | 0.15 | 2.15 | 0.36 | 1.02 |
| 5.75 | 3.91 | 0.01 | 0 | 0.01 | 0.84 | 1.28 | 3.71 | 2.51 | 0.18 | 2.22 | 1.91 | 0.15 | 1.94 | 0.31 | 1.03 |
| 5.85 | 3.49 | 0.01 | 0 | 0.03 | 1.34 | 1.18 | 3.46 | 2.46 | 0.28 | 1.99 | 1.87 | 0.24 | 2.01 | 0.40 | 0.99 |
| 5.95 | 2.51 | 0.04 | 0.01 | 0.09 | 1.89 | 1.01 | 2.86 | 2.18 | 0.41 | 1.70 | 1.73 | 0.42 | 1.93 | 0.51 | 0.92 |

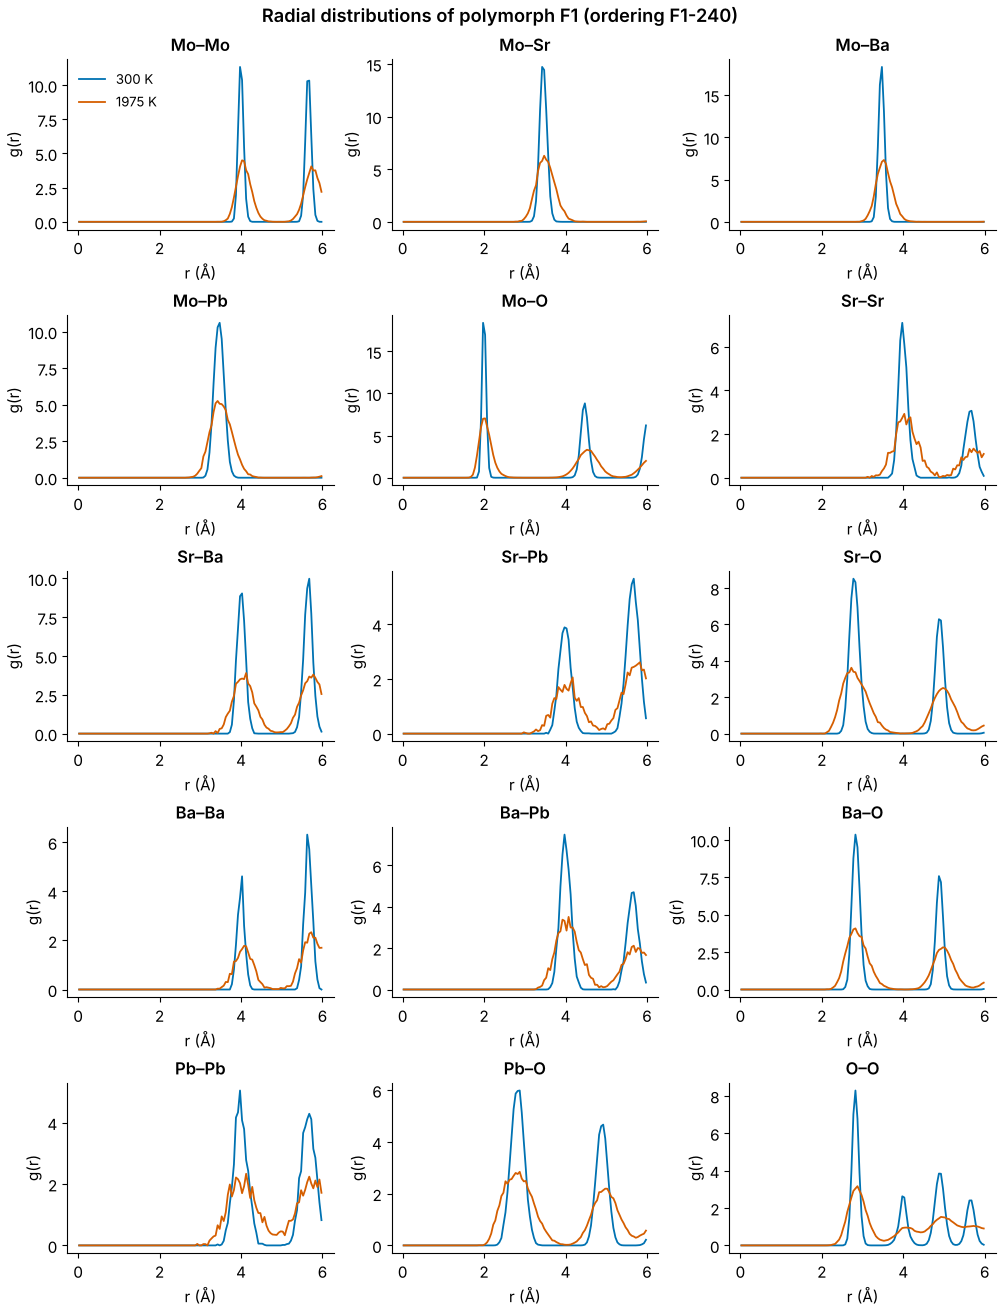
The radial distribution of each pair of elements in polymorph F1 (ordering F1-240), at 300 and 1975 K.

The number of neighbours is the integral of 4πr²ρ g(r) out to the minimum after the first peak, on the finer steps. A peak under 0.8 doesn't count, and a pair is left out unless g(r), smoothed, then falls to under 1 and under 0.6 of the peak within the range gathered.

| T (K) | Pair | Peak (Å) | Height | Minimum (Å) | Of the second round the first | Of the first round the second |
| --- | --- | --- | --- | --- | --- | --- |
| 300 | Mo–Mo | 3.98 | 11.3 | 4.45 | 6.00 | 6.00 |
| 725 | Mo–Mo | 3.98 | 7.6 | 4.65 | 6.00 | 6.00 |
| 1150 | Mo–Mo | 4.03 | 5.9 | 4.75 | 6.00 | 6.00 |
| 1550 | Mo–Mo | 4.03 | 5.2 | 4.90 | 6.00 | 6.00 |
| 1975 | Mo–Mo | 4.03 | 4.5 | 4.95 | 6.00 | 6.00 |
| 300 | Mo–Sr | 3.43 | 14.7 | 4.05 | 2.67 | 8.00 |
| 725 | Mo–Sr | 3.48 | 9.8 | 4.25 | 2.67 | 8.00 |
| 1150 | Mo–Sr | 3.48 | 8.2 | 4.40 | 2.67 | 8.00 |
| 1550 | Mo–Sr | 3.48 | 6.8 | 4.45 | 2.67 | 8.00 |
| 1975 | Mo–Sr | 3.48 | 6.3 | 4.65 | 2.67 | 8.00 |
| 300 | Mo–Ba | 3.48 | 18.3 | 3.95 | 2.67 | 8.00 |
| 725 | Mo–Ba | 3.48 | 12.0 | 4.10 | 2.67 | 8.00 |
| 1150 | Mo–Ba | 3.48 | 9.3 | 4.30 | 2.67 | 8.00 |
| 1550 | Mo–Ba | 3.48 | 8.2 | 4.45 | 2.67 | 8.00 |
| 1975 | Mo–Ba | 3.53 | 7.3 | 4.70 | 2.67 | 8.00 |
| 300 | Mo–Pb | 3.48 | 10.6 | 4.10 | 2.67 | 8.00 |
| 725 | Mo–Pb | 3.43 | 7.7 | 4.30 | 2.67 | 8.00 |
| 1150 | Mo–Pb | 3.48 | 6.9 | 4.45 | 2.67 | 8.00 |
| 1550 | Mo–Pb | 3.48 | 5.9 | 4.65 | 2.67 | 8.00 |
| 1975 | Mo–Pb | 3.43 | 5.3 | 4.70 | 2.67 | 8.00 |
| 300 | Mo–O | 1.98 | 18.4 | 2.40 | 6.00 | 2.00 |
| 725 | Mo–O | 2.02 | 12.1 | 2.60 | 6.00 | 2.00 |
| 1150 | Mo–O | 2.02 | 9.5 | 2.80 | 6.00 | 2.00 |
| 1550 | Mo–O | 1.98 | 8.3 | 2.95 | 6.00 | 2.00 |
| 1975 | Mo–O | 2.02 | 7.0 | 3.15 | 6.00 | 2.00 |
| 300 | Sr–Sr | 3.98 | 7.1 | 4.55 | 2.00 | 2.00 |
| 725 | Sr–Sr | 3.98 | 4.5 | 4.80 | 2.00 | 2.00 |
| 1150 | Sr–Sr | 4.03 | 3.6 | 4.95 | 2.00 | 2.00 |
| 1550 | Sr–Sr | 4.03 | 3.2 | 4.95 | 2.00 | 2.00 |
| 1975 | Sr–Sr | 4.03 | 2.9 | 5.00 | 2.01 | 2.01 |
| 300 | Sr–Ba | 4.03 | 9.0 | 4.55 | 2.50 | 2.50 |
| 725 | Sr–Ba | 4.03 | 6.3 | 4.75 | 2.50 | 2.50 |
| 1150 | Sr–Ba | 4.03 | 5.1 | 4.90 | 2.50 | 2.50 |
| 1550 | Sr–Ba | 4.08 | 4.3 | 4.85 | 2.50 | 2.50 |
| 1975 | Sr–Ba | 4.12 | 3.9 | 4.95 | 2.51 | 2.51 |
| 300 | Sr–Pb | 3.98 | 3.9 | 4.75 | 1.50 | 1.50 |
| 725 | Sr–Pb | 3.98 | 2.7 | 4.85 | 1.50 | 1.50 |
| 1150 | Sr–Pb | 4.03 | 2.5 | 4.85 | 1.50 | 1.50 |
| 1550 | Sr–Pb | 4.17 | 2.0 | 4.85 | 1.50 | 1.50 |
| 1975 | Sr–Pb | 4.17 | 2.1 | 4.90 | 1.50 | 1.50 |
| 300 | Sr–O | 2.78 | 8.5 | 3.55 | 12.00 | 1.33 |
| 725 | Sr–O | 2.78 | 5.6 | 3.90 | 12.00 | 1.33 |
| 1150 | Sr–O | 2.78 | 4.6 | 4.00 | 12.00 | 1.33 |
| 1550 | Sr–O | 2.73 | 3.9 | 4.00 | 12.00 | 1.33 |
| 1975 | Sr–O | 2.73 | 3.6 | 4.05 | 12.00 | 1.33 |
| 300 | Ba–Ba | 4.03 | 4.6 | 4.45 | 1.00 | 1.00 |
| 725 | Ba–Ba | 4.03 | 2.5 | 4.75 | 1.00 | 1.00 |
| 1150 | Ba–Ba | 4.03 | 2.2 | 4.95 | 1.00 | 1.00 |
| 1550 | Ba–Ba | 4.08 | 2.0 | 4.85 | 1.00 | 1.00 |
| 1975 | Ba–Ba | 4.08 | 1.8 | 4.85 | 1.00 | 1.00 |
| 300 | Ba–Pb | 3.98 | 7.5 | 4.60 | 2.50 | 2.50 |
| 725 | Ba–Pb | 4.03 | 5.1 | 4.80 | 2.50 | 2.50 |
| 1150 | Ba–Pb | 3.98 | 4.8 | 4.85 | 2.50 | 2.50 |
| 1550 | Ba–Pb | 4.03 | 3.7 | 4.90 | 2.50 | 2.50 |
| 1975 | Ba–Pb | 4.08 | 3.5 | 4.95 | 2.51 | 2.51 |
| 300 | Ba–O | 2.83 | 10.4 | 3.45 | 12.00 | 1.33 |
| 725 | Ba–O | 2.83 | 6.8 | 3.70 | 12.00 | 1.33 |
| 1150 | Ba–O | 2.83 | 5.4 | 3.90 | 12.00 | 1.33 |
| 1550 | Ba–O | 2.83 | 4.7 | 4.00 | 12.00 | 1.33 |
| 1975 | Ba–O | 2.83 | 4.1 | 4.05 | 12.00 | 1.33 |
| 300 | Pb–Pb | 3.98 | 5.0 | 4.75 | 2.00 | 2.00 |
| 725 | Pb–Pb | 3.93 | 3.6 | 4.85 | 2.00 | 2.00 |
| 1150 | Pb–Pb | 4.08 | 3.3 | 4.90 | 2.00 | 2.00 |
| 1550 | Pb–Pb | 4.08 | 2.4 | 4.95 | 2.02 | 2.02 |
| 1975 | Pb–Pb | 3.88 | 2.2 | 4.85 | 1.95 | 1.95 |
| 300 | Pb–O | 2.88 | 6.0 | 3.60 | 12.00 | 1.33 |
| 725 | Pb–O | 2.83 | 4.2 | 3.90 | 12.00 | 1.33 |
| 1150 | Pb–O | 2.83 | 3.7 | 4.05 | 12.00 | 1.33 |
| 1550 | Pb–O | 2.68 | 3.2 | 4.05 | 12.00 | 1.33 |
| 1975 | Pb–O | 2.88 | 2.8 | 4.05 | 12.01 | 1.33 |
| 300 | O–O | 2.83 | 8.3 | 3.35 | 8.00 | 8.00 |
| 725 | O–O | 2.83 | 5.5 | 3.40 | 8.00 | 8.00 |
| 1150 | O–O | 2.83 | 4.2 | 3.45 | 8.04 | 8.04 |
| 1550 | O–O | 2.83 | 3.6 | 3.50 | 8.09 | 8.09 |
| 1975 | O–O | 2.88 | 3.2 | 3.55 | 8.17 | 8.17 |

#### Vibrational spectra

Each element's spectrum is the power of the Fourier transform of its velocities, in overlapping windows of 4 ps, with the frequencies corrected for the time step. For comparison the 1440 harmonic modes of the same box were found at 0 K by finite displacements, up to 19.8 THz, and none is imaginary beyond 0.3i THz. The difference between the two is from expansion and anharmonic motion.

The spectrum of Mo in 1/THz, smoothed by a Gaussian of σ = 0.30 THz, up to 22.8 THz and without the empty rows:

| THz | Harmonic | 300 K | 725 K | 1150 K | 1550 K | 1975 K |
| --- | --- | --- | --- | --- | --- | --- |
| 0.25 | 0.004 | 0.000 | 0.000 | 0.000 | 0.000 | 0.000 |
| 0.75 | 0.005 | 0.003 | 0.003 | 0.002 | 0.004 | 0.004 |
| 1.25 | 0.012 | 0.012 | 0.012 | 0.011 | 0.015 | 0.016 |
| 1.75 | 0.014 | 0.018 | 0.018 | 0.020 | 0.024 | 0.028 |
| 2.25 | 0.031 | 0.027 | 0.030 | 0.036 | 0.039 | 0.045 |
| 2.75 | 0.047 | 0.042 | 0.051 | 0.053 | 0.057 | 0.064 |
| 3.25 | 0.051 | 0.048 | 0.061 | 0.060 | 0.069 | 0.079 |
| 3.75 | 0.075 | 0.073 | 0.084 | 0.086 | 0.099 | 0.117 |
| 4.25 | 0.108 | 0.115 | 0.118 | 0.119 | 0.137 | 0.156 |
| 4.75 | 0.127 | 0.138 | 0.139 | 0.139 | 0.150 | 0.165 |
| 5.25 | 0.167 | 0.159 | 0.160 | 0.152 | 0.155 | 0.164 |
| 5.75 | 0.132 | 0.137 | 0.140 | 0.155 | 0.154 | 0.155 |
| 6.25 | 0.139 | 0.141 | 0.138 | 0.154 | 0.148 | 0.144 |
| 6.75 | 0.125 | 0.137 | 0.135 | 0.146 | 0.135 | 0.126 |
| 7.25 | 0.139 | 0.139 | 0.120 | 0.120 | 0.116 | 0.119 |
| 7.75 | 0.100 | 0.103 | 0.102 | 0.112 | 0.116 | 0.118 |
| 8.25 | 0.114 | 0.115 | 0.117 | 0.122 | 0.118 | 0.104 |
| 8.75 | 0.092 | 0.099 | 0.103 | 0.097 | 0.090 | 0.076 |
| 9.25 | 0.055 | 0.060 | 0.067 | 0.062 | 0.064 | 0.056 |
| 9.75 | 0.040 | 0.042 | 0.047 | 0.051 | 0.052 | 0.046 |
| 10.25 | 0.033 | 0.039 | 0.048 | 0.049 | 0.045 | 0.038 |
| 10.75 | 0.041 | 0.046 | 0.051 | 0.046 | 0.038 | 0.031 |
| 11.25 | 0.050 | 0.053 | 0.047 | 0.036 | 0.031 | 0.024 |
| 11.75 | 0.057 | 0.049 | 0.036 | 0.029 | 0.026 | 0.021 |
| 12.25 | 0.041 | 0.033 | 0.030 | 0.027 | 0.022 | 0.018 |
| 12.75 | 0.029 | 0.031 | 0.029 | 0.024 | 0.017 | 0.013 |
| 13.25 | 0.038 | 0.033 | 0.023 | 0.015 | 0.011 | 0.009 |
| 13.75 | 0.029 | 0.020 | 0.013 | 0.008 | 0.007 | 0.007 |
| 14.25 | 0.009 | 0.007 | 0.005 | 0.005 | 0.006 | 0.006 |
| 14.75 | 0.001 | 0.002 | 0.003 | 0.005 | 0.006 | 0.005 |
| 15.25 | 0.000 | 0.001 | 0.003 | 0.006 | 0.006 | 0.005 |
| 15.75 | 0.000 | 0.001 | 0.005 | 0.008 | 0.006 | 0.004 |
| 16.25 | 0.000 | 0.003 | 0.009 | 0.008 | 0.005 | 0.004 |
| 16.75 | 0.001 | 0.008 | 0.012 | 0.007 | 0.004 | 0.003 |
| 17.25 | 0.007 | 0.013 | 0.012 | 0.005 | 0.003 | 0.003 |
| 17.75 | 0.017 | 0.015 | 0.009 | 0.003 | 0.003 | 0.003 |
| 18.25 | 0.018 | 0.017 | 0.005 | 0.002 | 0.002 | 0.002 |
| 18.75 | 0.019 | 0.012 | 0.003 | 0.002 | 0.002 | 0.002 |
| 19.25 | 0.020 | 0.004 | 0.002 | 0.002 | 0.002 | 0.002 |
| 19.75 | 0.008 | 0.002 | 0.001 | 0.002 | 0.002 | 0.002 |
| 20.25 | 0.001 | 0.001 | 0.001 | 0.001 | 0.001 | 0.002 |
| 20.75 | 0.000 | 0.001 | 0.001 | 0.001 | 0.001 | 0.002 |
| 21.25 | 0.000 | 0.000 | 0.001 | 0.001 | 0.001 | 0.001 |
| 21.75 | 0.000 | 0.000 | 0.001 | 0.001 | 0.001 | 0.001 |
| 22.25 | 0.000 | 0.000 | 0.001 | 0.001 | 0.001 | 0.001 |
| 22.75 | 0.000 | 0.000 | 0.001 | 0.001 | 0.001 | 0.001 |

The spectrum of Sr in 1/THz, smoothed by a Gaussian of σ = 0.30 THz, up to 22.8 THz and without the empty rows:

| THz | Harmonic | 300 K | 725 K | 1150 K | 1550 K | 1975 K |
| --- | --- | --- | --- | --- | --- | --- |
| 0.25 | 0.003 | 0.000 | 0.000 | 0.000 | 0.001 | 0.001 |
| 0.75 | 0.005 | 0.004 | 0.003 | 0.003 | 0.005 | 0.005 |
| 1.25 | 0.016 | 0.017 | 0.015 | 0.014 | 0.019 | 0.020 |
| 1.75 | 0.027 | 0.035 | 0.035 | 0.037 | 0.043 | 0.051 |
| 2.25 | 0.151 | 0.138 | 0.126 | 0.128 | 0.127 | 0.149 |
| 2.75 | 0.602 | 0.496 | 0.425 | 0.372 | 0.370 | 0.385 |
| 3.25 | 0.775 | 0.726 | 0.696 | 0.619 | 0.608 | 0.556 |
| 3.75 | 0.249 | 0.339 | 0.388 | 0.425 | 0.396 | 0.358 |
| 4.25 | 0.045 | 0.082 | 0.111 | 0.143 | 0.149 | 0.154 |
| 4.75 | 0.026 | 0.037 | 0.050 | 0.062 | 0.070 | 0.081 |
| 5.25 | 0.024 | 0.029 | 0.039 | 0.047 | 0.051 | 0.058 |
| 5.75 | 0.013 | 0.019 | 0.024 | 0.035 | 0.037 | 0.044 |
| 6.25 | 0.012 | 0.016 | 0.019 | 0.027 | 0.028 | 0.033 |
| 6.75 | 0.011 | 0.015 | 0.016 | 0.022 | 0.022 | 0.023 |
| 7.25 | 0.011 | 0.013 | 0.013 | 0.015 | 0.017 | 0.017 |
| 7.75 | 0.005 | 0.007 | 0.008 | 0.011 | 0.012 | 0.014 |
| 8.25 | 0.005 | 0.006 | 0.007 | 0.009 | 0.009 | 0.010 |
| 8.75 | 0.003 | 0.005 | 0.006 | 0.007 | 0.007 | 0.008 |
| 9.25 | 0.001 | 0.002 | 0.004 | 0.005 | 0.005 | 0.006 |
| 9.75 | 0.001 | 0.001 | 0.002 | 0.003 | 0.004 | 0.004 |
| 10.25 | 0.000 | 0.001 | 0.002 | 0.003 | 0.003 | 0.003 |
| 10.75 | 0.001 | 0.001 | 0.002 | 0.003 | 0.003 | 0.003 |
| 11.25 | 0.001 | 0.002 | 0.002 | 0.002 | 0.002 | 0.002 |
| 11.75 | 0.002 | 0.002 | 0.002 | 0.002 | 0.002 | 0.002 |
| 12.25 | 0.002 | 0.002 | 0.001 | 0.002 | 0.002 | 0.002 |
| 12.75 | 0.002 | 0.001 | 0.001 | 0.001 | 0.001 | 0.001 |
| 13.25 | 0.001 | 0.001 | 0.001 | 0.001 | 0.001 | 0.001 |
| 13.75 | 0.001 | 0.001 | 0.001 | 0.001 | 0.001 | 0.001 |
| 14.25 | 0.000 | 0.000 | 0.000 | 0.000 | 0.001 | 0.001 |
| 14.75 | 0.000 | 0.000 | 0.000 | 0.000 | 0.001 | 0.001 |
| 15.25 | 0.000 | 0.000 | 0.000 | 0.000 | 0.001 | 0.001 |
| 15.75 | 0.000 | 0.000 | 0.000 | 0.000 | 0.000 | 0.001 |
| 16.25 | 0.000 | 0.000 | 0.000 | 0.000 | 0.000 | 0.001 |

The spectrum of Ba in 1/THz, smoothed by a Gaussian of σ = 0.30 THz, up to 22.8 THz and without the empty rows:

| THz | Harmonic | 300 K | 725 K | 1150 K | 1550 K | 1975 K |
| --- | --- | --- | --- | --- | --- | --- |
| 0.25 | 0.005 | 0.000 | 0.000 | 0.000 | 0.001 | 0.001 |
| 0.75 | 0.005 | 0.005 | 0.004 | 0.003 | 0.007 | 0.007 |
| 1.25 | 0.017 | 0.020 | 0.018 | 0.017 | 0.026 | 0.028 |
| 1.75 | 0.031 | 0.041 | 0.040 | 0.049 | 0.063 | 0.077 |
| 2.25 | 0.138 | 0.135 | 0.142 | 0.178 | 0.198 | 0.225 |
| 2.75 | 0.389 | 0.382 | 0.430 | 0.428 | 0.463 | 0.468 |
| 3.25 | 0.625 | 0.592 | 0.616 | 0.562 | 0.552 | 0.514 |
| 3.75 | 0.405 | 0.385 | 0.358 | 0.342 | 0.286 | 0.265 |
| 4.25 | 0.130 | 0.156 | 0.128 | 0.130 | 0.119 | 0.122 |
| 4.75 | 0.060 | 0.076 | 0.068 | 0.071 | 0.072 | 0.077 |
| 5.25 | 0.065 | 0.064 | 0.060 | 0.062 | 0.062 | 0.062 |
| 5.75 | 0.044 | 0.047 | 0.043 | 0.048 | 0.044 | 0.045 |
| 6.25 | 0.026 | 0.030 | 0.028 | 0.033 | 0.031 | 0.031 |
| 6.75 | 0.019 | 0.022 | 0.020 | 0.023 | 0.022 | 0.020 |
| 7.25 | 0.015 | 0.017 | 0.013 | 0.015 | 0.014 | 0.013 |
| 7.75 | 0.006 | 0.008 | 0.008 | 0.009 | 0.010 | 0.011 |
| 8.25 | 0.005 | 0.006 | 0.007 | 0.008 | 0.007 | 0.008 |
| 8.75 | 0.004 | 0.005 | 0.005 | 0.005 | 0.005 | 0.006 |
| 9.25 | 0.001 | 0.002 | 0.002 | 0.003 | 0.003 | 0.004 |
| 9.75 | 0.000 | 0.001 | 0.001 | 0.002 | 0.002 | 0.003 |
| 10.25 | 0.000 | 0.001 | 0.001 | 0.002 | 0.002 | 0.002 |
| 10.75 | 0.000 | 0.001 | 0.001 | 0.001 | 0.001 | 0.002 |
| 11.25 | 0.000 | 0.001 | 0.001 | 0.001 | 0.001 | 0.002 |
| 11.75 | 0.000 | 0.001 | 0.001 | 0.001 | 0.001 | 0.001 |
| 12.25 | 0.000 | 0.001 | 0.001 | 0.001 | 0.001 | 0.001 |
| 12.75 | 0.000 | 0.001 | 0.001 | 0.001 | 0.001 | 0.001 |
| 13.25 | 0.001 | 0.001 | 0.001 | 0.001 | 0.001 | 0.001 |
| 13.75 | 0.000 | 0.000 | 0.000 | 0.000 | 0.001 | 0.001 |
| 14.25 | 0.000 | 0.000 | 0.000 | 0.000 | 0.000 | 0.001 |
| 14.75 | 0.000 | 0.000 | 0.000 | 0.000 | 0.000 | 0.001 |

The spectrum of Pb in 1/THz, smoothed by a Gaussian of σ = 0.30 THz, up to 22.8 THz and without the empty rows:

| THz | Harmonic | 300 K | 725 K | 1150 K | 1550 K | 1975 K |
| --- | --- | --- | --- | --- | --- | --- |
| 0.25 | 0.073 | 0.017 | 0.006 | 0.005 | 0.005 | 0.005 |
| 0.75 | 0.541 | 0.272 | 0.137 | 0.093 | 0.080 | 0.081 |
| 1.25 | 0.912 | 0.877 | 0.727 | 0.607 | 0.535 | 0.525 |
| 1.75 | 0.353 | 0.608 | 0.787 | 0.830 | 0.848 | 0.821 |
| 2.25 | 0.035 | 0.113 | 0.201 | 0.268 | 0.317 | 0.320 |
| 2.75 | 0.012 | 0.022 | 0.039 | 0.058 | 0.071 | 0.084 |
| 3.25 | 0.012 | 0.017 | 0.022 | 0.029 | 0.032 | 0.040 |
| 3.75 | 0.006 | 0.010 | 0.011 | 0.017 | 0.018 | 0.022 |
| 4.25 | 0.002 | 0.005 | 0.006 | 0.010 | 0.011 | 0.014 |
| 4.75 | 0.002 | 0.004 | 0.006 | 0.009 | 0.010 | 0.013 |
| 5.25 | 0.003 | 0.005 | 0.007 | 0.010 | 0.011 | 0.013 |
| 5.75 | 0.003 | 0.006 | 0.007 | 0.011 | 0.011 | 0.012 |
| 6.25 | 0.006 | 0.008 | 0.008 | 0.011 | 0.010 | 0.010 |
| 6.75 | 0.005 | 0.007 | 0.007 | 0.009 | 0.008 | 0.008 |
| 7.25 | 0.004 | 0.006 | 0.005 | 0.007 | 0.006 | 0.006 |
| 7.75 | 0.003 | 0.004 | 0.004 | 0.005 | 0.005 | 0.005 |
| 8.25 | 0.003 | 0.004 | 0.004 | 0.004 | 0.004 | 0.004 |
| 8.75 | 0.003 | 0.003 | 0.003 | 0.003 | 0.003 | 0.003 |
| 9.25 | 0.001 | 0.002 | 0.002 | 0.003 | 0.002 | 0.002 |
| 9.75 | 0.001 | 0.002 | 0.002 | 0.002 | 0.002 | 0.002 |
| 10.25 | 0.002 | 0.002 | 0.002 | 0.002 | 0.002 | 0.002 |
| 10.75 | 0.003 | 0.003 | 0.002 | 0.002 | 0.001 | 0.001 |
| 11.25 | 0.003 | 0.002 | 0.001 | 0.001 | 0.001 | 0.001 |
| 11.75 | 0.001 | 0.001 | 0.001 | 0.001 | 0.001 | 0.001 |
| 12.25 | 0.001 | 0.001 | 0.001 | 0.001 | 0.001 | 0.001 |
| 12.75 | 0.000 | 0.001 | 0.001 | 0.001 | 0.001 | 0.001 |
| 13.25 | 0.001 | 0.001 | 0.000 | 0.001 | 0.001 | 0.001 |

The spectrum of O in 1/THz, smoothed by a Gaussian of σ = 0.30 THz, up to 22.8 THz and without the empty rows:

| THz | Harmonic | 300 K | 725 K | 1150 K | 1550 K | 1975 K |
| --- | --- | --- | --- | --- | --- | --- |
| 0.25 | 0.001 | 0.000 | 0.000 | 0.000 | 0.000 | 0.000 |
| 0.75 | 0.001 | 0.000 | 0.000 | 0.000 | 0.001 | 0.001 |
| 1.25 | 0.001 | 0.001 | 0.001 | 0.001 | 0.002 | 0.002 |
| 1.75 | 0.002 | 0.003 | 0.002 | 0.003 | 0.003 | 0.004 |
| 2.25 | 0.010 | 0.006 | 0.006 | 0.007 | 0.007 | 0.008 |
| 2.75 | 0.021 | 0.014 | 0.012 | 0.011 | 0.011 | 0.012 |
| 3.25 | 0.016 | 0.018 | 0.019 | 0.017 | 0.017 | 0.017 |
| 3.75 | 0.019 | 0.020 | 0.024 | 0.026 | 0.028 | 0.029 |
| 4.25 | 0.032 | 0.032 | 0.032 | 0.035 | 0.038 | 0.042 |
| 4.75 | 0.046 | 0.047 | 0.049 | 0.051 | 0.052 | 0.056 |
| 5.25 | 0.068 | 0.063 | 0.064 | 0.062 | 0.061 | 0.062 |
| 5.75 | 0.058 | 0.056 | 0.057 | 0.059 | 0.057 | 0.057 |
| 6.25 | 0.043 | 0.045 | 0.046 | 0.048 | 0.049 | 0.055 |
| 6.75 | 0.031 | 0.036 | 0.040 | 0.043 | 0.047 | 0.058 |
| 7.25 | 0.028 | 0.034 | 0.039 | 0.046 | 0.054 | 0.070 |
| 7.75 | 0.032 | 0.039 | 0.049 | 0.059 | 0.070 | 0.089 |
| 8.25 | 0.055 | 0.063 | 0.071 | 0.081 | 0.091 | 0.104 |
| 8.75 | 0.074 | 0.079 | 0.087 | 0.097 | 0.105 | 0.109 |
| 9.25 | 0.075 | 0.081 | 0.092 | 0.101 | 0.109 | 0.105 |
| 9.75 | 0.074 | 0.084 | 0.096 | 0.105 | 0.106 | 0.100 |
| 10.25 | 0.081 | 0.100 | 0.107 | 0.105 | 0.101 | 0.094 |
| 10.75 | 0.114 | 0.109 | 0.105 | 0.102 | 0.094 | 0.086 |
| 11.25 | 0.107 | 0.106 | 0.099 | 0.088 | 0.082 | 0.076 |
| 11.75 | 0.110 | 0.101 | 0.083 | 0.072 | 0.071 | 0.069 |
| 12.25 | 0.089 | 0.074 | 0.067 | 0.064 | 0.063 | 0.064 |
| 12.75 | 0.061 | 0.060 | 0.059 | 0.056 | 0.052 | 0.056 |
| 13.25 | 0.060 | 0.055 | 0.043 | 0.038 | 0.042 | 0.053 |
| 13.75 | 0.042 | 0.032 | 0.025 | 0.027 | 0.041 | 0.056 |
| 14.25 | 0.011 | 0.011 | 0.015 | 0.028 | 0.051 | 0.059 |
| 14.75 | 0.001 | 0.005 | 0.015 | 0.038 | 0.065 | 0.060 |
| 15.25 | 0.000 | 0.005 | 0.021 | 0.056 | 0.074 | 0.056 |
| 15.75 | 0.000 | 0.006 | 0.040 | 0.079 | 0.072 | 0.047 |
| 16.25 | 0.000 | 0.015 | 0.070 | 0.093 | 0.058 | 0.039 |
| 16.75 | 0.003 | 0.045 | 0.101 | 0.082 | 0.043 | 0.032 |
| 17.25 | 0.029 | 0.085 | 0.119 | 0.056 | 0.032 | 0.026 |
| 17.75 | 0.081 | 0.119 | 0.093 | 0.035 | 0.024 | 0.021 |
| 18.25 | 0.103 | 0.157 | 0.048 | 0.023 | 0.019 | 0.017 |
| 18.75 | 0.169 | 0.110 | 0.024 | 0.017 | 0.016 | 0.015 |
| 19.25 | 0.180 | 0.039 | 0.015 | 0.014 | 0.013 | 0.013 |
| 19.75 | 0.065 | 0.013 | 0.011 | 0.011 | 0.011 | 0.011 |
| 20.25 | 0.006 | 0.006 | 0.008 | 0.009 | 0.009 | 0.010 |
| 20.75 | 0.000 | 0.004 | 0.007 | 0.008 | 0.008 | 0.008 |
| 21.25 | 0.000 | 0.003 | 0.005 | 0.007 | 0.007 | 0.007 |
| 21.75 | 0.000 | 0.002 | 0.005 | 0.006 | 0.006 | 0.006 |
| 22.25 | 0.000 | 0.002 | 0.005 | 0.006 | 0.005 | 0.005 |
| 22.75 | 0.000 | 0.002 | 0.004 | 0.005 | 0.005 | 0.005 |

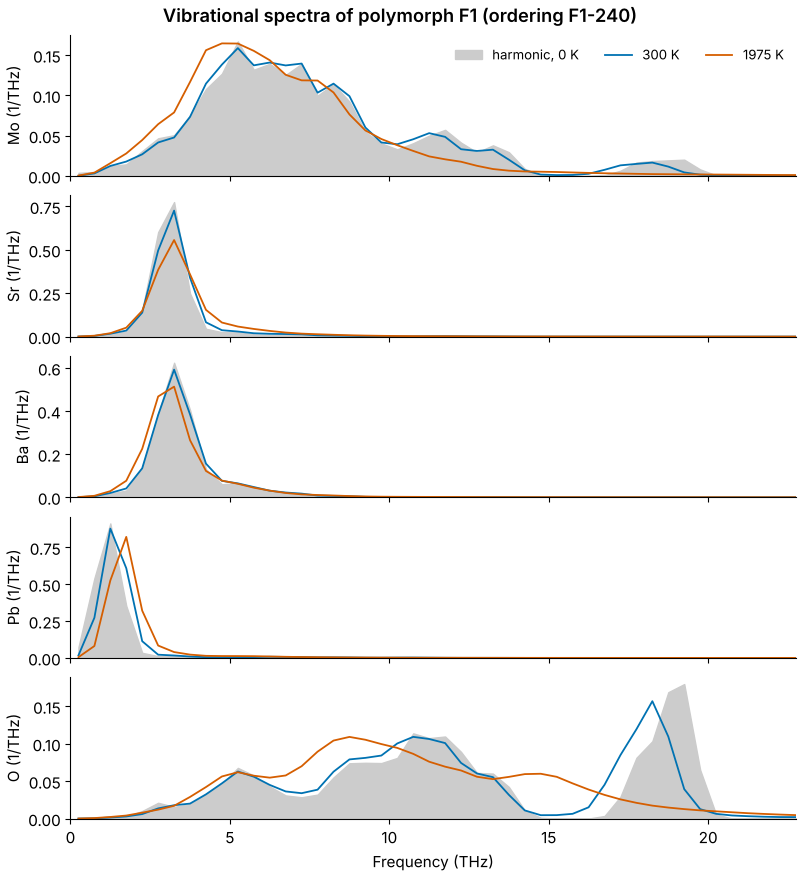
Each element's vibrational spectrum in polymorph F1 (ordering F1-240), from its velocities at 300 and 1975 K, over the harmonic spectrum of the same box at 0 K (grey). Each curve has an area of 1.

Each element's mean frequency is the first moment of its spectrum before smoothing, from 0.2 THz to a quarter above the highest harmonic mode. Broad tails count in it, so it can rise while the peaks fall. The table has it in THz, with the error from the scatter between parts of the run, and its change from the harmonic one.

| Element | Harmonic | 300 K | 725 K | 1150 K | 1550 K | 1975 K |
| --- | --- | --- | --- | --- | --- | --- |
| Mo | 7.58 | 7.47 ± 0.05 (−1.4%) | 7.25 ± 0.04 (−4.4%) | 7.04 ± 0.02 (−7.1%) | 6.79 ± 0.03 (−10.4%) | 6.52 ± 0.01 (−13.9%) |
| Sr | 3.26 | 3.40 ± 0.01 (+4.3%) | 3.51 ± 0.01 (+7.7%) | 3.64 ± 0.01 (+11.7%) | 3.66 ± 0.02 (+12.3%) | 3.70 ± 0.01 (+13.4%) |
| Ba | 3.51 | 3.59 ± 0.01 (+2.1%) | 3.54 ± 0.01 (+0.7%) | 3.56 ± 0.01 (+1.4%) | 3.50 ± 0.01 (−0.3%) | 3.49 ± 0.02 (−0.7%) |
| Pb | 1.36 | 1.62 ± 0.02 (+18.9%) | 1.78 ± 0.01 (+30.4%) | 1.92 ± 0.01 (+41.0%) | 1.97 ± 0.01 (+44.3%) | 2.00 ± 0.01 (+47.0%) |
| O | 12.29 | 12.01 ± 0.04 (−2.3%) | 11.61 ± 0.07 (−5.5%) | 11.27 ± 0.04 (−8.3%) | 10.95 ± 0.02 (−10.9%) | 10.62 ± 0.02 (−13.6%) |

### Ordering F1-34

#### The box

Relaxed again in the learned potential, the cell has 60 atoms, with a = 7.969, b = 7.974 and c = 11.955 Å, α = 90.0°, β = 90.0° and γ = 90.0°. Its volume is 12.661 Å³ per atom, 0.8% less than in r²SCAN+rVV10. This is the smallest cell with its shortest edges, and all directions below refer to it.

| Atom | Element | x | y | z |
| --- | --- | --- | --- | --- |
| 1 | Mo | 0.2515 | 0.7511 | 0.5016 |
| 2 | Mo | 0.2501 | 0.7489 | 0.1669 |
| 3 | Mo | 0.7485 | 0.7511 | 0.5016 |
| 4 | Mo | 0.7499 | 0.7489 | 0.1669 |
| 5 | Sr | 0.0000 | 0.0000 | 0.6657 |
| 6 | Ba | 0.0000 | 0.0000 | 0.3343 |
| 7 | Pb | 0.0000 | 0.5000 | 0.6739 |
| 8 | Ba | 0.0000 | 0.5000 | 0.3359 |
| 9 | O | 0.2550 | 0.7525 | 0.3344 |
| 10 | O | 0.2489 | 0.7490 | 0.9987 |
| 11 | O | 0.7511 | 0.7490 | 0.9987 |
| 12 | O | 0.7450 | 0.7525 | 0.3344 |
| 13 | O | 0.7459 | 0.0000 | 0.1664 |
| 14 | O | 0.7428 | 0.5000 | 0.5017 |
| 15 | O | 0.7493 | 0.0000 | 0.8288 |
| 16 | O | 0.7490 | 0.5000 | 0.1679 |
| 17 | O | 0.5000 | 0.7541 | 0.5025 |
| 18 | O | 0.5000 | 0.7543 | 0.1663 |
| 19 | O | 0.0000 | 0.7490 | 0.1674 |
| 20 | O | 0.0000 | 0.7503 | 0.8286 |
| 21 | Mo | 0.2519 | 0.7516 | 0.8311 |
| 22 | Mo | 0.7481 | 0.7516 | 0.8311 |
| 23 | Ba | 0.0000 | 0.0000 | 0.9988 |
| 24 | Pb | 0.0000 | 0.5000 | 0.9958 |
| 25 | O | 0.2528 | 0.7520 | 0.6663 |
| 26 | O | 0.7472 | 0.7520 | 0.6663 |
| 27 | O | 0.7488 | 0.0000 | 0.5031 |
| 28 | O | 0.7505 | 0.5000 | 0.8289 |
| 29 | O | 0.5000 | 0.7501 | 0.8292 |
| 30 | O | 0.0000 | 0.7512 | 0.5030 |
| 31 | Mo | 0.7485 | 0.2489 | 0.5016 |
| 32 | Mo | 0.7499 | 0.2511 | 0.1669 |
| 33 | Mo | 0.2515 | 0.2489 | 0.5016 |
| 34 | Mo | 0.2501 | 0.2511 | 0.1669 |
| 35 | Sr | 0.5000 | 0.5000 | 0.6646 |
| 36 | Pb | 0.5000 | 0.5000 | 0.3374 |
| 37 | Sr | 0.5000 | 0.0000 | 0.6680 |
| 38 | Sr | 0.5000 | 0.0000 | 0.3331 |
| 39 | O | 0.7450 | 0.2475 | 0.3344 |
| 40 | O | 0.7511 | 0.2510 | 0.9987 |
| 41 | O | 0.2489 | 0.2510 | 0.9987 |
| 42 | O | 0.2550 | 0.2475 | 0.3344 |
| 43 | O | 0.2510 | 0.5000 | 0.1679 |
| 44 | O | 0.2512 | 0.0000 | 0.5031 |
| 45 | O | 0.2495 | 0.5000 | 0.8289 |
| 46 | O | 0.2541 | 0.0000 | 0.1664 |
| 47 | O | 0.0000 | 0.2488 | 0.5030 |
| 48 | O | 0.0000 | 0.2510 | 0.1674 |
| 49 | O | 0.5000 | 0.2457 | 0.1663 |
| 50 | O | 0.5000 | 0.2499 | 0.8292 |
| 51 | Mo | 0.7481 | 0.2484 | 0.8311 |
| 52 | Mo | 0.2519 | 0.2484 | 0.8311 |
| 53 | Ba | 0.5000 | 0.5000 | 0.9996 |
| 54 | Pb | 0.5000 | 0.0000 | 0.0100 |
| 55 | O | 0.7472 | 0.2480 | 0.6663 |
| 56 | O | 0.2528 | 0.2480 | 0.6663 |
| 57 | O | 0.2572 | 0.5000 | 0.5017 |
| 58 | O | 0.2507 | 0.0000 | 0.8288 |
| 59 | O | 0.0000 | 0.2497 | 0.8286 |
| 60 | O | 0.5000 | 0.2459 | 0.5025 |

It was repeated 2×2×2 times, which gives 480 atoms and a box 15.9 Å wide at its narrowest. The time step was 2 fs, set by the lightest atom.

#### Heating until it flows

Three independent runs began at 100 K and were heated at 20 K/ps at zero pressure, with the cell free to change size and shape. The first run's table has every element. Each row is a mean over 2 ps. An element's order is the projection of its 20 strongest Bragg amplitudes on those of the crystal at rest, Re Σ F(hkl) F₀(hkl)* / Σ |F₀(hkl)|². Vibration lowers it gently, and melting takes it to 0. Its move is the mean squared shift, in Å², of its atoms' mean positions since two rows before. The order counts as lost from where its mean over the atoms stays under 0.25, which sliding layers or turning groups can bring about too. The box flows from where every element's move stays over 1.5 Å².

| T (K) | Enthalpy (meV/atom) | V (Å³/atom) | Mo order | Sr order | Ba order | Pb order | O order | Mean order | Mo move | Sr move | Ba move | Pb move | O move |
| --- | --- | --- | --- | --- | --- | --- | --- | --- | --- | --- | --- | --- | --- |
| 120 | 0.0 | 12.706 | 1.00 | 0.99 | 0.99 | 0.99 | 0.99 | 0.99 | 0.00 | 0.00 | 0.00 | 0.00 | 0.00 |
| 160 | 9.3 | 12.719 | 0.99 | 0.99 | 0.99 | 0.98 | 0.98 | 0.98 | 0.00 | 0.00 | 0.00 | 0.00 | 0.00 |
| 200 | 20.9 | 12.737 | 0.99 | 0.99 | 0.99 | 0.98 | 0.98 | 0.98 | 0.00 | 0.00 | 0.00 | 0.00 | 0.00 |
| 240 | 31.8 | 12.747 | 0.99 | 0.99 | 0.99 | 0.97 | 0.97 | 0.98 | 0.00 | 0.00 | 0.00 | 0.00 | 0.00 |
| 280 | 41.1 | 12.769 | 0.99 | 0.98 | 0.99 | 0.97 | 0.97 | 0.97 | 0.00 | 0.00 | 0.00 | 0.00 | 0.00 |
| 320 | 52.2 | 12.785 | 0.99 | 0.98 | 0.98 | 0.96 | 0.96 | 0.97 | 0.00 | 0.00 | 0.00 | 0.00 | 0.00 |
| 360 | 61.0 | 12.792 | 0.99 | 0.98 | 0.98 | 0.96 | 0.96 | 0.97 | 0.00 | 0.00 | 0.00 | 0.00 | 0.00 |
| 400 | 73.8 | 12.821 | 0.99 | 0.97 | 0.98 | 0.96 | 0.95 | 0.96 | 0.00 | 0.00 | 0.00 | 0.00 | 0.00 |
| 440 | 84.2 | 12.827 | 0.99 | 0.98 | 0.98 | 0.95 | 0.95 | 0.96 | 0.00 | 0.00 | 0.00 | 0.00 | 0.00 |
| 480 | 94.5 | 12.837 | 0.99 | 0.97 | 0.98 | 0.95 | 0.94 | 0.96 | 0.00 | 0.00 | 0.00 | 0.00 | 0.00 |
| 520 | 102.0 | 12.874 | 0.98 | 0.97 | 0.98 | 0.95 | 0.94 | 0.95 | 0.00 | 0.00 | 0.00 | 0.00 | 0.00 |
| 560 | 117.0 | 12.889 | 0.98 | 0.97 | 0.98 | 0.95 | 0.93 | 0.95 | 0.00 | 0.00 | 0.00 | 0.00 | 0.00 |
| 600 | 126.4 | 12.867 | 0.98 | 0.97 | 0.97 | 0.94 | 0.92 | 0.94 | 0.00 | 0.00 | 0.00 | 0.00 | 0.00 |
| 640 | 138.4 | 12.910 | 0.98 | 0.97 | 0.97 | 0.94 | 0.92 | 0.94 | 0.00 | 0.00 | 0.00 | 0.00 | 0.00 |
| 680 | 145.7 | 12.933 | 0.98 | 0.96 | 0.97 | 0.94 | 0.92 | 0.94 | 0.00 | 0.00 | 0.00 | 0.00 | 0.00 |
| 720 | 153.4 | 12.947 | 0.98 | 0.96 | 0.97 | 0.94 | 0.91 | 0.93 | 0.00 | 0.00 | 0.00 | 0.00 | 0.00 |
| 760 | 167.9 | 12.964 | 0.98 | 0.96 | 0.96 | 0.93 | 0.90 | 0.93 | 0.00 | 0.00 | 0.00 | 0.00 | 0.00 |
| 800 | 177.4 | 12.973 | 0.97 | 0.95 | 0.96 | 0.92 | 0.90 | 0.92 | 0.00 | 0.00 | 0.00 | 0.00 | 0.00 |
| 840 | 191.4 | 13.010 | 0.97 | 0.95 | 0.96 | 0.92 | 0.89 | 0.92 | 0.00 | 0.00 | 0.00 | 0.00 | 0.00 |
| 880 | 203.9 | 13.014 | 0.97 | 0.95 | 0.96 | 0.92 | 0.89 | 0.92 | 0.00 | 0.00 | 0.00 | 0.00 | 0.00 |
| 920 | 215.5 | 13.057 | 0.97 | 0.95 | 0.96 | 0.92 | 0.89 | 0.91 | 0.00 | 0.00 | 0.00 | 0.00 | 0.00 |
| 960 | 217.5 | 13.041 | 0.97 | 0.94 | 0.95 | 0.91 | 0.89 | 0.91 | 0.00 | 0.00 | 0.00 | 0.00 | 0.00 |
| 1000 | 224.5 | 13.050 | 0.97 | 0.95 | 0.95 | 0.91 | 0.88 | 0.91 | 0.00 | 0.00 | 0.00 | 0.00 | 0.00 |
| 1040 | 248.0 | 13.115 | 0.97 | 0.94 | 0.94 | 0.91 | 0.87 | 0.90 | 0.00 | 0.00 | 0.00 | 0.00 | 0.00 |
| 1080 | 256.3 | 13.086 | 0.97 | 0.94 | 0.94 | 0.92 | 0.87 | 0.90 | 0.00 | 0.00 | 0.00 | 0.00 | 0.00 |
| 1120 | 263.9 | 13.069 | 0.97 | 0.94 | 0.95 | 0.91 | 0.86 | 0.90 | 0.00 | 0.00 | 0.00 | 0.00 | 0.00 |
| 1160 | 277.6 | 13.102 | 0.97 | 0.94 | 0.95 | 0.92 | 0.86 | 0.90 | 0.00 | 0.00 | 0.00 | 0.00 | 0.00 |
| 1200 | 288.9 | 13.171 | 0.96 | 0.93 | 0.94 | 0.91 | 0.86 | 0.89 | 0.00 | 0.00 | 0.00 | 0.00 | 0.00 |
| 1240 | 297.2 | 13.166 | 0.96 | 0.92 | 0.94 | 0.91 | 0.85 | 0.89 | 0.00 | 0.00 | 0.00 | 0.00 | 0.00 |
| 1280 | 313.3 | 13.205 | 0.96 | 0.92 | 0.94 | 0.91 | 0.84 | 0.88 | 0.00 | 0.00 | 0.00 | 0.00 | 0.00 |
| 1320 | 320.4 | 13.192 | 0.96 | 0.92 | 0.94 | 0.91 | 0.84 | 0.88 | 0.00 | 0.00 | 0.00 | 0.00 | 0.00 |
| 1360 | 332.4 | 13.241 | 0.96 | 0.93 | 0.93 | 0.90 | 0.84 | 0.88 | 0.00 | 0.00 | 0.00 | 0.00 | 0.00 |
| 1400 | 347.3 | 13.242 | 0.96 | 0.92 | 0.93 | 0.90 | 0.83 | 0.88 | 0.00 | 0.00 | 0.00 | 0.00 | 0.00 |
| 1440 | 355.1 | 13.256 | 0.95 | 0.92 | 0.93 | 0.91 | 0.83 | 0.87 | 0.00 | 0.00 | 0.00 | 0.00 | 0.00 |
| 1480 | 355.3 | 13.250 | 0.95 | 0.92 | 0.94 | 0.89 | 0.83 | 0.87 | 0.00 | 0.00 | 0.00 | 0.00 | 0.00 |
| 1520 | 372.6 | 13.303 | 0.95 | 0.92 | 0.93 | 0.89 | 0.81 | 0.86 | 0.00 | 0.00 | 0.00 | 0.00 | 0.00 |
| 1560 | 391.4 | 13.333 | 0.95 | 0.92 | 0.93 | 0.89 | 0.81 | 0.86 | 0.00 | 0.00 | 0.00 | 0.00 | 0.00 |
| 1600 | 398.1 | 13.354 | 0.94 | 0.91 | 0.92 | 0.88 | 0.80 | 0.85 | 0.00 | 0.00 | 0.00 | 0.00 | 0.00 |
| 1640 | 405.1 | 13.374 | 0.94 | 0.91 | 0.92 | 0.88 | 0.80 | 0.85 | 0.00 | 0.00 | 0.00 | 0.00 | 0.00 |
| 1680 | 428.3 | 13.446 | 0.95 | 0.91 | 0.92 | 0.87 | 0.79 | 0.85 | 0.00 | 0.00 | 0.00 | 0.00 | 0.00 |
| 1720 | 435.1 | 13.402 | 0.94 | 0.90 | 0.92 | 0.88 | 0.79 | 0.84 | 0.00 | 0.00 | 0.00 | 0.00 | 0.00 |
| 1760 | 427.6 | 13.400 | 0.95 | 0.90 | 0.92 | 0.89 | 0.80 | 0.85 | 0.00 | 0.00 | 0.00 | 0.01 | 0.00 |
| 1800 | 447.3 | 13.436 | 0.94 | 0.90 | 0.92 | 0.86 | 0.79 | 0.84 | 0.00 | 0.00 | 0.00 | 0.00 | 0.00 |
| 1840 | 467.0 | 13.503 | 0.94 | 0.90 | 0.91 | 0.86 | 0.78 | 0.83 | 0.00 | 0.00 | 0.00 | 0.01 | 0.00 |
| 1880 | 482.4 | 13.519 | 0.93 | 0.90 | 0.91 | 0.84 | 0.77 | 0.83 | 0.00 | 0.00 | 0.00 | 0.00 | 0.00 |
| 1920 | 488.8 | 13.525 | 0.93 | 0.89 | 0.89 | 0.85 | 0.77 | 0.82 | 0.00 | 0.00 | 0.00 | 0.01 | 0.00 |
| 1960 | 506.0 | 13.510 | 0.93 | 0.88 | 0.89 | 0.85 | 0.76 | 0.82 | 0.00 | 0.00 | 0.00 | 0.01 | 0.00 |
| 2000 | 512.9 | 13.543 | 0.93 | 0.90 | 0.90 | 0.85 | 0.76 | 0.81 | 0.00 | 0.00 | 0.00 | 0.01 | 0.00 |
| 2040 | 518.6 | 13.569 | 0.93 | 0.89 | 0.90 | 0.86 | 0.75 | 0.81 | 0.00 | 0.00 | 0.00 | 0.00 | 0.00 |
| 2080 | 521.6 | 13.557 | 0.93 | 0.88 | 0.90 | 0.85 | 0.75 | 0.81 | 0.00 | 0.00 | 0.00 | 0.01 | 0.00 |
| 2120 | 541.5 | 13.641 | 0.93 | 0.89 | 0.90 | 0.85 | 0.75 | 0.81 | 0.00 | 0.00 | 0.00 | 0.01 | 0.00 |
| 2160 | 564.4 | 13.639 | 0.92 | 0.88 | 0.89 | 0.84 | 0.74 | 0.80 | 0.00 | 0.00 | 0.00 | 0.01 | 0.00 |
| 2200 | 576.9 | 13.689 | 0.92 | 0.89 | 0.88 | 0.86 | 0.73 | 0.80 | 0.00 | 0.00 | 0.00 | 0.01 | 0.00 |
| 2240 | 602.4 | 13.794 | 0.91 | 0.87 | 0.88 | 0.84 | 0.71 | 0.78 | 0.00 | 0.00 | 0.00 | 0.01 | 0.00 |
| 2280 | 585.8 | 13.674 | 0.91 | 0.87 | 0.87 | 0.84 | 0.73 | 0.79 | 0.00 | 0.00 | 0.00 | 0.01 | 0.00 |
| 2320 | 612.2 | 13.771 | 0.91 | 0.88 | 0.89 | 0.82 | 0.73 | 0.79 | 0.00 | 0.00 | 0.00 | 0.01 | 0.00 |
| 2360 | 631.8 | 13.769 | 0.91 | 0.88 | 0.89 | 0.84 | 0.70 | 0.78 | 0.00 | 0.00 | 0.00 | 0.01 | 0.00 |
| 2400 | 630.3 | 13.786 | 0.91 | 0.87 | 0.88 | 0.82 | 0.72 | 0.78 | 0.00 | 0.01 | 0.00 | 0.01 | 0.00 |
| 2440 | 663.6 | 13.889 | 0.90 | 0.86 | 0.86 | 0.83 | 0.69 | 0.76 | 0.00 | 0.01 | 0.00 | 0.01 | 0.00 |
| 2480 | 643.3 | 13.814 | 0.91 | 0.87 | 0.87 | 0.84 | 0.70 | 0.77 | 0.00 | 0.00 | 0.00 | 0.01 | 0.00 |
| 2520 | 660.7 | 13.834 | 0.90 | 0.85 | 0.88 | 0.83 | 0.69 | 0.77 | 0.00 | 0.00 | 0.00 | 0.01 | 0.00 |
| 2560 | 681.4 | 13.921 | 0.90 | 0.85 | 0.86 | 0.83 | 0.68 | 0.76 | 0.00 | 0.00 | 0.00 | 0.01 | 0.00 |
| 2600 | 710.3 | 14.032 | 0.89 | 0.86 | 0.86 | 0.83 | 0.67 | 0.75 | 0.00 | 0.00 | 0.00 | 0.01 | 0.01 |
| 2640 | 715.1 | 14.117 | 0.88 | 0.85 | 0.87 | 0.82 | 0.67 | 0.75 | 0.00 | 0.00 | 0.00 | 0.01 | 0.00 |
| 2680 | 735.5 | 14.098 | 0.88 | 0.85 | 0.85 | 0.82 | 0.65 | 0.73 | 0.00 | 0.01 | 0.00 | 0.01 | 0.01 |
| 2720 | 738.8 | 14.066 | 0.88 | 0.85 | 0.85 | 0.82 | 0.65 | 0.73 | 0.00 | 0.01 | 0.00 | 0.01 | 0.01 |
| 2760 | 764.6 | 14.157 | 0.87 | 0.85 | 0.84 | 0.79 | 0.63 | 0.72 | 0.01 | 0.01 | 0.01 | 0.01 | 0.01 |
| 2800 | 764.4 | 14.125 | 0.87 | 0.84 | 0.84 | 0.79 | 0.64 | 0.72 | 0.01 | 0.01 | 0.00 | 0.01 | 0.01 |
| 2840 | 785.9 | 14.230 | 0.85 | 0.82 | 0.84 | 0.80 | 0.61 | 0.70 | 0.01 | 0.01 | 0.01 | 0.01 | 0.01 |
| 2880 | 812.5 | 14.279 | 0.86 | 0.83 | 0.85 | 0.81 | 0.62 | 0.71 | 0.01 | 0.01 | 0.01 | 0.01 | 0.01 |
| 2920 | 805.4 | 14.402 | 0.86 | 0.83 | 0.83 | 0.80 | 0.62 | 0.71 | 0.01 | 0.01 | 0.01 | 0.01 | 0.01 |
| 2960 | 848.6 | 14.427 | 0.85 | 0.82 | 0.84 | 0.79 | 0.59 | 0.69 | 0.01 | 0.01 | 0.01 | 0.01 | 0.01 |
| 3000 | 873.7 | 14.624 | 0.81 | 0.80 | 0.80 | 0.78 | 0.56 | 0.65 | 0.01 | 0.01 | 0.01 | 0.02 | 0.01 |
| 3040 | 990.7 | 16.618 | 0.51 | 0.57 | 0.59 | 0.61 | 0.26 | 0.38 | 0.45 | 0.37 | 0.24 | 0.38 | 1.19 |
| 3080 | 1095.6 | 20.521 | 0.05 | 0.09 | 0.11 | 0.10 | 0.01 | 0.04 | 8.38 | 7.56 | 5.74 | 9.51 | 14.94 |
| 3120 | 1140.8 | 22.744 | 0.02 | -0.01 | 0.03 | 0.02 | 0.01 | 0.01 | 16.33 | 20.67 | 14.79 | 26.30 | 24.62 |
| 3160 | 1150.7 | 23.408 | 0.01 | 0.04 | 0.01 | -0.01 | 0.00 | 0.00 | 23.27 | 33.98 | 21.71 | 32.08 | 33.66 |
| 3200 | 1191.5 | 23.899 | -0.01 | 0.01 | 0.01 | 0.01 | 0.00 | 0.00 | 29.89 | 25.97 | 24.56 | 45.89 | 37.43 |
| 3240 | 1219.2 | 25.117 | 0.01 | 0.00 | 0.00 | -0.01 | 0.01 | 0.01 | 30.35 | 28.82 | 35.13 | 36.98 | 37.44 |

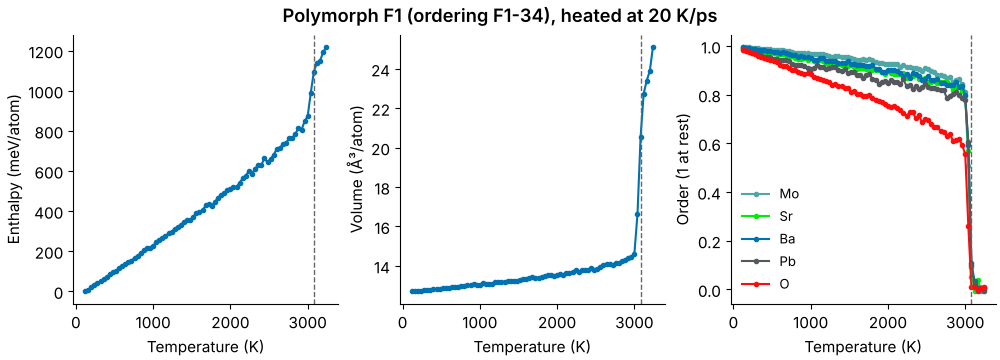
The enthalpy (from the first point), volume and each element's order as polymorph F1 (ordering F1-34) is heated at 20 K/ps in the learned potential. The dashed line, at 3080 K, is where the order's mean over the atoms falls under 0.25 for good.

Heated at 20 K/ps, the crystal lost its order at about 3080 K and flowed from there. A perfect crystal with no surface superheats at this rate, so it would melt below where it flowed.

Another run, with the order's mean over the atoms, and the least move among the elements:

| T (K) | Enthalpy (meV/atom) | V (Å³/atom) | Mean order | Move |
| --- | --- | --- | --- | --- |
| 120 | 0.0 | 12.700 | 0.99 | 0.00 |
| 160 | 9.9 | 12.722 | 0.99 | 0.00 |
| 200 | 20.9 | 12.744 | 0.98 | 0.00 |
| 240 | 30.4 | 12.764 | 0.98 | 0.00 |
| 280 | 42.7 | 12.772 | 0.97 | 0.00 |
| 320 | 51.5 | 12.783 | 0.97 | 0.00 |
| 360 | 61.8 | 12.811 | 0.97 | 0.00 |
| 400 | 73.2 | 12.816 | 0.96 | 0.00 |
| 440 | 82.6 | 12.829 | 0.96 | 0.00 |
| 480 | 91.3 | 12.855 | 0.95 | 0.00 |
| 520 | 107.0 | 12.868 | 0.95 | 0.00 |
| 560 | 113.4 | 12.857 | 0.95 | 0.00 |
| 600 | 123.6 | 12.872 | 0.95 | 0.00 |
| 640 | 130.6 | 12.891 | 0.94 | 0.00 |
| 680 | 143.2 | 12.930 | 0.94 | 0.00 |
| 720 | 155.3 | 12.943 | 0.94 | 0.00 |
| 760 | 167.8 | 12.960 | 0.93 | 0.00 |
| 800 | 177.7 | 12.966 | 0.93 | 0.00 |
| 840 | 190.3 | 12.976 | 0.92 | 0.00 |
| 880 | 201.9 | 13.000 | 0.92 | 0.00 |
| 920 | 215.7 | 13.046 | 0.91 | 0.00 |
| 960 | 227.0 | 13.058 | 0.91 | 0.00 |
| 1000 | 231.9 | 13.083 | 0.91 | 0.00 |
| 1040 | 243.6 | 13.073 | 0.91 | 0.00 |
| 1080 | 258.1 | 13.093 | 0.90 | 0.00 |
| 1120 | 268.7 | 13.121 | 0.90 | 0.00 |
| 1160 | 281.0 | 13.163 | 0.90 | 0.00 |
| 1200 | 287.5 | 13.118 | 0.89 | 0.00 |
| 1240 | 297.0 | 13.172 | 0.89 | 0.00 |
| 1280 | 303.5 | 13.184 | 0.88 | 0.00 |
| 1320 | 318.1 | 13.208 | 0.88 | 0.00 |
| 1360 | 330.1 | 13.241 | 0.88 | 0.00 |
| 1400 | 347.5 | 13.284 | 0.87 | 0.00 |
| 1440 | 356.5 | 13.242 | 0.87 | 0.00 |
| 1480 | 362.4 | 13.297 | 0.87 | 0.00 |
| 1520 | 371.8 | 13.289 | 0.86 | 0.00 |
| 1560 | 390.1 | 13.299 | 0.86 | 0.00 |
| 1600 | 405.7 | 13.349 | 0.85 | 0.00 |
| 1640 | 406.3 | 13.301 | 0.85 | 0.00 |
| 1680 | 411.4 | 13.363 | 0.85 | 0.00 |
| 1720 | 430.2 | 13.394 | 0.85 | 0.00 |
| 1760 | 441.5 | 13.394 | 0.84 | 0.00 |
| 1800 | 456.0 | 13.439 | 0.84 | 0.00 |
| 1840 | 464.4 | 13.428 | 0.83 | 0.00 |
| 1880 | 477.4 | 13.486 | 0.83 | 0.00 |
| 1920 | 485.6 | 13.467 | 0.83 | 0.00 |
| 1960 | 510.6 | 13.532 | 0.82 | 0.00 |
| 2000 | 519.3 | 13.560 | 0.81 | 0.00 |
| 2040 | 511.0 | 13.555 | 0.82 | 0.00 |
| 2080 | 543.0 | 13.635 | 0.81 | 0.00 |
| 2120 | 551.6 | 13.613 | 0.80 | 0.00 |
| 2160 | 574.5 | 13.669 | 0.80 | 0.00 |
| 2200 | 587.3 | 13.784 | 0.79 | 0.00 |
| 2240 | 581.7 | 13.681 | 0.80 | 0.00 |
| 2280 | 612.5 | 13.737 | 0.79 | 0.00 |
| 2320 | 606.7 | 13.738 | 0.78 | 0.00 |
| 2360 | 646.4 | 13.805 | 0.77 | 0.00 |
| 2400 | 648.0 | 13.832 | 0.77 | 0.00 |
| 2440 | 682.5 | 13.982 | 0.76 | 0.00 |
| 2480 | 658.1 | 13.880 | 0.77 | 0.00 |
| 2520 | 684.4 | 13.856 | 0.75 | 0.00 |
| 2560 | 674.5 | 13.940 | 0.76 | 0.00 |
| 2600 | 702.4 | 13.945 | 0.75 | 0.00 |
| 2640 | 718.5 | 13.962 | 0.74 | 0.00 |
| 2680 | 718.5 | 14.024 | 0.75 | 0.00 |
| 2720 | 732.9 | 14.057 | 0.74 | 0.00 |
| 2760 | 747.9 | 14.060 | 0.74 | 0.00 |
| 2800 | 752.8 | 14.125 | 0.73 | 0.00 |
| 2840 | 784.3 | 14.220 | 0.71 | 0.00 |
| 2880 | 840.8 | 14.423 | 0.68 | 0.01 |
| 2920 | 856.5 | 14.458 | 0.67 | 0.01 |
| 2960 | 894.0 | 14.856 | 0.60 | 0.02 |
| 3000 | 1020.2 | 17.457 | 0.25 | 0.75 |
| 3040 | 1098.7 | 20.628 | 0.02 | 6.80 |
| 3080 | 1123.4 | 22.398 | 0.00 | 14.80 |
| 3120 | 1125.6 | 23.115 | 0.00 | 19.74 |
| 3160 | 1168.4 | 23.940 | 0.00 | 24.82 |
| 3200 | 1199.2 | 25.263 | 0.01 | 27.29 |

Another run, with the order's mean over the atoms, and the least move among the elements:

| T (K) | Enthalpy (meV/atom) | V (Å³/atom) | Mean order | Move |
| --- | --- | --- | --- | --- |
| 120 | 0.0 | 12.704 | 0.99 | 0.00 |
| 160 | 11.6 | 12.725 | 0.98 | 0.00 |
| 200 | 20.6 | 12.732 | 0.98 | 0.00 |
| 240 | 30.2 | 12.762 | 0.98 | 0.00 |
| 280 | 41.4 | 12.785 | 0.97 | 0.00 |
| 320 | 52.2 | 12.777 | 0.97 | 0.00 |
| 360 | 61.3 | 12.800 | 0.97 | 0.00 |
| 400 | 69.5 | 12.812 | 0.96 | 0.00 |
| 440 | 85.1 | 12.849 | 0.96 | 0.00 |
| 480 | 94.8 | 12.854 | 0.95 | 0.00 |
| 520 | 101.9 | 12.858 | 0.95 | 0.00 |
| 560 | 114.8 | 12.873 | 0.95 | 0.00 |
| 600 | 125.6 | 12.904 | 0.94 | 0.00 |
| 640 | 134.8 | 12.911 | 0.94 | 0.00 |
| 680 | 146.8 | 12.914 | 0.94 | 0.00 |
| 720 | 160.2 | 12.943 | 0.93 | 0.00 |
| 760 | 168.6 | 12.957 | 0.93 | 0.00 |
| 800 | 176.3 | 12.974 | 0.92 | 0.00 |
| 840 | 186.8 | 12.988 | 0.93 | 0.00 |
| 880 | 200.0 | 13.016 | 0.92 | 0.00 |
| 920 | 210.3 | 13.018 | 0.91 | 0.00 |
| 960 | 218.5 | 13.054 | 0.91 | 0.00 |
| 1000 | 235.2 | 13.086 | 0.91 | 0.00 |
| 1040 | 246.4 | 13.076 | 0.91 | 0.00 |
| 1080 | 255.7 | 13.084 | 0.90 | 0.00 |
| 1120 | 275.1 | 13.102 | 0.89 | 0.00 |
| 1160 | 273.4 | 13.117 | 0.89 | 0.00 |
| 1200 | 284.9 | 13.141 | 0.89 | 0.00 |
| 1240 | 300.8 | 13.186 | 0.89 | 0.00 |
| 1280 | 315.4 | 13.204 | 0.88 | 0.00 |
| 1320 | 319.1 | 13.195 | 0.88 | 0.00 |
| 1360 | 332.2 | 13.218 | 0.88 | 0.00 |
| 1400 | 334.2 | 13.226 | 0.87 | 0.00 |
| 1440 | 348.5 | 13.233 | 0.87 | 0.00 |
| 1480 | 364.5 | 13.280 | 0.87 | 0.00 |
| 1520 | 371.9 | 13.290 | 0.86 | 0.00 |
| 1560 | 388.0 | 13.350 | 0.86 | 0.00 |
| 1600 | 399.1 | 13.349 | 0.85 | 0.00 |
| 1640 | 404.7 | 13.326 | 0.85 | 0.00 |
| 1680 | 420.8 | 13.356 | 0.84 | 0.00 |
| 1720 | 428.0 | 13.401 | 0.84 | 0.00 |
| 1760 | 440.9 | 13.398 | 0.84 | 0.00 |
| 1800 | 456.5 | 13.505 | 0.84 | 0.00 |
| 1840 | 471.8 | 13.521 | 0.83 | 0.00 |
| 1880 | 490.7 | 13.504 | 0.83 | 0.00 |
| 1920 | 484.8 | 13.517 | 0.83 | 0.00 |
| 1960 | 518.7 | 13.597 | 0.82 | 0.00 |
| 2000 | 531.4 | 13.608 | 0.81 | 0.00 |
| 2040 | 531.6 | 13.588 | 0.81 | 0.00 |
| 2080 | 547.9 | 13.646 | 0.80 | 0.00 |
| 2120 | 551.4 | 13.645 | 0.81 | 0.00 |
| 2160 | 579.9 | 13.654 | 0.80 | 0.00 |
| 2200 | 590.3 | 13.717 | 0.79 | 0.00 |
| 2240 | 602.4 | 13.708 | 0.78 | 0.00 |
| 2280 | 600.2 | 13.762 | 0.78 | 0.00 |
| 2320 | 612.6 | 13.776 | 0.79 | 0.00 |
| 2360 | 619.8 | 13.839 | 0.78 | 0.00 |
| 2400 | 640.1 | 13.821 | 0.77 | 0.00 |
| 2440 | 633.2 | 13.828 | 0.77 | 0.00 |
| 2480 | 645.7 | 13.831 | 0.78 | 0.00 |
| 2520 | 667.3 | 13.884 | 0.76 | 0.00 |
| 2560 | 718.8 | 14.052 | 0.74 | 0.00 |
| 2600 | 721.8 | 14.089 | 0.74 | 0.00 |
| 2640 | 711.4 | 13.974 | 0.74 | 0.00 |
| 2680 | 727.5 | 14.014 | 0.74 | 0.00 |
| 2720 | 732.9 | 13.993 | 0.74 | 0.00 |
| 2760 | 743.7 | 14.039 | 0.73 | 0.00 |
| 2800 | 797.2 | 14.251 | 0.71 | 0.01 |
| 2840 | 787.1 | 14.222 | 0.71 | 0.01 |
| 2880 | 806.5 | 14.318 | 0.70 | 0.01 |
| 2920 | 882.2 | 14.561 | 0.66 | 0.01 |
| 2960 | 856.8 | 14.440 | 0.68 | 0.01 |
| 3000 | 855.2 | 14.445 | 0.67 | 0.01 |
| 3040 | 879.5 | 14.593 | 0.66 | 0.01 |
| 3080 | 892.5 | 14.629 | 0.64 | 0.01 |
| 3120 | 992.3 | 16.763 | 0.36 | 0.30 |
| 3160 | 1133.0 | 20.705 | 0.02 | 7.76 |
| 3200 | 1151.0 | 22.209 | 0.00 | 14.60 |
| 3240 | 1187.5 | 22.973 | 0.01 | 13.79 |
| 3280 | 1195.5 | 23.975 | 0.00 | 19.79 |
| 3320 | 1210.4 | 24.495 | 0.00 | 26.35 |

Read in the same way, the runs give:

| Run | Order lost (K) | Flows (K) |
| --- | --- | --- |
| 1 | 3080 | 3080 |
| 2 | 3000 | 3040 |
| 3 | 3160 | 3160 |

Over 3 independent heating runs the order was lost at 3080 ± 46 K. That error is the runs' scatter, and leaves out the potential's own. It is the standard error of the mean, or half the step between rows if that is larger.

#### The crystal beside its own melt

A second copy of the box was melted, and cooled to 2160 K. That melt and the crystal were each followed there for 8 ps at zero pressure. The enthalpy is from the crystal at rest. Errors are from five blocks, and are doubled, since blocks so short are correlated.

|  | Enthalpy (meV/atom) | V (Å³/atom) |
| --- | --- | --- |
| Crystal | 593.8 ± 5.1 | 13.644 ± 0.024 |
| Melt | 816.7 ± 8.0 | 20.746 ± 0.165 |

So the heat of melting at that temperature is 816.7 − 593.8 = 223 ± 10 meV per atom, and the volume changes by 20.746/13.644 − 1 = 52%. A melt that is thick at that temperature may not have had time to settle, which those errors leave out.

A surface takes away the barrier to melting, so such a melt was stacked on a slab of the crystal 32.6 Å thick, cut across the b axis where that leaves the least dipole. That gave 1440 atoms, 59.6 Å long, with two interfaces of 401 Å². Copies settled for 4 ps at each temperature and then ran for 40 ps at zero pressure. Melting takes up heat and freezing gives it out, so the enthalpy shows which side grows. The table has it in meV per atom, from the mean of each run's first three values.

| Time (ps) | 1720 K | 1940 K | 2160 K | 2370 K | 2590 K | 2800 K |
| --- | --- | --- | --- | --- | --- | --- |
| 1 | 8.8 | 3.6 | -0.1 | -16.9 | -26.9 | -33.7 |
| 3 | 1.4 | -2.0 | 3.3 | 7.2 | 1.1 | 10.4 |
| 5 | -10.3 | -1.5 | -3.3 | 9.7 | 25.9 | 23.3 |
| 7 | -11.9 | -13.9 | -2.9 | 30.3 | 44.2 | 16.9 |
| 9 | -9.2 | -8.4 | 5.9 | 44.5 | 69.5 | 12.7 |
| 11 | -13.6 | -1.2 | 0.7 | 65.2 | 76.1 | 10.0 |
| 13 | -18.9 | -9.7 | 3.2 | 81.1 | 71.3 | -0.6 |
| 15 | -16.5 | 1.8 | 11.2 | 88.2 | 66.1 | 20.5 |
| 17 | -12.0 | -14.3 | 23.1 | 112.3 | 71.3 | 9.7 |
| 19 | -8.4 | -7.5 | 25.2 | 106.4 | 73.0 | -9.9 |
| 21 | -19.1 | -11.3 | 24.2 | 94.2 | 64.8 | 10.0 |
| 23 | -19.9 | -13.2 | 41.8 | 93.1 | 61.7 | 9.8 |
| 25 | -21.4 | -9.8 | 46.0 | 101.4 | 53.5 | 9.2 |
| 27 | -31.1 | -2.3 | 39.3 | 109.5 | 48.6 | -6.5 |
| 29 | -25.3 | -12.6 | 38.7 | 97.0 | 60.8 | -2.5 |
| 31 | -19.1 | -3.6 | 40.7 | 103.5 | 59.0 | 5.3 |
| 33 | -18.7 | -1.0 | 62.0 | 92.9 | 59.2 | -6.5 |
| 35 | -12.6 | -9.9 | 57.3 | 89.1 | 45.2 | -1.8 |
| 37 | -19.1 | -10.9 | 69.8 | 84.0 | 57.0 | 0.3 |
| 39 | -27.5 | -6.2 | 66.5 | 83.3 | 45.1 | 7.8 |

The mean of the last three values, over the heat of melting of 223 meV per atom, is the run's rise, which is about the share of the box that melted between those times. It misses what melted sooner, so it can be small in a hot run whose slab has gone. Its error is from the scatter between successive values, taken 1.6 times since they are correlated. The table also gives the share of each element's atoms in the slab that ended within 1.5 Å of where they began, and the share of the melt's atoms within 0.7 Å of the crystal's lattice, carried on beyond its faces, at the start and at the end. A run melts if its rise is over 6% and over twice its error. If instead no element kept 30% of its places, its slab counts as gone, by melting while it settled, provided that a colder run melted. Otherwise it has only left its places, as sliding would do too. It grows if half the melt ends on the lattice, or if the enthalpy fell by 6% and the share on the lattice rose by 10 points, since a cold melt also gives out heat by relaxing.

| T (K) | Rise (%) | Mo kept (%) | Sr kept (%) | Ba kept (%) | Pb kept (%) | O kept (%) | Melt on the lattice (%) | Verdict |
| --- | --- | --- | --- | --- | --- | --- | --- | --- |
| 1720 | -9 ± 2 | 97 | 97 | 94 | 88 | 98 | 9 to 7 | steady |
| 1940 | -4 ± 3 | 89 | 88 | 94 | 81 | 89 | 11 to 6 | steady |
| 2160 | 29 ± 3 | 42 | 50 | 48 | 41 | 42 | 5 to 5 | melts |
| 2370 | 38 ± 5 | 1 | 0 | 0 | 0 | 0 | 5 to 4 | melts |
| 2590 | 22 ± 5 | 0 | 0 | 0 | 0 | 0 | 4 to 4 | melts |
| 2800 | 1 ± 6 | 0 | 0 | 0 | 0 | 0 | 4 to 4 | slab gone |

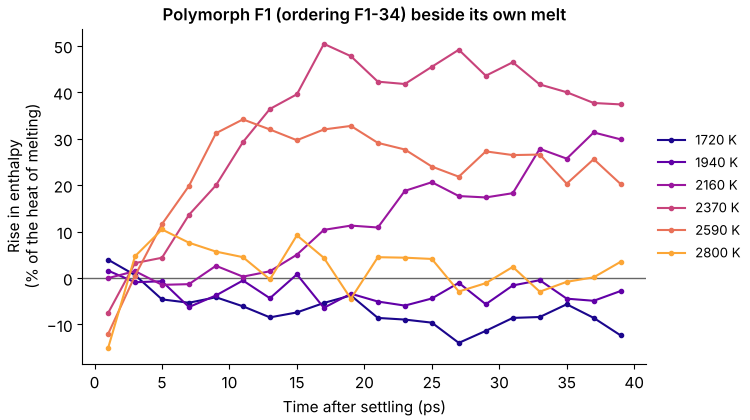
The enthalpy of a box of polymorph F1 (ordering F1-34) and its melt against time, at 6 temperatures, from each run's start and as a share of the heat of melting. A rising line is melting, and a falling one is growth or a relaxing melt. A level line is a slab that neither melts nor grows, or one that has already gone. At 2800 K the slab had gone, but any rise from the run's start to its end is too small or too uncertain to show by itself that it melted.

Beside its own melt it melted from 2160 K, and at 1940 K did not clearly melt in 40 ps. It was never seen to grow, so the melting point may be well below 2160 K, and below runs in which the slab stood. A complex crystal grows far more slowly than it melts, and a slab this thin can melt a little below the bulk. This is melting to a liquid of the same composition, and a real sample may first split into other compounds, which takes longer than any of these runs.

#### Runs at fixed temperatures

Independent runs began from the crystal at rest. Each settled for 10 ps and was measured for 20 ps at zero pressure, and then ran for 20 ps in its mean cell with a weak thermostat, so that the vibrations are undisturbed. The temperatures were chosen from the runs above. The enthalpy is measured from the crystal at rest, and errors are from five blocks.

| T set (K) | T found (K) | Enthalpy (meV/atom) | V (Å³/atom) | a (Å) | b (Å) | c (Å) | α (°) | β (°) | γ (°) |
| --- | --- | --- | --- | --- | --- | --- | --- | --- | --- |
| 300 | 303 | 78.6 ± 0.4 | 12.777 ± 0.003 | 7.992 ± 0.003 | 7.996 ± 0.002 | 11.997 ± 0.002 | 89.99 ± 0.03 | 89.96 ± 0.02 | 89.99 ± 0.03 |
| 725 | 715 | 187.3 ± 1.3 | 12.955 ± 0.004 | 8.032 ± 0.003 | 8.033 ± 0.002 | 12.048 ± 0.003 | 89.98 ± 0.05 | 90.05 ± 0.05 | 89.88 ± 0.03 |
| 1150 | 1148 | 304.6 ± 2.9 | 13.131 ± 0.005 | 8.068 ± 0.005 | 8.069 ± 0.005 | 12.103 ± 0.004 | 89.97 ± 0.06 | 90.11 ± 0.05 | 89.93 ± 0.06 |
| 1550 | 1558 | 419.5 ± 3.4 | 13.324 ± 0.010 | 8.106 ± 0.008 | 8.110 ± 0.005 | 12.162 ± 0.011 | 90.01 ± 0.06 | 89.90 ± 0.06 | 89.95 ± 0.07 |
| 1975 | 2022 | 556.5 ± 2.0 | 13.606 ± 0.007 | 8.164 ± 0.005 | 8.164 ± 0.008 | 12.250 ± 0.015 | 90.03 ± 0.07 | 89.96 ± 0.11 | 90.04 ± 0.12 |

A run that is still changing shows a drift. These are successive tenths of each measured stretch, as the enthalpy in meV per atom and V in Å³ per atom.

| Tenth | 300 K | 725 K | 1150 K | 1550 K | 1975 K |
| --- | --- | --- | --- | --- | --- |
| 1 | 76.4, 12.777 | 185.9, 12.958 | 302.5, 13.150 | 431.7, 13.315 | 556.6, 13.611 |
| 2 | 78.7, 12.779 | 181.0, 12.940 | 315.2, 13.146 | 412.7, 13.289 | 569.6, 13.638 |
| 3 | 78.8, 12.764 | 189.6, 12.958 | 312.6, 13.137 | 417.0, 13.335 | 550.7, 13.570 |
| 4 | 76.9, 12.773 | 185.0, 12.933 | 311.9, 13.137 | 411.0, 13.380 | 553.0, 13.602 |
| 5 | 78.7, 12.770 | 187.5, 12.967 | 301.6, 13.106 | 406.8, 13.296 | 543.5, 13.586 |
| 6 | 78.3, 12.777 | 191.5, 12.968 | 302.9, 13.138 | 423.4, 13.316 | 563.4, 13.612 |
| 7 | 80.0, 12.779 | 187.4, 12.957 | 298.7, 13.130 | 411.4, 13.309 | 566.1, 13.606 |
| 8 | 79.6, 12.782 | 183.4, 12.944 | 291.8, 13.111 | 417.6, 13.331 | 551.8, 13.595 |
| 9 | 79.1, 12.787 | 189.6, 12.958 | 303.6, 13.133 | 427.4, 13.324 | 553.6, 13.657 |
| 10 | 79.5, 12.784 | 192.2, 12.962 | 305.4, 13.127 | 436.4, 13.346 | 556.3, 13.585 |

Straight lines were put through the runs at 300, 725, 1150, 1550 and 1975 K. They take the two coldest runs, and further ones for as long as the framework stands, no element diffuses and the relaxed frame stays within 3 meV per atom of the coldest's (below). A line's slope is Σ (T − T̄) y / Σ (T − T̄)², where T is the temperature found and Σ (T − T̄)² = 1833483 K². With y = ln V, the volume's expansion is 65.989/1833483 = 36 ± 2 × 10⁻⁶/K. The same for a, b and c gives 12 ± 1, 12 ± 1 and 12 ± 1 × 10⁻⁶/K. With y the enthalpy in meV, the heat capacity is 508971/1833483 = 0.2776 meV/K per atom, or 3.22 ± 0.04 k. The errors are from the blocks' errors, or from the points' scatter about the line where that is larger. These are means over that range with classical nuclei, and a classical harmonic crystal has exactly 3 k.

#### Whether it survives

The last frame of each run was relaxed at 0 K, cell and all. A crystal that only vibrated returns to its starting energy, one that gathered defects ends above it, and an end below it is a lower structure or distortion that this box can hold. The framework counts as standing if the order's mean over the atoms is over 0.2 and some element's is over 0.3.

| T (K) | Mo order | Sr order | Ba order | Pb order | O order | Mean order | Relaxed energy (meV/atom) | Relaxed V (Å³/atom) | Atoms off their sites |
| --- | --- | --- | --- | --- | --- | --- | --- | --- | --- |
| 300 | 0.99 | 0.98 | 0.99 | 0.97 | 0.96 | 0.97 | 0.0 | 12.661 | 0 |
| 725 | 0.98 | 0.96 | 0.97 | 0.94 | 0.91 | 0.93 | 0.0 | 12.662 | 0 |
| 1150 | 0.96 | 0.93 | 0.95 | 0.91 | 0.87 | 0.90 | 0.0 | 12.662 | 0 |
| 1550 | 0.95 | 0.91 | 0.92 | 0.89 | 0.81 | 0.86 | 0.0 | 12.662 | 0 |
| 1975 | 0.93 | 0.89 | 0.90 | 0.86 | 0.76 | 0.82 | 0.0 | 12.662 | 0 |

The framework stood for 50 ps at 300, 725, 1150, 1550 and 1975 K. Relaxed at 0 K, the last frame from 300, 725, 1150, 1550 and 1975 K returned to the starting structure. No element's own diffusion was resolved while the framework stood.

#### Thermal motion

The atoms' paths were followed over the last 40 ps of each run.

The mean squared displacement of Mo, in Å²:

| Time (ps) | 300 K | 725 K | 1150 K | 1550 K | 1975 K |
| --- | --- | --- | --- | --- | --- |
| 0.05 | 0.012 | 0.029 | 0.049 | 0.069 | 0.090 |
| 0.10 | 0.018 | 0.046 | 0.077 | 0.113 | 0.157 |
| 0.15 | 0.016 | 0.042 | 0.071 | 0.106 | 0.152 |
| 0.25 | 0.017 | 0.042 | 0.069 | 0.099 | 0.143 |
| 0.45 | 0.016 | 0.041 | 0.064 | 0.091 | 0.132 |
| 0.75 | 0.013 | 0.032 | 0.057 | 0.084 | 0.121 |
| 1.35 | 0.016 | 0.041 | 0.064 | 0.093 | 0.135 |
| 2.30 | 0.015 | 0.041 | 0.065 | 0.095 | 0.136 |
| 4.00 | 0.015 | 0.041 | 0.065 | 0.092 | 0.132 |
| 6.00 | 0.015 | 0.038 | 0.065 | 0.092 | 0.132 |
| 8.00 | 0.016 | 0.041 | 0.064 | 0.094 | 0.131 |
| 10.00 | 0.015 | 0.038 | 0.065 | 0.093 | 0.124 |
| 12.00 | 0.015 | 0.037 | 0.067 | 0.092 | 0.129 |
| 14.00 | 0.016 | 0.037 | 0.063 | 0.093 | 0.130 |
| 16.00 | 0.015 | 0.039 | 0.063 | 0.094 | 0.133 |

The mean squared displacement of Sr, in Å²:

| Time (ps) | 300 K | 725 K | 1150 K | 1550 K | 1975 K |
| --- | --- | --- | --- | --- | --- |
| 0.05 | 0.020 | 0.046 | 0.074 | 0.098 | 0.126 |
| 0.10 | 0.060 | 0.134 | 0.214 | 0.281 | 0.361 |
| 0.15 | 0.084 | 0.183 | 0.289 | 0.376 | 0.491 |
| 0.25 | 0.044 | 0.097 | 0.154 | 0.209 | 0.308 |
| 0.45 | 0.069 | 0.152 | 0.231 | 0.290 | 0.373 |
| 0.75 | 0.053 | 0.119 | 0.193 | 0.249 | 0.322 |
| 1.35 | 0.049 | 0.115 | 0.182 | 0.233 | 0.316 |
| 2.30 | 0.044 | 0.105 | 0.170 | 0.226 | 0.312 |
| 4.00 | 0.046 | 0.106 | 0.171 | 0.226 | 0.308 |
| 6.00 | 0.048 | 0.104 | 0.180 | 0.231 | 0.309 |
| 8.00 | 0.049 | 0.109 | 0.172 | 0.229 | 0.311 |
| 10.00 | 0.045 | 0.102 | 0.170 | 0.232 | 0.296 |
| 12.00 | 0.046 | 0.109 | 0.172 | 0.233 | 0.307 |
| 14.00 | 0.051 | 0.100 | 0.162 | 0.244 | 0.318 |
| 16.00 | 0.047 | 0.103 | 0.169 | 0.233 | 0.305 |

The mean squared displacement of Ba, in Å²:

| Time (ps) | 300 K | 725 K | 1150 K | 1550 K | 1975 K |
| --- | --- | --- | --- | --- | --- |
| 0.05 | 0.012 | 0.029 | 0.047 | 0.065 | 0.081 |
| 0.10 | 0.036 | 0.085 | 0.137 | 0.191 | 0.240 |
| 0.15 | 0.049 | 0.117 | 0.190 | 0.268 | 0.346 |
| 0.25 | 0.028 | 0.071 | 0.120 | 0.182 | 0.260 |
| 0.45 | 0.038 | 0.090 | 0.140 | 0.187 | 0.235 |
| 0.75 | 0.030 | 0.067 | 0.113 | 0.156 | 0.202 |
| 1.35 | 0.031 | 0.076 | 0.116 | 0.167 | 0.221 |
| 2.30 | 0.027 | 0.069 | 0.114 | 0.162 | 0.220 |
| 4.00 | 0.030 | 0.072 | 0.118 | 0.166 | 0.219 |
| 6.00 | 0.028 | 0.070 | 0.120 | 0.159 | 0.209 |
| 8.00 | 0.030 | 0.072 | 0.113 | 0.162 | 0.212 |
| 10.00 | 0.028 | 0.064 | 0.114 | 0.166 | 0.216 |
| 12.00 | 0.029 | 0.067 | 0.124 | 0.169 | 0.209 |
| 14.00 | 0.028 | 0.065 | 0.113 | 0.165 | 0.225 |
| 16.00 | 0.028 | 0.071 | 0.115 | 0.166 | 0.227 |

The mean squared displacement of Pb, in Å²:

| Time (ps) | 300 K | 725 K | 1150 K | 1550 K | 1975 K |
| --- | --- | --- | --- | --- | --- |
| 0.05 | 0.009 | 0.022 | 0.033 | 0.045 | 0.059 |
| 0.10 | 0.033 | 0.080 | 0.121 | 0.163 | 0.210 |
| 0.15 | 0.068 | 0.161 | 0.238 | 0.318 | 0.408 |
| 0.25 | 0.145 | 0.319 | 0.446 | 0.575 | 0.732 |
| 0.45 | 0.177 | 0.301 | 0.329 | 0.378 | 0.481 |
| 0.75 | 0.037 | 0.094 | 0.192 | 0.287 | 0.382 |
| 1.35 | 0.113 | 0.165 | 0.217 | 0.296 | 0.407 |
| 2.30 | 0.098 | 0.201 | 0.302 | 0.367 | 0.460 |
| 4.00 | 0.108 | 0.217 | 0.265 | 0.340 | 0.441 |
| 6.00 | 0.099 | 0.200 | 0.272 | 0.341 | 0.440 |
| 8.00 | 0.103 | 0.207 | 0.257 | 0.341 | 0.422 |
| 10.00 | 0.097 | 0.206 | 0.261 | 0.327 | 0.423 |
| 12.00 | 0.102 | 0.196 | 0.266 | 0.351 | 0.423 |
| 14.00 | 0.104 | 0.197 | 0.260 | 0.331 | 0.451 |
| 16.00 | 0.106 | 0.208 | 0.290 | 0.314 | 0.437 |

The mean squared displacement of O, in Å²:

| Time (ps) | 300 K | 725 K | 1150 K | 1550 K | 1975 K |
| --- | --- | --- | --- | --- | --- |
| 0.05 | 0.038 | 0.097 | 0.162 | 0.236 | 0.314 |
| 0.10 | 0.039 | 0.099 | 0.165 | 0.239 | 0.319 |
| 0.15 | 0.041 | 0.104 | 0.169 | 0.237 | 0.311 |
| 0.25 | 0.037 | 0.089 | 0.144 | 0.207 | 0.282 |
| 0.45 | 0.036 | 0.093 | 0.147 | 0.211 | 0.285 |
| 0.75 | 0.032 | 0.085 | 0.139 | 0.200 | 0.275 |
| 1.35 | 0.035 | 0.091 | 0.146 | 0.209 | 0.287 |
| 2.30 | 0.035 | 0.089 | 0.147 | 0.211 | 0.287 |
| 4.00 | 0.034 | 0.089 | 0.145 | 0.208 | 0.285 |
| 6.00 | 0.035 | 0.086 | 0.146 | 0.205 | 0.289 |
| 8.00 | 0.035 | 0.089 | 0.146 | 0.209 | 0.282 |
| 10.00 | 0.035 | 0.086 | 0.146 | 0.210 | 0.279 |
| 12.00 | 0.036 | 0.087 | 0.148 | 0.206 | 0.283 |
| 14.00 | 0.035 | 0.085 | 0.142 | 0.208 | 0.282 |
| 16.00 | 0.035 | 0.090 | 0.142 | 0.206 | 0.281 |

U is the variance of an atom's position along one direction, for the atoms that kept to one site, with their mean position over each picosecond within 1 Å of it, and B = 8π²U is the thermal factor that diffraction would measure. Their errors are from the scatter among copies of one site, and from how far the run was off its temperature, and are doubled, since the copies don't move independently. The counts and the furthest move compare an atom's mean position in the last picosecond with that in the first, so they leave out vibration and fast turning. D is a sixth of the slope of the mean squared displacement, between a tenth and four tenths of the run. It is resolved if it's over three times its error, from resampling the atoms, and ten atoms went beyond 2 Å, or if it's over twice its error and five went beyond 6 Å. The element then diffuses if two went beyond 6 Å, and otherwise D is an upper limit. Short of that, it changes place if any atom went beyond 2 Å, and strays if over a quarter of its atoms didn't keep to one site. Otherwise it vibrates, off its site if half its atoms ended over 0.5 Å from any.

| T (K) | Element | Atoms | Kept one site | Median from a site (Å) | U (Å²) | B (Å²) | Over 2 Å | Over 6 Å | Furthest (Å) | D (cm²/s) | Verdict |
| --- | --- | --- | --- | --- | --- | --- | --- | --- | --- | --- | --- |
| 300 | Mo | 96 | 96 | 0.01 | 0.0025 ± 0.0001 | 0.20 ± 0.01 | 0 | 0 | 0.0 | not resolved | vibrates |
| 300 | Sr | 32 | 32 | 0.01 | 0.0079 ± 0.0002 | 0.62 ± 0.02 | 0 | 0 | 0.0 | not resolved | vibrates |
| 300 | Ba | 32 | 32 | 0.01 | 0.0048 ± 0.0001 | 0.38 ± 0.01 | 0 | 0 | 0.0 | not resolved | vibrates |
| 300 | Pb | 32 | 32 | 0.05 | 0.0171 ± 0.0006 | 1.35 ± 0.05 | 0 | 0 | 0.1 | not resolved | vibrates |
| 300 | O | 288 | 288 | 0.01 | 0.0058 ± 0.0001 | 0.46 ± 0.01 | 0 | 0 | 0.0 | not resolved | vibrates |
| 725 | Mo | 96 | 96 | 0.02 | 0.0065 ± 0.0002 | 0.51 ± 0.01 | 0 | 0 | 0.1 | not resolved | vibrates |
| 725 | Sr | 32 | 32 | 0.02 | 0.0178 ± 0.0007 | 1.41 ± 0.06 | 0 | 0 | 0.1 | not resolved | vibrates |
| 725 | Ba | 32 | 32 | 0.02 | 0.0117 ± 0.0004 | 0.92 ± 0.03 | 0 | 0 | 0.1 | not resolved | vibrates |
| 725 | Pb | 32 | 32 | 0.07 | 0.0338 ± 0.0014 | 2.67 ± 0.11 | 0 | 0 | 0.2 | not resolved | vibrates |
| 725 | O | 288 | 288 | 0.02 | 0.0146 ± 0.0004 | 1.15 ± 0.03 | 0 | 0 | 0.1 | not resolved | vibrates |
| 1150 | Mo | 96 | 96 | 0.02 | 0.0106 ± 0.0001 | 0.84 ± 0.01 | 0 | 0 | 0.1 | not resolved | vibrates |
| 1150 | Sr | 32 | 32 | 0.03 | 0.0283 ± 0.0006 | 2.23 ± 0.05 | 0 | 0 | 0.1 | not resolved | vibrates |
| 1150 | Ba | 32 | 32 | 0.03 | 0.0190 ± 0.0004 | 1.50 ± 0.03 | 0 | 0 | 0.1 | not resolved | vibrates |
| 1150 | Pb | 32 | 32 | 0.09 | 0.0444 ± 0.0018 | 3.51 ± 0.14 | 0 | 0 | 0.2 | not resolved | vibrates |
| 1150 | O | 288 | 288 | 0.03 | 0.0240 ± 0.0001 | 1.90 ± 0.01 | 0 | 0 | 0.1 | not resolved | vibrates |
| 1550 | Mo | 96 | 96 | 0.03 | 0.0154 ± 0.0002 | 1.22 ± 0.02 | 0 | 0 | 0.1 | not resolved | vibrates |
| 1550 | Sr | 32 | 32 | 0.05 | 0.0374 ± 0.0008 | 2.96 ± 0.07 | 0 | 0 | 0.1 | not resolved | vibrates |
| 1550 | Ba | 32 | 32 | 0.04 | 0.0272 ± 0.0007 | 2.15 ± 0.06 | 0 | 0 | 0.1 | not resolved | vibrates |
| 1550 | Pb | 32 | 32 | 0.08 | 0.0563 ± 0.0018 | 4.44 ± 0.14 | 0 | 0 | 0.2 | not resolved | vibrates |
| 1550 | O | 288 | 288 | 0.04 | 0.0347 ± 0.0004 | 2.74 ± 0.03 | 0 | 0 | 0.1 | not resolved | vibrates |
| 1975 | Mo | 96 | 96 | 0.04 | 0.0220 ± 0.0011 | 1.74 ± 0.08 | 0 | 0 | 0.1 | not resolved | vibrates |
| 1975 | Sr | 32 | 32 | 0.05 | 0.0507 ± 0.0027 | 4.00 ± 0.21 | 0 | 0 | 0.2 | not resolved | vibrates |
| 1975 | Ba | 32 | 32 | 0.04 | 0.0364 ± 0.0018 | 2.87 ± 0.15 | 0 | 0 | 0.1 | not resolved | vibrates |
| 1975 | Pb | 32 | 32 | 0.09 | 0.0723 ± 0.0039 | 5.71 ± 0.31 | 0 | 0 | 0.2 | not resolved | vibrates |
| 1975 | O | 288 | 288 | 0.04 | 0.0473 ± 0.0023 | 3.74 ± 0.18 | 0 | 0 | 0.2 | not resolved | vibrates |

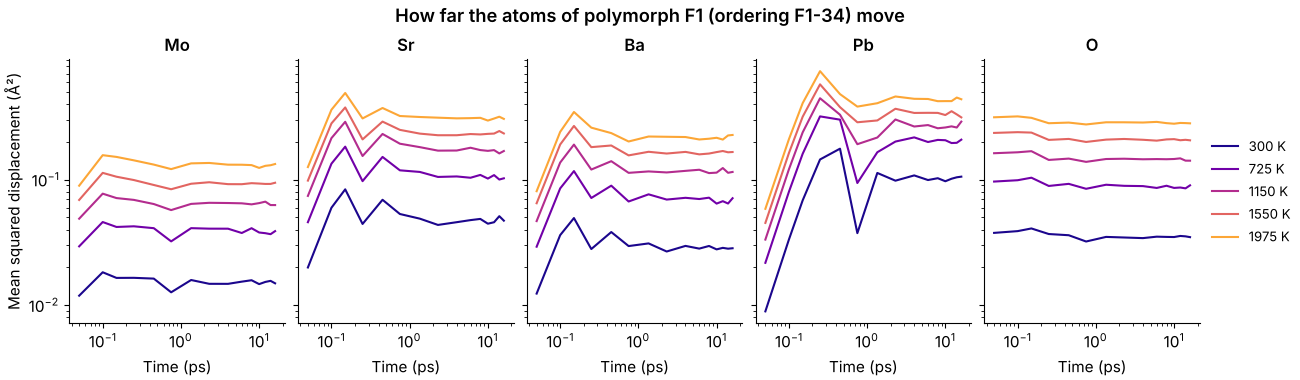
Each element's mean squared displacement against time in polymorph F1 (ordering F1-34), with no defects put in. A level line is bounded motion, such as vibration or a group's turning, and one that keeps rising is hopping, diffusion or the sliding of layers or chains.

#### Radial distributions

g(r) is the density of one element's atoms at a distance r from another's, over their mean density. It was gathered in the mean cell in steps of 0.05 Å, and is printed in steps of 0.1 Å from the first that isn't empty.

At 300 K:

| r (Å) | Mo–Mo | Mo–Sr | Mo–Ba | Mo–Pb | Mo–O | Sr–Sr | Sr–Ba | Sr–Pb | Sr–O | Ba–Ba | Ba–Pb | Ba–O | Pb–Pb | Pb–O | O–O |
| --- | --- | --- | --- | --- | --- | --- | --- | --- | --- | --- | --- | --- | --- | --- | --- |
| 1.85 | 0 | 0 | 0 | 0 | 0.43 | 0 | 0 | 0 | 0 | 0 | 0 | 0 | 0 | 0 | 0 |
| 1.95 | 0 | 0 | 0 | 0 | 12.68 | 0 | 0 | 0 | 0 | 0 | 0 | 0 | 0 | 0 | 0 |
| 2.05 | 0 | 0 | 0 | 0 | 11.57 | 0 | 0 | 0 | 0 | 0 | 0 | 0 | 0 | 0 | 0 |
| 2.15 | 0 | 0 | 0 | 0 | 0.72 | 0 | 0 | 0 | 0 | 0 | 0 | 0 | 0 | 0 | 0 |
| 2.25 | 0 | 0 | 0 | 0 | 0 | 0 | 0 | 0 | 0 | 0 | 0 | 0 | 0 | 0.01 | 0 |
| 2.35 | 0 | 0 | 0 | 0 | 0 | 0 | 0 | 0 | 0 | 0 | 0 | 0 | 0 | 0.10 | 0 |
| 2.45 | 0 | 0 | 0 | 0 | 0 | 0 | 0 | 0 | 0.08 | 0 | 0 | 0 | 0 | 0.62 | 0 |
| 2.55 | 0 | 0 | 0 | 0 | 0 | 0 | 0 | 0 | 1.03 | 0 | 0 | 0.06 | 0 | 1.92 | 0.03 |
| 2.65 | 0 | 0 | 0 | 0 | 0 | 0 | 0 | 0 | 4.29 | 0 | 0 | 1.54 | 0 | 3.74 | 0.90 |
| 2.75 | 0 | 0 | 0 | 0 | 0 | 0 | 0 | 0 | 8.26 | 0 | 0 | 6.77 | 0 | 5.30 | 5.46 |
| 2.85 | 0 | 0 | 0 | 0 | 0 | 0 | 0 | 0 | 7.37 | 0 | 0 | 10.05 | 0 | 5.58 | 7.52 |
| 2.95 | 0 | 0 | 0 | 0 | 0 | 0 | 0 | 0 | 3.66 | 0 | 0 | 5.42 | 0 | 4.37 | 2.74 |
| 3.05 | 0 | 0 | 0 | 0.01 | 0 | 0 | 0 | 0 | 1.05 | 0 | 0 | 1.16 | 0 | 2.61 | 0.30 |
| 3.15 | 0 | 0.09 | 0 | 0.41 | 0 | 0 | 0 | 0 | 0.20 | 0 | 0 | 0.12 | 0 | 0.97 | 0.01 |
| 3.25 | 0 | 1.55 | 0.22 | 2.85 | 0 | 0 | 0 | 0 | 0.02 | 0 | 0 | 0.01 | 0 | 0.23 | 0 |
| 3.35 | 0 | 8.81 | 5.38 | 7.68 | 0 | 0 | 0 | 0 | 0 | 0 | 0 | 0 | 0.02 | 0.04 | 0 |
| 3.45 | 0 | 14.65 | 16.61 | 10.03 | 0 | 0 | 0 | 0.01 | 0 | 0 | 0.01 | 0 | 0 | 0 | 0 |
| 3.55 | 0 | 7.59 | 10.29 | 7.94 | 0 | 0 | 0 | 0.02 | 0 | 0 | 0.02 | 0 | 0.04 | 0 | 0.01 |
| 3.65 | 0 | 1.46 | 1.22 | 3.83 | 0 | 0.06 | 0.01 | 0.40 | 0 | 0 | 0.46 | 0 | 0.34 | 0 | 0.06 |
| 3.75 | 0.01 | 0.08 | 0.03 | 0.97 | 0 | 1.02 | 0.30 | 1.61 | 0 | 0.15 | 2.08 | 0 | 0.68 | 0 | 0.27 |
| 3.85 | 1.42 | 0 | 0 | 0.14 | 0 | 3.81 | 1.83 | 3.92 | 0 | 1.21 | 5.18 | 0 | 1.23 | 0 | 0.81 |
| 3.95 | 8.65 | 0 | 0 | 0 | 0 | 7.34 | 3.94 | 5.77 | 0 | 5.53 | 7.85 | 0 | 1.11 | 0 | 2.14 |
| 4.05 | 7.78 | 0 | 0 | 0 | 0 | 6.79 | 4.01 | 5.18 | 0 | 5.42 | 7.62 | 0 | 0.92 | 0 | 2.09 |
| 4.15 | 1.19 | 0 | 0 | 0 | 0.05 | 3.80 | 1.59 | 3.13 | 0 | 1.76 | 5.06 | 0 | 0.36 | 0 | 0.73 |
| 4.25 | 0.04 | 0 | 0 | 0 | 0.74 | 0.82 | 0.23 | 1.11 | 0 | 0.18 | 2.05 | 0 | 0.18 | 0 | 0.21 |
| 4.35 | 0 | 0 | 0 | 0 | 4.06 | 0.18 | 0.02 | 0.36 | 0 | 0 | 0.54 | 0 | 0.06 | 0 | 0.04 |
| 4.45 | 0 | 0 | 0 | 0 | 8.12 | 0 | 0 | 0.05 | 0 | 0 | 0.07 | 0 | 0.01 | 0.02 | 0.01 |
| 4.55 | 0 | 0 | 0 | 0 | 5.80 | 0 | 0 | 0 | 0.05 | 0 | 0 | 0.01 | 0 | 0.29 | 0.08 |
| 4.65 | 0 | 0 | 0 | 0 | 1.47 | 0 | 0 | 0 | 0.62 | 0 | 0 | 0.16 | 0 | 1.20 | 0.52 |
| 4.75 | 0 | 0 | 0 | 0 | 0.13 | 0 | 0 | 0 | 3.12 | 0 | 0 | 1.87 | 0 | 2.93 | 1.84 |
| 4.85 | 0 | 0 | 0 | 0 | 0.01 | 0 | 0 | 0 | 6.07 | 0 | 0 | 6.10 | 0 | 4.19 | 3.47 |
| 4.95 | 0 | 0 | 0 | 0 | 0 | 0 | 0 | 0 | 5.02 | 0 | 0 | 6.33 | 0 | 4.13 | 3.35 |
| 5.05 | 0 | 0 | 0 | 0 | 0 | 0 | 0 | 0 | 1.88 | 0 | 0 | 2.16 | 0 | 2.70 | 1.62 |
| 5.15 | 0 | 0 | 0 | 0 | 0 | 0 | 0 | 0.01 | 0.28 | 0 | 0.01 | 0.25 | 0.09 | 1.15 | 0.39 |
| 5.25 | 0 | 0 | 0 | 0 | 0 | 0.04 | 0.01 | 0.17 | 0.02 | 0 | 0.14 | 0.01 | 0.37 | 0.29 | 0.05 |
| 5.35 | 0.01 | 0 | 0 | 0 | 0 | 0.40 | 0.32 | 0.62 | 0 | 0.05 | 0.77 | 0 | 1.03 | 0.04 | 0.07 |
| 5.45 | 0.30 | 0 | 0 | 0 | 0 | 1.88 | 1.83 | 1.78 | 0 | 0.82 | 2.14 | 0 | 2.73 | 0 | 0.43 |
| 5.55 | 4.08 | 0 | 0 | 0 | 0 | 4.42 | 5.45 | 3.26 | 0 | 3.82 | 3.56 | 0 | 4.60 | 0 | 1.48 |
| 5.65 | 9.92 | 0 | 0 | 0 | 0.02 | 5.94 | 7.65 | 3.99 | 0 | 7.50 | 4.20 | 0 | 5.44 | 0 | 2.33 |
| 5.75 | 4.44 | 0 | 0 | 0 | 0.29 | 4.33 | 4.74 | 3.59 | 0 | 5.43 | 3.45 | 0 | 4.83 | 0 | 1.52 |
| 5.85 | 0.34 | 0 | 0 | 0 | 1.87 | 1.69 | 1.38 | 2.13 | 0 | 1.25 | 1.70 | 0 | 2.91 | 0.03 | 0.45 |
| 5.95 | 0 | 0 | 0 | 0 | 5.19 | 0.36 | 0.19 | 0.82 | 0.05 | 0.12 | 0.67 | 0.03 | 1.19 | 0.18 | 0.08 |

At 725 K:

| r (Å) | Mo–Mo | Mo–Sr | Mo–Ba | Mo–Pb | Mo–O | Sr–Sr | Sr–Ba | Sr–Pb | Sr–O | Ba–Ba | Ba–Pb | Ba–O | Pb–Pb | Pb–O | O–O |
| --- | --- | --- | --- | --- | --- | --- | --- | --- | --- | --- | --- | --- | --- | --- | --- |
| 1.75 | 0 | 0 | 0 | 0 | 0.02 | 0 | 0 | 0 | 0 | 0 | 0 | 0 | 0 | 0 | 0 |
| 1.85 | 0 | 0 | 0 | 0 | 1.76 | 0 | 0 | 0 | 0 | 0 | 0 | 0 | 0 | 0 | 0 |
| 1.95 | 0 | 0 | 0 | 0 | 10.13 | 0 | 0 | 0 | 0 | 0 | 0 | 0 | 0 | 0 | 0 |
| 2.05 | 0 | 0 | 0 | 0 | 10.17 | 0 | 0 | 0 | 0 | 0 | 0 | 0 | 0 | 0 | 0 |
| 2.15 | 0 | 0 | 0 | 0 | 3.01 | 0 | 0 | 0 | 0 | 0 | 0 | 0 | 0 | 0.03 | 0 |
| 2.25 | 0 | 0 | 0 | 0 | 0.34 | 0 | 0 | 0 | 0.02 | 0 | 0 | 0 | 0 | 0.15 | 0 |
| 2.35 | 0 | 0 | 0 | 0 | 0.02 | 0 | 0 | 0 | 0.16 | 0 | 0 | 0.01 | 0 | 0.66 | 0 |
| 2.45 | 0 | 0 | 0 | 0 | 0 | 0 | 0 | 0 | 0.82 | 0 | 0 | 0.11 | 0 | 1.41 | 0.03 |
| 2.55 | 0 | 0 | 0 | 0 | 0 | 0 | 0 | 0 | 2.48 | 0 | 0 | 0.84 | 0 | 2.38 | 0.39 |
| 2.65 | 0 | 0 | 0 | 0 | 0 | 0 | 0 | 0 | 4.37 | 0 | 0 | 2.95 | 0 | 3.46 | 1.85 |
| 2.75 | 0 | 0 | 0 | 0 | 0 | 0 | 0 | 0 | 5.64 | 0 | 0 | 5.73 | 0 | 3.95 | 4.31 |
| 2.85 | 0 | 0 | 0 | 0 | 0 | 0 | 0 | 0 | 5.15 | 0 | 0 | 6.66 | 0 | 4.06 | 5.20 |
| 2.95 | 0 | 0 | 0 | 0.03 | 0 | 0 | 0 | 0 | 3.81 | 0 | 0 | 5.07 | 0 | 3.69 | 3.44 |
| 3.05 | 0 | 0.05 | 0 | 0.27 | 0 | 0 | 0 | 0 | 2.17 | 0 | 0 | 2.67 | 0 | 2.83 | 1.40 |
| 3.15 | 0 | 0.71 | 0.18 | 1.31 | 0 | 0 | 0 | 0 | 1.02 | 0 | 0 | 0.91 | 0 | 1.71 | 0.32 |
| 3.25 | 0 | 3.18 | 1.50 | 3.74 | 0 | 0 | 0 | 0 | 0.38 | 0 | 0 | 0.29 | 0 | 0.86 | 0.05 |
| 3.35 | 0 | 7.60 | 6.21 | 6.33 | 0 | 0 | 0.01 | 0.03 | 0.11 | 0 | 0 | 0.06 | 0.02 | 0.40 | 0.02 |
| 3.45 | 0 | 9.91 | 11.07 | 7.54 | 0 | 0 | 0.01 | 0.12 | 0.02 | 0 | 0.05 | 0.01 | 0.10 | 0.12 | 0.03 |
| 3.55 | 0 | 7.90 | 9.79 | 6.68 | 0 | 0.11 | 0.04 | 0.36 | 0 | 0.05 | 0.38 | 0 | 0.17 | 0.02 | 0.07 |
| 3.65 | 0.01 | 3.61 | 4.09 | 4.53 | 0 | 0.68 | 0.29 | 0.97 | 0 | 0.13 | 1.14 | 0 | 0.44 | 0 | 0.19 |
| 3.75 | 0.23 | 1.14 | 0.95 | 2.45 | 0 | 1.85 | 0.86 | 2.19 | 0 | 0.48 | 2.61 | 0 | 0.60 | 0 | 0.39 |
| 3.85 | 2.22 | 0.24 | 0.14 | 0.90 | 0 | 3.54 | 2.07 | 3.31 | 0 | 2.00 | 4.62 | 0 | 0.76 | 0 | 0.82 |
| 3.95 | 6.43 | 0.04 | 0.01 | 0.21 | 0.01 | 5.00 | 2.61 | 3.86 | 0 | 3.64 | 6.16 | 0 | 0.74 | 0 | 1.49 |
| 4.05 | 6.50 | 0 | 0 | 0.03 | 0.08 | 5.41 | 2.62 | 3.79 | 0 | 3.92 | 6.04 | 0 | 0.71 | 0 | 1.63 |
| 4.15 | 3.11 | 0 | 0 | 0 | 0.41 | 4.17 | 1.92 | 3.43 | 0 | 2.77 | 4.91 | 0 | 0.52 | 0 | 1.00 |
| 4.25 | 0.62 | 0 | 0 | 0 | 1.53 | 2.04 | 1.16 | 2.08 | 0 | 1.04 | 2.99 | 0 | 0.46 | 0.01 | 0.46 |
| 4.35 | 0.07 | 0 | 0 | 0 | 3.59 | 0.79 | 0.35 | 1.00 | 0.01 | 0.24 | 1.50 | 0 | 0.26 | 0.06 | 0.23 |
| 4.45 | 0 | 0 | 0 | 0 | 5.46 | 0.25 | 0.08 | 0.39 | 0.06 | 0.07 | 0.56 | 0.02 | 0.08 | 0.20 | 0.18 |
| 4.55 | 0 | 0 | 0 | 0 | 5.08 | 0.10 | 0.01 | 0.11 | 0.38 | 0 | 0.15 | 0.14 | 0.05 | 0.68 | 0.38 |
| 4.65 | 0 | 0 | 0 | 0 | 2.92 | 0.02 | 0 | 0.05 | 1.30 | 0 | 0.03 | 0.75 | 0.03 | 1.44 | 0.90 |
| 4.75 | 0 | 0 | 0 | 0 | 1.07 | 0 | 0 | 0 | 2.81 | 0 | 0 | 2.26 | 0 | 2.47 | 1.68 |
| 4.85 | 0 | 0 | 0 | 0 | 0.27 | 0 | 0 | 0 | 4.05 | 0 | 0 | 4.21 | 0.01 | 3.09 | 2.33 |
| 4.95 | 0 | 0 | 0 | 0 | 0.04 | 0.01 | 0 | 0.01 | 3.96 | 0 | 0 | 4.63 | 0.05 | 3.27 | 2.44 |
| 5.05 | 0 | 0 | 0 | 0 | 0.01 | 0.01 | 0 | 0.05 | 2.71 | 0 | 0.03 | 3.17 | 0.14 | 2.68 | 1.87 |
| 5.15 | 0 | 0 | 0 | 0 | 0 | 0.05 | 0.04 | 0.14 | 1.29 | 0 | 0.13 | 1.36 | 0.40 | 1.75 | 1.05 |
| 5.25 | 0 | 0 | 0 | 0 | 0 | 0.29 | 0.27 | 0.44 | 0.44 | 0.04 | 0.47 | 0.37 | 0.80 | 0.89 | 0.51 |
| 5.35 | 0.11 | 0 | 0 | 0 | 0 | 1.09 | 0.97 | 1.03 | 0.11 | 0.40 | 1.22 | 0.07 | 1.53 | 0.35 | 0.36 |
| 5.45 | 0.81 | 0 | 0 | 0 | 0 | 2.14 | 2.19 | 1.78 | 0.02 | 1.65 | 1.87 | 0.01 | 2.76 | 0.10 | 0.64 |
| 5.55 | 3.62 | 0 | 0 | 0 | 0.03 | 3.19 | 4.03 | 2.36 | 0 | 3.36 | 2.61 | 0 | 3.33 | 0.03 | 1.17 |
| 5.65 | 6.64 | 0 | 0 | 0 | 0.19 | 4.09 | 5.04 | 3.03 | 0 | 4.80 | 3.19 | 0 | 4.06 | 0.02 | 1.55 |
| 5.75 | 5.51 | 0 | 0 | 0 | 0.71 | 3.73 | 4.73 | 2.85 | 0.02 | 4.56 | 2.82 | 0.01 | 3.51 | 0.06 | 1.38 |
| 5.85 | 2.08 | 0 | 0 | 0 | 1.89 | 2.54 | 2.67 | 2.26 | 0.08 | 2.97 | 2.13 | 0.05 | 3.15 | 0.17 | 0.87 |
| 5.95 | 0.39 | 0 | 0 | 0 | 3.45 | 1.37 | 1.27 | 1.58 | 0.26 | 1.03 | 1.43 | 0.20 | 2.06 | 0.42 | 0.47 |

At 1150 K:

| r (Å) | Mo–Mo | Mo–Sr | Mo–Ba | Mo–Pb | Mo–O | Sr–Sr | Sr–Ba | Sr–Pb | Sr–O | Ba–Ba | Ba–Pb | Ba–O | Pb–Pb | Pb–O | O–O |
| --- | --- | --- | --- | --- | --- | --- | --- | --- | --- | --- | --- | --- | --- | --- | --- |
| 1.75 | 0 | 0 | 0 | 0 | 0.20 | 0 | 0 | 0 | 0 | 0 | 0 | 0 | 0 | 0 | 0 |
| 1.85 | 0 | 0 | 0 | 0 | 2.72 | 0 | 0 | 0 | 0 | 0 | 0 | 0 | 0 | 0 | 0 |
| 1.95 | 0 | 0 | 0 | 0 | 8.41 | 0 | 0 | 0 | 0 | 0 | 0 | 0 | 0 | 0 | 0 |
| 2.05 | 0 | 0 | 0 | 0 | 8.73 | 0 | 0 | 0 | 0 | 0 | 0 | 0 | 0 | 0.03 | 0 |
| 2.15 | 0 | 0 | 0 | 0 | 4.04 | 0 | 0 | 0 | 0.01 | 0 | 0 | 0 | 0 | 0.11 | 0 |
| 2.25 | 0 | 0 | 0 | 0 | 1.15 | 0 | 0 | 0 | 0.12 | 0 | 0 | 0.01 | 0 | 0.38 | 0 |
| 2.35 | 0 | 0 | 0 | 0 | 0.22 | 0 | 0 | 0 | 0.52 | 0 | 0 | 0.08 | 0 | 0.96 | 0.02 |
| 2.45 | 0 | 0 | 0 | 0 | 0.03 | 0 | 0 | 0 | 1.50 | 0 | 0 | 0.42 | 0 | 1.68 | 0.16 |
| 2.55 | 0 | 0 | 0 | 0 | 0 | 0 | 0 | 0 | 2.92 | 0 | 0 | 1.48 | 0 | 2.53 | 0.76 |
| 2.65 | 0 | 0 | 0 | 0 | 0 | 0 | 0 | 0 | 3.98 | 0 | 0 | 3.37 | 0 | 3.10 | 2.06 |
| 2.75 | 0 | 0 | 0 | 0 | 0 | 0 | 0 | 0 | 4.46 | 0 | 0 | 4.71 | 0 | 3.46 | 3.57 |
| 2.85 | 0 | 0 | 0 | 0 | 0 | 0 | 0 | 0 | 4.21 | 0 | 0 | 5.33 | 0 | 3.53 | 4.15 |
| 2.95 | 0 | 0.02 | 0.01 | 0.12 | 0 | 0 | 0 | 0 | 3.42 | 0 | 0 | 4.36 | 0 | 3.15 | 3.33 |
| 3.05 | 0 | 0.31 | 0.03 | 0.62 | 0 | 0 | 0 | 0 | 2.39 | 0 | 0 | 2.94 | 0 | 2.64 | 1.89 |
| 3.15 | 0 | 1.46 | 0.49 | 1.71 | 0 | 0 | 0 | 0 | 1.47 | 0 | 0 | 1.64 | 0 | 1.89 | 0.79 |
| 3.25 | 0 | 3.73 | 2.20 | 3.67 | 0 | 0 | 0 | 0.02 | 0.74 | 0 | 0.02 | 0.70 | 0 | 1.23 | 0.27 |
| 3.35 | 0 | 6.56 | 5.74 | 5.66 | 0 | 0.09 | 0 | 0.08 | 0.41 | 0 | 0.03 | 0.29 | 0.09 | 0.69 | 0.10 |
| 3.45 | 0 | 7.62 | 9.07 | 6.48 | 0 | 0.08 | 0.06 | 0.28 | 0.14 | 0.02 | 0.14 | 0.10 | 0.07 | 0.34 | 0.08 |
| 3.55 | 0 | 6.94 | 8.22 | 6.15 | 0 | 0.46 | 0.12 | 0.67 | 0.06 | 0.05 | 0.58 | 0.02 | 0.34 | 0.13 | 0.14 |
| 3.65 | 0.03 | 4.55 | 5.31 | 4.52 | 0 | 0.87 | 0.52 | 1.27 | 0.01 | 0.20 | 1.54 | 0.01 | 0.41 | 0.04 | 0.25 |
| 3.75 | 0.47 | 2.13 | 2.22 | 2.93 | 0 | 2.07 | 0.88 | 2.22 | 0.01 | 0.98 | 2.93 | 0 | 0.50 | 0.01 | 0.44 |
| 3.85 | 2.45 | 0.93 | 0.59 | 1.44 | 0.01 | 3.21 | 1.70 | 3.00 | 0 | 2.05 | 4.28 | 0 | 0.57 | 0.01 | 0.78 |
| 3.95 | 5.22 | 0.24 | 0.15 | 0.64 | 0.06 | 4.10 | 2.29 | 3.24 | 0 | 2.86 | 4.89 | 0 | 0.57 | 0 | 1.16 |
| 4.05 | 5.59 | 0.06 | 0.03 | 0.20 | 0.24 | 4.08 | 2.25 | 3.25 | 0 | 3.04 | 5.25 | 0 | 0.75 | 0 | 1.32 |
| 4.15 | 3.65 | 0.01 | 0 | 0.05 | 0.73 | 3.83 | 1.86 | 2.73 | 0 | 2.75 | 4.31 | 0 | 0.58 | 0.01 | 1.05 |
| 4.25 | 1.41 | 0 | 0 | 0.01 | 1.71 | 2.72 | 1.27 | 2.15 | 0.01 | 1.34 | 3.48 | 0 | 0.41 | 0.04 | 0.65 |
| 4.35 | 0.41 | 0 | 0 | 0 | 3.17 | 1.55 | 0.71 | 1.39 | 0.05 | 0.75 | 2.12 | 0.02 | 0.31 | 0.12 | 0.41 |
| 4.45 | 0.06 | 0 | 0 | 0 | 4.28 | 0.69 | 0.26 | 0.84 | 0.24 | 0.26 | 1.05 | 0.08 | 0.19 | 0.37 | 0.39 |
| 4.55 | 0.01 | 0 | 0 | 0 | 4.31 | 0.23 | 0.10 | 0.45 | 0.66 | 0.09 | 0.43 | 0.33 | 0.10 | 0.79 | 0.59 |
| 4.65 | 0 | 0 | 0 | 0 | 3.18 | 0.08 | 0.04 | 0.15 | 1.45 | 0.02 | 0.18 | 1.02 | 0.05 | 1.49 | 0.98 |
| 4.75 | 0 | 0 | 0 | 0 | 1.78 | 0.02 | 0 | 0.04 | 2.43 | 0 | 0.06 | 2.09 | 0.01 | 2.16 | 1.48 |
| 4.85 | 0 | 0 | 0 | 0 | 0.77 | 0 | 0 | 0.05 | 3.23 | 0.01 | 0.02 | 3.33 | 0.02 | 2.66 | 1.87 |
| 4.95 | 0 | 0 | 0 | 0 | 0.26 | 0.01 | 0.01 | 0.04 | 3.27 | 0 | 0.02 | 3.67 | 0.08 | 2.73 | 2.00 |
| 5.05 | 0 | 0 | 0 | 0 | 0.07 | 0.10 | 0.05 | 0.11 | 2.62 | 0.01 | 0.09 | 3.15 | 0.28 | 2.49 | 1.72 |
| 5.15 | 0 | 0 | 0 | 0 | 0.02 | 0.32 | 0.19 | 0.33 | 1.74 | 0.08 | 0.29 | 1.95 | 0.57 | 1.87 | 1.29 |
| 5.25 | 0.04 | 0 | 0 | 0 | 0 | 0.60 | 0.50 | 0.63 | 0.96 | 0.21 | 0.61 | 0.95 | 1.05 | 1.24 | 0.86 |
| 5.35 | 0.28 | 0 | 0 | 0 | 0.01 | 1.09 | 1.32 | 1.13 | 0.40 | 0.72 | 0.99 | 0.34 | 1.49 | 0.69 | 0.68 |
| 5.45 | 1.11 | 0 | 0 | 0 | 0.03 | 1.85 | 2.32 | 1.54 | 0.14 | 1.75 | 1.68 | 0.10 | 2.52 | 0.30 | 0.78 |
| 5.55 | 3.08 | 0 | 0 | 0 | 0.11 | 2.74 | 3.27 | 2.16 | 0.05 | 2.84 | 2.34 | 0.03 | 2.84 | 0.13 | 1.01 |
| 5.65 | 5.02 | 0 | 0 | 0 | 0.33 | 3.24 | 3.75 | 2.36 | 0.03 | 3.74 | 2.62 | 0.01 | 3.16 | 0.08 | 1.22 |
| 5.75 | 5.04 | 0 | 0 | 0 | 0.83 | 3.09 | 3.62 | 2.64 | 0.07 | 3.87 | 2.63 | 0.05 | 3.40 | 0.12 | 1.20 |
| 5.85 | 3.16 | 0 | 0 | 0.01 | 1.73 | 2.49 | 3.14 | 2.07 | 0.18 | 3.00 | 2.12 | 0.13 | 3.08 | 0.26 | 0.97 |
| 5.95 | 1.20 | 0 | 0 | 0.02 | 2.71 | 1.90 | 1.98 | 1.65 | 0.38 | 1.69 | 1.65 | 0.33 | 1.97 | 0.48 | 0.73 |

At 1550 K:

| r (Å) | Mo–Mo | Mo–Sr | Mo–Ba | Mo–Pb | Mo–O | Sr–Sr | Sr–Ba | Sr–Pb | Sr–O | Ba–Ba | Ba–Pb | Ba–O | Pb–Pb | Pb–O | O–O |
| --- | --- | --- | --- | --- | --- | --- | --- | --- | --- | --- | --- | --- | --- | --- | --- |
| 1.65 | 0 | 0 | 0 | 0 | 0.02 | 0 | 0 | 0 | 0 | 0 | 0 | 0 | 0 | 0 | 0 |
| 1.75 | 0 | 0 | 0 | 0 | 0.46 | 0 | 0 | 0 | 0 | 0 | 0 | 0 | 0 | 0 | 0 |
| 1.85 | 0 | 0 | 0 | 0 | 3.29 | 0 | 0 | 0 | 0 | 0 | 0 | 0 | 0 | 0 | 0 |
| 1.95 | 0 | 0 | 0 | 0 | 7.36 | 0 | 0 | 0 | 0 | 0 | 0 | 0 | 0 | 0 | 0 |
| 2.05 | 0 | 0 | 0 | 0 | 7.42 | 0 | 0 | 0 | 0 | 0 | 0 | 0 | 0 | 0.04 | 0 |
| 2.15 | 0 | 0 | 0 | 0 | 4.33 | 0 | 0 | 0 | 0.05 | 0 | 0 | 0 | 0 | 0.28 | 0 |
| 2.25 | 0 | 0 | 0 | 0 | 1.87 | 0 | 0 | 0 | 0.29 | 0 | 0 | 0.04 | 0 | 0.69 | 0.01 |
| 2.35 | 0 | 0 | 0 | 0 | 0.61 | 0 | 0 | 0 | 0.90 | 0 | 0 | 0.23 | 0 | 1.31 | 0.08 |
| 2.45 | 0 | 0 | 0 | 0 | 0.16 | 0 | 0 | 0 | 1.85 | 0 | 0 | 0.85 | 0 | 1.83 | 0.32 |
| 2.55 | 0 | 0 | 0 | 0 | 0.05 | 0 | 0 | 0 | 2.88 | 0 | 0 | 1.91 | 0 | 2.34 | 0.97 |
| 2.65 | 0 | 0 | 0 | 0 | 0.01 | 0 | 0 | 0 | 3.66 | 0 | 0 | 3.37 | 0 | 2.90 | 2.05 |
| 2.75 | 0 | 0 | 0 | 0 | 0 | 0 | 0 | 0 | 3.88 | 0 | 0 | 4.13 | 0 | 3.08 | 3.16 |
| 2.85 | 0 | 0.01 | 0.01 | 0.07 | 0 | 0 | 0 | 0 | 3.62 | 0 | 0 | 4.30 | 0 | 2.92 | 3.46 |
| 2.95 | 0 | 0.10 | 0.03 | 0.25 | 0 | 0 | 0 | 0 | 3.18 | 0 | 0 | 3.90 | 0 | 2.89 | 3.01 |
| 3.05 | 0 | 0.60 | 0.19 | 0.87 | 0 | 0 | 0 | 0 | 2.45 | 0 | 0 | 2.87 | 0 | 2.48 | 2.08 |
| 3.15 | 0 | 1.68 | 0.81 | 2.05 | 0 | 0 | 0 | 0 | 1.61 | 0 | 0.01 | 1.94 | 0.04 | 1.97 | 1.16 |
| 3.25 | 0 | 3.58 | 2.54 | 3.59 | 0 | 0.02 | 0 | 0.07 | 1.03 | 0 | 0.02 | 1.13 | 0 | 1.39 | 0.56 |
| 3.35 | 0 | 5.87 | 5.39 | 4.97 | 0 | 0.05 | 0.03 | 0.15 | 0.63 | 0.02 | 0.11 | 0.56 | 0.07 | 0.92 | 0.27 |
| 3.45 | 0 | 6.70 | 7.34 | 5.65 | 0 | 0.13 | 0.05 | 0.24 | 0.30 | 0.07 | 0.38 | 0.26 | 0.15 | 0.56 | 0.17 |
| 3.55 | 0 | 6.37 | 7.39 | 5.51 | 0 | 0.55 | 0.18 | 0.79 | 0.15 | 0.23 | 0.90 | 0.09 | 0.24 | 0.31 | 0.20 |
| 3.65 | 0.11 | 4.73 | 5.51 | 4.57 | 0 | 1.03 | 0.49 | 1.32 | 0.06 | 0.46 | 1.82 | 0.04 | 0.30 | 0.14 | 0.30 |
| 3.75 | 0.72 | 2.84 | 3.10 | 3.26 | 0.02 | 1.86 | 0.96 | 2.08 | 0.03 | 1.01 | 2.62 | 0.01 | 0.41 | 0.06 | 0.46 |
| 3.85 | 2.41 | 1.44 | 1.32 | 1.96 | 0.04 | 2.90 | 1.47 | 2.63 | 0.01 | 1.80 | 3.60 | 0 | 0.71 | 0.02 | 0.69 |
| 3.95 | 4.32 | 0.55 | 0.43 | 1.00 | 0.15 | 3.89 | 2.28 | 3.15 | 0 | 2.28 | 4.51 | 0 | 0.65 | 0.01 | 1.00 |
| 4.05 | 4.94 | 0.22 | 0.14 | 0.42 | 0.39 | 3.87 | 2.00 | 2.89 | 0 | 2.69 | 4.70 | 0 | 0.62 | 0.01 | 1.09 |
| 4.15 | 3.72 | 0.04 | 0.03 | 0.16 | 0.94 | 3.35 | 1.79 | 2.66 | 0.01 | 2.15 | 4.27 | 0 | 0.55 | 0.02 | 0.97 |
| 4.25 | 2.02 | 0.01 | 0 | 0.07 | 1.79 | 2.82 | 1.33 | 2.14 | 0.04 | 1.69 | 3.18 | 0.02 | 0.38 | 0.06 | 0.79 |
| 4.35 | 0.80 | 0 | 0 | 0.01 | 2.74 | 1.77 | 0.82 | 1.70 | 0.12 | 1.16 | 2.50 | 0.05 | 0.27 | 0.21 | 0.60 |
| 4.45 | 0.27 | 0 | 0 | 0 | 3.52 | 1.06 | 0.44 | 1.06 | 0.34 | 0.61 | 1.36 | 0.19 | 0.20 | 0.47 | 0.58 |
| 4.55 | 0.05 | 0 | 0 | 0 | 3.68 | 0.57 | 0.16 | 0.58 | 0.77 | 0.20 | 0.84 | 0.49 | 0.14 | 0.86 | 0.73 |
| 4.65 | 0.01 | 0 | 0 | 0 | 3.11 | 0.19 | 0.11 | 0.25 | 1.44 | 0.06 | 0.45 | 1.10 | 0.12 | 1.43 | 1.01 |
| 4.75 | 0 | 0 | 0 | 0 | 2.15 | 0.09 | 0.03 | 0.17 | 2.18 | 0.04 | 0.15 | 1.95 | 0.09 | 1.93 | 1.33 |
| 4.85 | 0 | 0 | 0 | 0 | 1.25 | 0.03 | 0.01 | 0.08 | 2.68 | 0 | 0.08 | 2.74 | 0.15 | 2.30 | 1.55 |
| 4.95 | 0 | 0 | 0 | 0 | 0.58 | 0.03 | 0.03 | 0.07 | 2.86 | 0 | 0.08 | 3.07 | 0.22 | 2.40 | 1.68 |
| 5.05 | 0 | 0 | 0 | 0 | 0.23 | 0.14 | 0.10 | 0.17 | 2.51 | 0.04 | 0.17 | 2.84 | 0.33 | 2.28 | 1.55 |
| 5.15 | 0.02 | 0 | 0 | 0 | 0.08 | 0.34 | 0.25 | 0.37 | 1.91 | 0.07 | 0.30 | 2.19 | 0.59 | 1.90 | 1.35 |
| 5.25 | 0.09 | 0 | 0 | 0 | 0.03 | 0.58 | 0.58 | 0.66 | 1.27 | 0.34 | 0.72 | 1.35 | 1.15 | 1.41 | 1.10 |
| 5.35 | 0.38 | 0 | 0 | 0 | 0.03 | 1.10 | 1.44 | 1.03 | 0.69 | 0.82 | 1.12 | 0.69 | 1.42 | 0.92 | 0.92 |
| 5.45 | 1.25 | 0 | 0 | 0 | 0.07 | 2.02 | 2.17 | 1.57 | 0.32 | 1.62 | 1.53 | 0.32 | 2.20 | 0.55 | 0.89 |
| 5.55 | 2.57 | 0 | 0 | 0 | 0.18 | 2.39 | 2.79 | 1.81 | 0.15 | 2.43 | 1.85 | 0.12 | 2.87 | 0.31 | 0.98 |
| 5.65 | 4.06 | 0 | 0 | 0 | 0.42 | 2.60 | 3.32 | 2.06 | 0.09 | 3.04 | 2.29 | 0.08 | 2.65 | 0.19 | 1.08 |
| 5.75 | 4.48 | 0 | 0 | 0 | 0.88 | 2.82 | 3.36 | 2.33 | 0.13 | 3.55 | 2.29 | 0.10 | 2.86 | 0.21 | 1.07 |
| 5.85 | 3.54 | 0 | 0 | 0.02 | 1.54 | 2.43 | 2.86 | 2.19 | 0.24 | 2.92 | 2.15 | 0.21 | 2.77 | 0.32 | 0.99 |
| 5.95 | 1.92 | 0.01 | 0 | 0.04 | 2.23 | 2.06 | 2.26 | 1.63 | 0.42 | 2.07 | 1.67 | 0.38 | 2.26 | 0.49 | 0.86 |

At 1975 K:

| r (Å) | Mo–Mo | Mo–Sr | Mo–Ba | Mo–Pb | Mo–O | Sr–Sr | Sr–Ba | Sr–Pb | Sr–O | Ba–Ba | Ba–Pb | Ba–O | Pb–Pb | Pb–O | O–O |
| --- | --- | --- | --- | --- | --- | --- | --- | --- | --- | --- | --- | --- | --- | --- | --- |
| 1.65 | 0 | 0 | 0 | 0 | 0.05 | 0 | 0 | 0 | 0 | 0 | 0 | 0 | 0 | 0 | 0 |
| 1.75 | 0 | 0 | 0 | 0 | 0.85 | 0 | 0 | 0 | 0 | 0 | 0 | 0 | 0 | 0 | 0 |
| 1.85 | 0 | 0 | 0 | 0 | 3.48 | 0 | 0 | 0 | 0 | 0 | 0 | 0 | 0 | 0 | 0 |
| 1.95 | 0 | 0 | 0 | 0 | 6.44 | 0 | 0 | 0 | 0 | 0 | 0 | 0 | 0 | 0 | 0 |
| 2.05 | 0 | 0 | 0 | 0 | 6.59 | 0 | 0 | 0 | 0 | 0 | 0 | 0 | 0 | 0.11 | 0 |
| 2.15 | 0 | 0 | 0 | 0 | 4.33 | 0 | 0 | 0 | 0.12 | 0 | 0 | 0 | 0 | 0.40 | 0 |
| 2.25 | 0 | 0 | 0 | 0 | 2.33 | 0 | 0 | 0 | 0.42 | 0 | 0 | 0.06 | 0 | 0.91 | 0.03 |
| 2.35 | 0 | 0 | 0 | 0 | 1.01 | 0 | 0 | 0 | 1.10 | 0 | 0 | 0.34 | 0 | 1.44 | 0.14 |
| 2.45 | 0 | 0 | 0 | 0 | 0.43 | 0 | 0 | 0 | 2.11 | 0 | 0 | 1.01 | 0 | 1.89 | 0.44 |
| 2.55 | 0 | 0 | 0 | 0.01 | 0.15 | 0 | 0 | 0 | 2.81 | 0 | 0 | 2.03 | 0 | 2.44 | 1.07 |
| 2.65 | 0 | 0 | 0 | 0 | 0.05 | 0 | 0 | 0 | 3.40 | 0 | 0 | 3.11 | 0 | 2.53 | 1.95 |
| 2.75 | 0 | 0 | 0 | 0.03 | 0.02 | 0 | 0 | 0 | 3.56 | 0 | 0 | 3.82 | 0 | 2.79 | 2.74 |
| 2.85 | 0 | 0.04 | 0 | 0.10 | 0 | 0 | 0 | 0 | 3.21 | 0 | 0 | 4.02 | 0 | 2.73 | 3.10 |
| 2.95 | 0 | 0.18 | 0.04 | 0.39 | 0 | 0 | 0 | 0 | 2.92 | 0 | 0 | 3.51 | 0 | 2.63 | 2.79 |
| 3.05 | 0 | 0.75 | 0.30 | 1.01 | 0 | 0 | 0 | 0.01 | 2.34 | 0 | 0 | 2.86 | 0 | 2.26 | 2.16 |
| 3.15 | 0 | 1.81 | 0.95 | 2.17 | 0 | 0.04 | 0 | 0.02 | 1.74 | 0 | 0.01 | 2.03 | 0 | 1.89 | 1.41 |
| 3.25 | 0 | 3.42 | 2.56 | 3.36 | 0 | 0 | 0 | 0.06 | 1.24 | 0 | 0.09 | 1.35 | 0.06 | 1.52 | 0.82 |
| 3.35 | 0 | 5.09 | 4.82 | 4.43 | 0 | 0.16 | 0.02 | 0.29 | 0.83 | 0 | 0.18 | 0.84 | 0.13 | 1.13 | 0.46 |
| 3.45 | 0 | 5.98 | 6.49 | 5.18 | 0 | 0.27 | 0.04 | 0.53 | 0.51 | 0.07 | 0.44 | 0.46 | 0.22 | 0.77 | 0.29 |
| 3.55 | 0.02 | 5.80 | 6.75 | 4.97 | 0 | 0.79 | 0.27 | 0.93 | 0.27 | 0.29 | 0.98 | 0.24 | 0.16 | 0.44 | 0.26 |
| 3.65 | 0.20 | 4.91 | 5.52 | 4.27 | 0.01 | 1.31 | 0.53 | 1.31 | 0.16 | 0.52 | 1.77 | 0.11 | 0.24 | 0.27 | 0.32 |
| 3.75 | 0.85 | 3.22 | 3.74 | 3.36 | 0.03 | 1.92 | 0.82 | 1.90 | 0.07 | 0.76 | 2.73 | 0.03 | 0.48 | 0.15 | 0.46 |
| 3.85 | 2.14 | 2.04 | 1.89 | 2.37 | 0.09 | 2.56 | 1.32 | 2.35 | 0.03 | 1.67 | 3.19 | 0.01 | 0.41 | 0.06 | 0.65 |
| 3.95 | 3.68 | 0.99 | 0.91 | 1.50 | 0.21 | 3.13 | 1.91 | 2.53 | 0.01 | 2.06 | 3.92 | 0 | 0.47 | 0.04 | 0.85 |
| 4.05 | 4.32 | 0.44 | 0.36 | 0.84 | 0.47 | 3.21 | 1.82 | 2.60 | 0.01 | 2.69 | 4.02 | 0 | 0.53 | 0.03 | 0.94 |
| 4.15 | 3.68 | 0.21 | 0.12 | 0.36 | 0.97 | 3.31 | 1.80 | 2.60 | 0.02 | 2.20 | 4.13 | 0.01 | 0.59 | 0.05 | 0.96 |
| 4.25 | 2.47 | 0.06 | 0.02 | 0.20 | 1.60 | 2.63 | 1.41 | 2.18 | 0.07 | 1.83 | 3.38 | 0.03 | 0.44 | 0.12 | 0.84 |
| 4.35 | 1.31 | 0.03 | 0.01 | 0.05 | 2.41 | 1.95 | 1.05 | 1.65 | 0.19 | 1.14 | 2.61 | 0.09 | 0.33 | 0.29 | 0.72 |
| 4.45 | 0.57 | 0 | 0 | 0.03 | 3.03 | 1.37 | 0.63 | 1.16 | 0.43 | 0.69 | 1.77 | 0.22 | 0.32 | 0.54 | 0.71 |
| 4.55 | 0.21 | 0 | 0 | 0.01 | 3.32 | 0.79 | 0.29 | 0.77 | 0.82 | 0.49 | 1.19 | 0.53 | 0.25 | 0.84 | 0.79 |
| 4.65 | 0.06 | 0 | 0 | 0 | 2.99 | 0.52 | 0.18 | 0.58 | 1.33 | 0.16 | 0.77 | 1.02 | 0.15 | 1.27 | 0.99 |
| 4.75 | 0.02 | 0 | 0 | 0 | 2.34 | 0.28 | 0.06 | 0.35 | 1.81 | 0.03 | 0.36 | 1.69 | 0.15 | 1.68 | 1.21 |
| 4.85 | 0 | 0 | 0 | 0 | 1.59 | 0.13 | 0.05 | 0.25 | 2.34 | 0.02 | 0.17 | 2.33 | 0.16 | 2.00 | 1.40 |
| 4.95 | 0 | 0 | 0 | 0 | 0.92 | 0.21 | 0.05 | 0.20 | 2.45 | 0 | 0.15 | 2.78 | 0.36 | 2.18 | 1.47 |
| 5.05 | 0.01 | 0 | 0 | 0 | 0.49 | 0.21 | 0.15 | 0.25 | 2.38 | 0.07 | 0.20 | 2.68 | 0.51 | 2.09 | 1.47 |
| 5.15 | 0.04 | 0 | 0 | 0 | 0.24 | 0.47 | 0.37 | 0.44 | 2.02 | 0.18 | 0.34 | 2.23 | 0.78 | 1.91 | 1.35 |
| 5.25 | 0.15 | 0 | 0 | 0 | 0.10 | 0.64 | 0.67 | 0.72 | 1.47 | 0.43 | 0.60 | 1.66 | 0.96 | 1.50 | 1.19 |
| 5.35 | 0.43 | 0 | 0 | 0 | 0.07 | 1.12 | 1.20 | 1.07 | 1.00 | 0.86 | 1.01 | 1.01 | 1.45 | 1.11 | 1.05 |
| 5.45 | 1.16 | 0 | 0 | 0 | 0.11 | 1.54 | 1.76 | 1.26 | 0.60 | 1.49 | 1.39 | 0.55 | 1.86 | 0.81 | 0.99 |
| 5.55 | 2.17 | 0 | 0 | 0 | 0.21 | 2.04 | 2.42 | 1.63 | 0.33 | 1.98 | 1.70 | 0.28 | 2.31 | 0.52 | 1.00 |
| 5.65 | 3.26 | 0 | 0 | 0 | 0.45 | 2.34 | 2.90 | 1.89 | 0.23 | 2.64 | 1.93 | 0.17 | 2.38 | 0.37 | 1.02 |
| 5.75 | 3.81 | 0 | 0 | 0.01 | 0.82 | 2.61 | 3.01 | 1.79 | 0.21 | 2.90 | 2.21 | 0.17 | 2.68 | 0.32 | 1.04 |
| 5.85 | 3.59 | 0.01 | 0 | 0.02 | 1.32 | 2.24 | 2.85 | 1.89 | 0.28 | 3.03 | 2.05 | 0.22 | 2.49 | 0.37 | 0.99 |
| 5.95 | 2.49 | 0.03 | 0 | 0.08 | 1.85 | 2.04 | 2.38 | 1.79 | 0.42 | 2.13 | 1.65 | 0.41 | 2.31 | 0.48 | 0.93 |

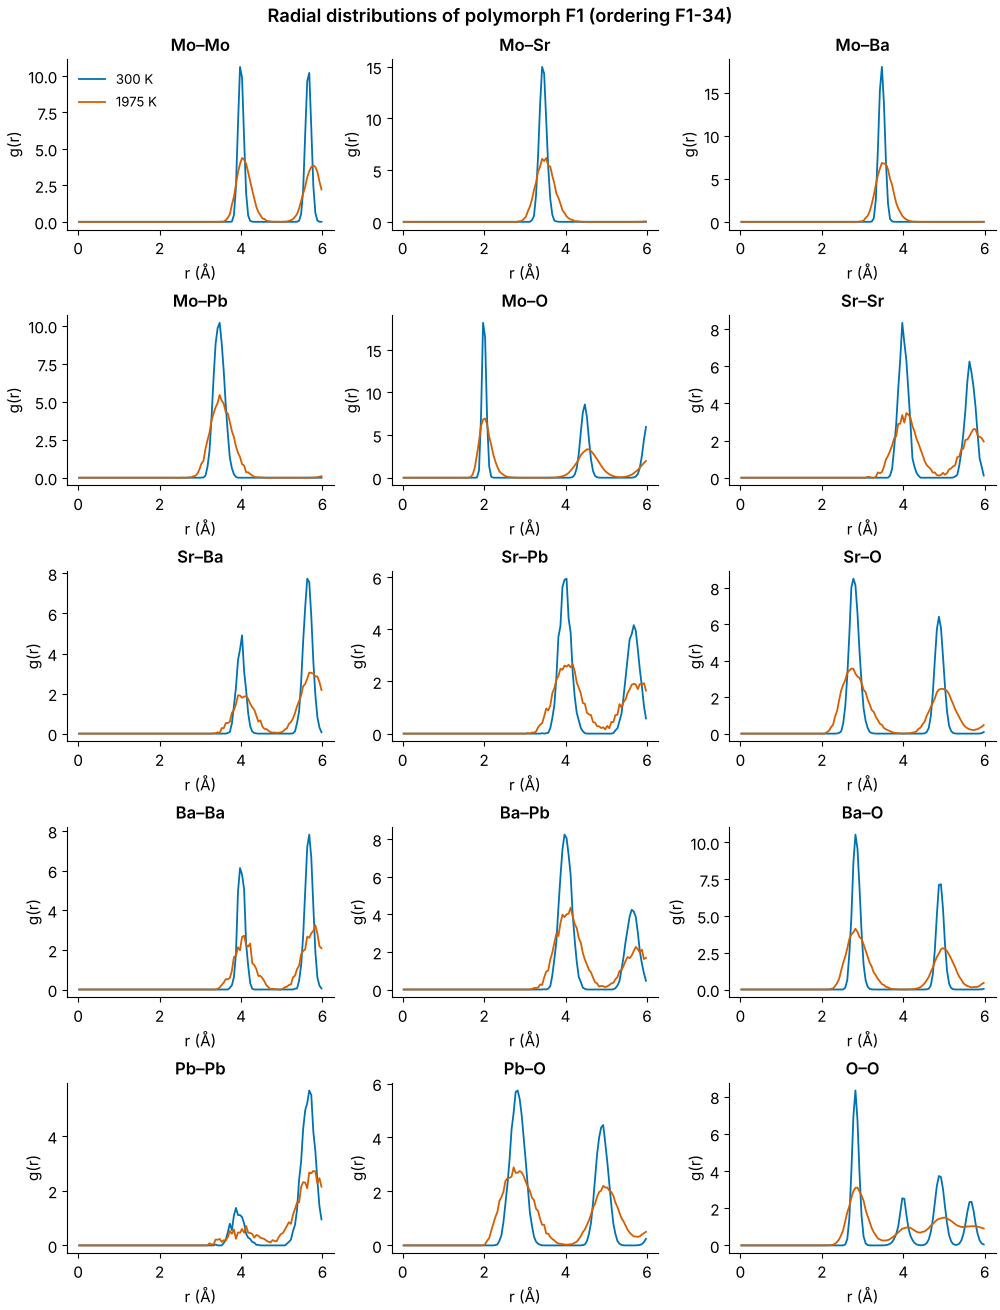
The radial distribution of each pair of elements in polymorph F1 (ordering F1-34), at 300 and 1975 K.

The number of neighbours is the integral of 4πr²ρ g(r) out to the minimum after the first peak, on the finer steps. A peak under 0.8 doesn't count, and a pair is left out unless g(r), smoothed, then falls to under 1 and under 0.6 of the peak within the range gathered.

| T (K) | Pair | Peak (Å) | Height | Minimum (Å) | Of the second round the first | Of the first round the second |
| --- | --- | --- | --- | --- | --- | --- |
| 300 | Mo–Mo | 3.98 | 10.6 | 4.45 | 6.00 | 6.00 |
| 725 | Mo–Mo | 3.98 | 7.4 | 4.60 | 6.00 | 6.00 |
| 1150 | Mo–Mo | 4.03 | 5.9 | 4.75 | 6.00 | 6.00 |
| 1550 | Mo–Mo | 4.03 | 5.1 | 4.95 | 6.00 | 6.00 |
| 1975 | Mo–Mo | 4.03 | 4.4 | 4.95 | 6.00 | 6.00 |
| 300 | Mo–Sr | 3.43 | 15.0 | 4.00 | 2.67 | 8.00 |
| 725 | Mo–Sr | 3.43 | 10.0 | 4.20 | 2.67 | 8.00 |
| 1150 | Mo–Sr | 3.43 | 7.9 | 4.45 | 2.67 | 8.00 |
| 1550 | Mo–Sr | 3.43 | 6.8 | 4.60 | 2.67 | 8.00 |
| 1975 | Mo–Sr | 3.53 | 6.2 | 4.65 | 2.67 | 8.00 |
| 300 | Mo–Ba | 3.48 | 18.0 | 3.95 | 2.67 | 8.00 |
| 725 | Mo–Ba | 3.48 | 11.8 | 4.10 | 2.67 | 8.00 |
| 1150 | Mo–Ba | 3.48 | 9.3 | 4.30 | 2.67 | 8.00 |
| 1550 | Mo–Ba | 3.53 | 7.5 | 4.45 | 2.67 | 8.00 |
| 1975 | Mo–Ba | 3.48 | 6.8 | 4.55 | 2.67 | 8.00 |
| 300 | Mo–Pb | 3.48 | 10.2 | 4.10 | 2.67 | 8.00 |
| 725 | Mo–Pb | 3.43 | 7.6 | 4.30 | 2.67 | 8.00 |
| 1150 | Mo–Pb | 3.43 | 6.5 | 4.50 | 2.67 | 8.00 |
| 1550 | Mo–Pb | 3.43 | 5.6 | 4.60 | 2.67 | 8.00 |
| 1975 | Mo–Pb | 3.48 | 5.4 | 4.80 | 2.67 | 8.00 |
| 300 | Mo–O | 1.98 | 18.1 | 2.40 | 6.00 | 2.00 |
| 725 | Mo–O | 1.98 | 12.3 | 2.60 | 6.00 | 2.00 |
| 1150 | Mo–O | 2.02 | 9.8 | 2.75 | 6.00 | 2.00 |
| 1550 | Mo–O | 1.98 | 8.1 | 3.00 | 6.00 | 2.00 |
| 1975 | Mo–O | 2.02 | 6.9 | 3.25 | 6.00 | 2.00 |
| 300 | Sr–Sr | 3.98 | 8.3 | 4.55 | 2.50 | 2.50 |
| 725 | Sr–Sr | 4.03 | 5.5 | 4.85 | 2.50 | 2.50 |
| 1150 | Sr–Sr | 4.03 | 4.3 | 4.90 | 2.50 | 2.50 |
| 1550 | Sr–Sr | 3.98 | 4.0 | 4.95 | 2.50 | 2.50 |
| 1975 | Sr–Sr | 4.08 | 3.5 | 4.90 | 2.49 | 2.49 |
| 300 | Sr–Ba | 4.03 | 4.9 | 4.55 | 1.25 | 1.25 |
| 725 | Sr–Ba | 3.98 | 2.8 | 4.70 | 1.25 | 1.25 |
| 1150 | Sr–Ba | 3.98 | 2.4 | 4.85 | 1.25 | 1.25 |
| 1550 | Sr–Ba | 3.98 | 2.4 | 4.90 | 1.25 | 1.25 |
| 1975 | Sr–Ba | 3.93 | 1.9 | 4.90 | 1.25 | 1.25 |
| 300 | Sr–Pb | 4.03 | 5.9 | 4.65 | 2.25 | 2.25 |
| 725 | Sr–Pb | 4.08 | 3.9 | 4.85 | 2.25 | 2.25 |
| 1150 | Sr–Pb | 3.93 | 3.4 | 4.90 | 2.25 | 2.25 |
| 1550 | Sr–Pb | 3.93 | 3.3 | 4.95 | 2.26 | 2.26 |
| 1975 | Sr–Pb | 4.17 | 2.7 | 5.00 | 2.27 | 2.27 |
| 300 | Sr–O | 2.78 | 8.5 | 3.45 | 12.00 | 1.33 |
| 725 | Sr–O | 2.78 | 5.7 | 3.85 | 12.00 | 1.33 |
| 1150 | Sr–O | 2.78 | 4.5 | 4.10 | 12.00 | 1.33 |
| 1550 | Sr–O | 2.73 | 3.9 | 4.05 | 12.00 | 1.33 |
| 1975 | Sr–O | 2.73 | 3.6 | 4.05 | 12.00 | 1.33 |
| 300 | Ba–Ba | 3.98 | 6.1 | 4.45 | 1.50 | 1.50 |
| 725 | Ba–Ba | 4.03 | 4.4 | 4.65 | 1.50 | 1.50 |
| 1150 | Ba–Ba | 4.03 | 3.1 | 5.00 | 1.50 | 1.50 |
| 1550 | Ba–Ba | 4.08 | 2.9 | 4.95 | 1.50 | 1.50 |
| 1975 | Ba–Ba | 4.08 | 2.7 | 4.95 | 1.50 | 1.50 |
| 300 | Ba–Pb | 3.98 | 8.2 | 4.65 | 3.25 | 3.25 |
| 725 | Ba–Pb | 3.98 | 6.4 | 4.90 | 3.25 | 3.25 |
| 1150 | Ba–Pb | 4.03 | 5.4 | 4.90 | 3.25 | 3.25 |
| 1550 | Ba–Pb | 4.08 | 4.9 | 4.90 | 3.25 | 3.25 |
| 1975 | Ba–Pb | 4.12 | 4.4 | 4.95 | 3.26 | 3.26 |
| 300 | Ba–O | 2.83 | 10.5 | 3.45 | 12.00 | 1.33 |
| 725 | Ba–O | 2.83 | 6.9 | 3.75 | 12.00 | 1.33 |
| 1150 | Ba–O | 2.83 | 5.5 | 3.85 | 12.00 | 1.33 |
| 1550 | Ba–O | 2.83 | 4.4 | 4.05 | 12.00 | 1.33 |
| 1975 | Ba–O | 2.83 | 4.1 | 4.00 | 12.00 | 1.33 |
| 300 | Pb–Pb | 3.88 | 1.4 | 4.60 | 0.50 | 0.50 |
| 300 | Pb–O | 2.83 | 5.7 | 3.60 | 12.00 | 1.33 |
| 725 | Pb–O | 2.83 | 4.1 | 3.90 | 12.00 | 1.33 |
| 1150 | Pb–O | 2.83 | 3.6 | 4.00 | 12.00 | 1.33 |
| 1550 | Pb–O | 2.78 | 3.1 | 4.05 | 12.00 | 1.33 |
| 1975 | Pb–O | 2.73 | 2.9 | 4.05 | 12.00 | 1.33 |
| 300 | O–O | 2.83 | 8.3 | 3.35 | 8.00 | 8.00 |
| 725 | O–O | 2.83 | 5.4 | 3.40 | 8.01 | 8.01 |
| 1150 | O–O | 2.83 | 4.2 | 3.45 | 8.04 | 8.04 |
| 1550 | O–O | 2.83 | 3.5 | 3.50 | 8.11 | 8.11 |
| 1975 | O–O | 2.88 | 3.1 | 3.55 | 8.17 | 8.17 |

#### Vibrational spectra

Each element's spectrum is the power of the Fourier transform of its velocities, in overlapping windows of 4 ps, with the frequencies corrected for the time step. For comparison the 1440 harmonic modes of the same box were found at 0 K by finite displacements, up to 20.1 THz, and none is imaginary beyond 0.3i THz. The difference between the two is from expansion and anharmonic motion.

The spectrum of Mo in 1/THz, smoothed by a Gaussian of σ = 0.30 THz, up to 22.8 THz and without the empty rows:

| THz | Harmonic | 300 K | 725 K | 1150 K | 1550 K | 1975 K |
| --- | --- | --- | --- | --- | --- | --- |
| 0.25 | 0.004 | 0.000 | 0.000 | 0.000 | 0.000 | 0.000 |
| 0.75 | 0.005 | 0.004 | 0.005 | 0.003 | 0.003 | 0.005 |
| 1.25 | 0.012 | 0.013 | 0.016 | 0.013 | 0.012 | 0.017 |
| 1.75 | 0.014 | 0.016 | 0.019 | 0.022 | 0.024 | 0.029 |
| 2.25 | 0.031 | 0.030 | 0.032 | 0.035 | 0.042 | 0.047 |
| 2.75 | 0.049 | 0.052 | 0.052 | 0.051 | 0.059 | 0.066 |
| 3.25 | 0.048 | 0.054 | 0.054 | 0.059 | 0.066 | 0.078 |
| 3.75 | 0.076 | 0.074 | 0.080 | 0.086 | 0.099 | 0.114 |
| 4.25 | 0.105 | 0.099 | 0.116 | 0.132 | 0.139 | 0.154 |
| 4.75 | 0.134 | 0.121 | 0.136 | 0.155 | 0.155 | 0.165 |
| 5.25 | 0.166 | 0.153 | 0.155 | 0.152 | 0.157 | 0.165 |
| 5.75 | 0.127 | 0.134 | 0.143 | 0.139 | 0.149 | 0.157 |
| 6.25 | 0.138 | 0.136 | 0.147 | 0.142 | 0.145 | 0.145 |
| 6.75 | 0.131 | 0.137 | 0.139 | 0.140 | 0.135 | 0.126 |
| 7.25 | 0.136 | 0.140 | 0.119 | 0.117 | 0.116 | 0.118 |
| 7.75 | 0.094 | 0.101 | 0.093 | 0.113 | 0.122 | 0.119 |
| 8.25 | 0.116 | 0.118 | 0.115 | 0.129 | 0.123 | 0.100 |
| 8.75 | 0.100 | 0.106 | 0.106 | 0.097 | 0.088 | 0.074 |
| 9.25 | 0.056 | 0.062 | 0.066 | 0.062 | 0.062 | 0.056 |
| 9.75 | 0.038 | 0.044 | 0.049 | 0.051 | 0.051 | 0.045 |
| 10.25 | 0.031 | 0.040 | 0.048 | 0.049 | 0.044 | 0.038 |
| 10.75 | 0.039 | 0.045 | 0.051 | 0.048 | 0.037 | 0.030 |
| 11.25 | 0.048 | 0.054 | 0.049 | 0.037 | 0.030 | 0.025 |
| 11.75 | 0.060 | 0.051 | 0.035 | 0.029 | 0.025 | 0.021 |
| 12.25 | 0.043 | 0.032 | 0.032 | 0.027 | 0.021 | 0.017 |
| 12.75 | 0.029 | 0.034 | 0.032 | 0.023 | 0.016 | 0.012 |
| 13.25 | 0.041 | 0.036 | 0.022 | 0.014 | 0.011 | 0.009 |
| 13.75 | 0.028 | 0.020 | 0.011 | 0.008 | 0.007 | 0.007 |
| 14.25 | 0.009 | 0.006 | 0.005 | 0.005 | 0.006 | 0.006 |
| 14.75 | 0.001 | 0.002 | 0.003 | 0.005 | 0.006 | 0.005 |
| 15.25 | 0.000 | 0.001 | 0.003 | 0.006 | 0.006 | 0.005 |
| 15.75 | 0.000 | 0.001 | 0.006 | 0.008 | 0.005 | 0.004 |
| 16.25 | 0.000 | 0.003 | 0.010 | 0.008 | 0.005 | 0.004 |
| 16.75 | 0.001 | 0.009 | 0.011 | 0.006 | 0.004 | 0.003 |
| 17.25 | 0.008 | 0.015 | 0.010 | 0.005 | 0.003 | 0.003 |
| 17.75 | 0.020 | 0.016 | 0.008 | 0.004 | 0.003 | 0.003 |
| 18.25 | 0.018 | 0.013 | 0.006 | 0.003 | 0.002 | 0.002 |
| 18.75 | 0.015 | 0.010 | 0.003 | 0.002 | 0.002 | 0.002 |
| 19.25 | 0.012 | 0.008 | 0.002 | 0.002 | 0.002 | 0.002 |
| 19.75 | 0.011 | 0.003 | 0.002 | 0.001 | 0.002 | 0.002 |
| 20.25 | 0.005 | 0.001 | 0.001 | 0.001 | 0.001 | 0.002 |
| 20.75 | 0.000 | 0.001 | 0.001 | 0.001 | 0.001 | 0.001 |
| 21.25 | 0.000 | 0.001 | 0.001 | 0.001 | 0.001 | 0.001 |
| 21.75 | 0.000 | 0.000 | 0.001 | 0.001 | 0.001 | 0.001 |
| 22.25 | 0.000 | 0.000 | 0.001 | 0.001 | 0.001 | 0.001 |
| 22.75 | 0.000 | 0.000 | 0.001 | 0.001 | 0.001 | 0.001 |

The spectrum of Sr in 1/THz, smoothed by a Gaussian of σ = 0.30 THz, up to 22.8 THz and without the empty rows:

| THz | Harmonic | 300 K | 725 K | 1150 K | 1550 K | 1975 K |
| --- | --- | --- | --- | --- | --- | --- |
| 0.25 | 0.003 | 0.000 | 0.000 | 0.000 | 0.001 | 0.001 |
| 0.75 | 0.005 | 0.004 | 0.006 | 0.004 | 0.004 | 0.007 |
| 1.25 | 0.017 | 0.017 | 0.022 | 0.018 | 0.017 | 0.024 |
| 1.75 | 0.028 | 0.031 | 0.038 | 0.041 | 0.046 | 0.055 |
| 2.25 | 0.141 | 0.133 | 0.121 | 0.114 | 0.134 | 0.153 |
| 2.75 | 0.588 | 0.497 | 0.403 | 0.365 | 0.361 | 0.375 |
| 3.25 | 0.763 | 0.738 | 0.673 | 0.640 | 0.581 | 0.540 |
| 3.75 | 0.275 | 0.346 | 0.407 | 0.414 | 0.387 | 0.350 |
| 4.25 | 0.049 | 0.077 | 0.118 | 0.146 | 0.155 | 0.149 |
| 4.75 | 0.028 | 0.033 | 0.048 | 0.063 | 0.077 | 0.087 |
| 5.25 | 0.023 | 0.028 | 0.040 | 0.046 | 0.057 | 0.066 |
| 5.75 | 0.013 | 0.019 | 0.027 | 0.032 | 0.042 | 0.047 |
| 6.25 | 0.013 | 0.016 | 0.022 | 0.027 | 0.032 | 0.034 |
| 6.75 | 0.012 | 0.014 | 0.018 | 0.022 | 0.025 | 0.025 |
| 7.25 | 0.011 | 0.013 | 0.014 | 0.015 | 0.018 | 0.019 |
| 7.75 | 0.005 | 0.007 | 0.009 | 0.011 | 0.014 | 0.015 |
| 8.25 | 0.005 | 0.006 | 0.008 | 0.010 | 0.011 | 0.011 |
| 8.75 | 0.004 | 0.005 | 0.006 | 0.007 | 0.008 | 0.008 |
| 9.25 | 0.001 | 0.002 | 0.003 | 0.004 | 0.006 | 0.006 |
| 9.75 | 0.000 | 0.001 | 0.002 | 0.003 | 0.004 | 0.004 |
| 10.25 | 0.000 | 0.001 | 0.002 | 0.003 | 0.003 | 0.004 |
| 10.75 | 0.001 | 0.001 | 0.002 | 0.003 | 0.003 | 0.003 |
| 11.25 | 0.001 | 0.002 | 0.003 | 0.002 | 0.002 | 0.002 |
| 11.75 | 0.003 | 0.002 | 0.002 | 0.002 | 0.002 | 0.002 |
| 12.25 | 0.002 | 0.002 | 0.001 | 0.001 | 0.002 | 0.002 |
| 12.75 | 0.001 | 0.001 | 0.001 | 0.001 | 0.001 | 0.001 |
| 13.25 | 0.001 | 0.001 | 0.001 | 0.001 | 0.001 | 0.001 |
| 13.75 | 0.001 | 0.001 | 0.001 | 0.001 | 0.001 | 0.001 |
| 14.25 | 0.000 | 0.000 | 0.000 | 0.000 | 0.001 | 0.001 |
| 14.75 | 0.000 | 0.000 | 0.000 | 0.000 | 0.001 | 0.001 |
| 15.25 | 0.000 | 0.000 | 0.000 | 0.000 | 0.001 | 0.001 |
| 15.75 | 0.000 | 0.000 | 0.000 | 0.000 | 0.000 | 0.001 |
| 16.25 | 0.000 | 0.000 | 0.000 | 0.000 | 0.000 | 0.001 |

The spectrum of Ba in 1/THz, smoothed by a Gaussian of σ = 0.30 THz, up to 22.8 THz and without the empty rows:

| THz | Harmonic | 300 K | 725 K | 1150 K | 1550 K | 1975 K |
| --- | --- | --- | --- | --- | --- | --- |
| 0.25 | 0.005 | 0.000 | 0.000 | 0.000 | 0.001 | 0.001 |
| 0.75 | 0.005 | 0.005 | 0.007 | 0.005 | 0.005 | 0.008 |
| 1.25 | 0.017 | 0.018 | 0.023 | 0.022 | 0.023 | 0.030 |
| 1.75 | 0.033 | 0.035 | 0.045 | 0.055 | 0.062 | 0.082 |
| 2.25 | 0.141 | 0.150 | 0.173 | 0.172 | 0.218 | 0.249 |
| 2.75 | 0.409 | 0.440 | 0.432 | 0.436 | 0.475 | 0.497 |
| 3.25 | 0.637 | 0.624 | 0.559 | 0.567 | 0.523 | 0.481 |
| 3.75 | 0.378 | 0.360 | 0.351 | 0.331 | 0.288 | 0.247 |
| 4.25 | 0.127 | 0.124 | 0.138 | 0.139 | 0.124 | 0.115 |
| 4.75 | 0.063 | 0.059 | 0.068 | 0.072 | 0.074 | 0.076 |
| 5.25 | 0.064 | 0.060 | 0.065 | 0.057 | 0.060 | 0.063 |
| 5.75 | 0.040 | 0.041 | 0.045 | 0.040 | 0.043 | 0.045 |
| 6.25 | 0.024 | 0.025 | 0.029 | 0.030 | 0.030 | 0.030 |
| 6.75 | 0.019 | 0.020 | 0.021 | 0.022 | 0.021 | 0.019 |
| 7.25 | 0.014 | 0.014 | 0.014 | 0.014 | 0.013 | 0.013 |
| 7.75 | 0.005 | 0.006 | 0.007 | 0.009 | 0.010 | 0.010 |
| 8.25 | 0.005 | 0.006 | 0.006 | 0.008 | 0.008 | 0.007 |
| 8.75 | 0.004 | 0.004 | 0.005 | 0.005 | 0.005 | 0.005 |
| 9.25 | 0.001 | 0.002 | 0.003 | 0.003 | 0.003 | 0.003 |
| 9.75 | 0.000 | 0.001 | 0.001 | 0.002 | 0.002 | 0.003 |
| 10.25 | 0.000 | 0.001 | 0.001 | 0.001 | 0.002 | 0.002 |
| 10.75 | 0.000 | 0.001 | 0.001 | 0.001 | 0.002 | 0.002 |
| 11.25 | 0.000 | 0.001 | 0.001 | 0.001 | 0.001 | 0.002 |
| 11.75 | 0.000 | 0.001 | 0.001 | 0.001 | 0.001 | 0.001 |
| 12.25 | 0.000 | 0.001 | 0.001 | 0.001 | 0.001 | 0.001 |
| 12.75 | 0.001 | 0.001 | 0.001 | 0.001 | 0.001 | 0.001 |
| 13.25 | 0.001 | 0.001 | 0.001 | 0.001 | 0.001 | 0.001 |
| 13.75 | 0.000 | 0.000 | 0.000 | 0.000 | 0.001 | 0.001 |
| 14.25 | 0.000 | 0.000 | 0.000 | 0.000 | 0.000 | 0.001 |
| 14.75 | 0.000 | 0.000 | 0.000 | 0.000 | 0.000 | 0.001 |

The spectrum of Pb in 1/THz, smoothed by a Gaussian of σ = 0.30 THz, up to 22.8 THz and without the empty rows:

| THz | Harmonic | 300 K | 725 K | 1150 K | 1550 K | 1975 K |
| --- | --- | --- | --- | --- | --- | --- |
| 0.25 | 0.045 | 0.017 | 0.007 | 0.004 | 0.003 | 0.004 |
| 0.75 | 0.482 | 0.300 | 0.154 | 0.088 | 0.065 | 0.069 |
| 1.25 | 0.958 | 0.923 | 0.755 | 0.601 | 0.506 | 0.490 |
| 1.75 | 0.392 | 0.563 | 0.752 | 0.845 | 0.861 | 0.847 |
| 2.25 | 0.033 | 0.090 | 0.187 | 0.276 | 0.338 | 0.348 |
| 2.75 | 0.013 | 0.022 | 0.036 | 0.056 | 0.080 | 0.084 |
| 3.25 | 0.014 | 0.017 | 0.021 | 0.028 | 0.034 | 0.036 |
| 3.75 | 0.007 | 0.009 | 0.013 | 0.016 | 0.018 | 0.020 |
| 4.25 | 0.003 | 0.005 | 0.008 | 0.010 | 0.011 | 0.014 |
| 4.75 | 0.002 | 0.004 | 0.007 | 0.009 | 0.011 | 0.013 |
| 5.25 | 0.003 | 0.005 | 0.008 | 0.009 | 0.011 | 0.013 |
| 5.75 | 0.003 | 0.005 | 0.008 | 0.009 | 0.011 | 0.012 |
| 6.25 | 0.005 | 0.006 | 0.008 | 0.009 | 0.010 | 0.010 |
| 6.75 | 0.005 | 0.006 | 0.007 | 0.008 | 0.008 | 0.008 |
| 7.25 | 0.004 | 0.006 | 0.005 | 0.006 | 0.006 | 0.006 |
| 7.75 | 0.003 | 0.004 | 0.004 | 0.005 | 0.005 | 0.005 |
| 8.25 | 0.004 | 0.004 | 0.004 | 0.005 | 0.004 | 0.004 |
| 8.75 | 0.003 | 0.003 | 0.003 | 0.003 | 0.003 | 0.003 |
| 9.25 | 0.002 | 0.002 | 0.002 | 0.002 | 0.003 | 0.002 |
| 9.75 | 0.001 | 0.001 | 0.002 | 0.002 | 0.002 | 0.002 |
| 10.25 | 0.001 | 0.002 | 0.002 | 0.002 | 0.002 | 0.002 |
| 10.75 | 0.003 | 0.002 | 0.002 | 0.002 | 0.001 | 0.001 |
| 11.25 | 0.002 | 0.002 | 0.001 | 0.001 | 0.001 | 0.001 |
| 11.75 | 0.002 | 0.001 | 0.001 | 0.001 | 0.001 | 0.001 |
| 12.25 | 0.001 | 0.001 | 0.001 | 0.001 | 0.001 | 0.001 |
| 12.75 | 0.000 | 0.001 | 0.001 | 0.001 | 0.001 | 0.001 |
| 13.25 | 0.001 | 0.001 | 0.001 | 0.001 | 0.001 | 0.001 |
| 13.75 | 0.000 | 0.000 | 0.000 | 0.000 | 0.000 | 0.001 |

The spectrum of O in 1/THz, smoothed by a Gaussian of σ = 0.30 THz, up to 22.8 THz and without the empty rows:

| THz | Harmonic | 300 K | 725 K | 1150 K | 1550 K | 1975 K |
| --- | --- | --- | --- | --- | --- | --- |
| 0.25 | 0.001 | 0.000 | 0.000 | 0.000 | 0.000 | 0.000 |
| 0.75 | 0.001 | 0.000 | 0.001 | 0.000 | 0.000 | 0.001 |
| 1.25 | 0.001 | 0.001 | 0.002 | 0.002 | 0.002 | 0.002 |
| 1.75 | 0.002 | 0.002 | 0.003 | 0.003 | 0.003 | 0.004 |
| 2.25 | 0.009 | 0.007 | 0.006 | 0.007 | 0.007 | 0.008 |
| 2.75 | 0.021 | 0.016 | 0.012 | 0.011 | 0.012 | 0.012 |
| 3.25 | 0.016 | 0.019 | 0.019 | 0.017 | 0.017 | 0.018 |
| 3.75 | 0.022 | 0.022 | 0.025 | 0.026 | 0.029 | 0.029 |
| 4.25 | 0.028 | 0.029 | 0.032 | 0.037 | 0.038 | 0.042 |
| 4.75 | 0.047 | 0.044 | 0.047 | 0.051 | 0.051 | 0.055 |
| 5.25 | 0.070 | 0.066 | 0.064 | 0.062 | 0.062 | 0.063 |
| 5.75 | 0.054 | 0.058 | 0.057 | 0.054 | 0.058 | 0.058 |
| 6.25 | 0.043 | 0.045 | 0.045 | 0.047 | 0.049 | 0.053 |
| 6.75 | 0.033 | 0.035 | 0.038 | 0.043 | 0.049 | 0.057 |
| 7.25 | 0.029 | 0.033 | 0.037 | 0.046 | 0.057 | 0.069 |
| 7.75 | 0.030 | 0.037 | 0.046 | 0.060 | 0.075 | 0.089 |
| 8.25 | 0.052 | 0.062 | 0.072 | 0.084 | 0.094 | 0.105 |
| 8.75 | 0.081 | 0.080 | 0.089 | 0.094 | 0.103 | 0.108 |
| 9.25 | 0.077 | 0.077 | 0.092 | 0.098 | 0.108 | 0.106 |
| 9.75 | 0.070 | 0.080 | 0.098 | 0.104 | 0.106 | 0.102 |
| 10.25 | 0.078 | 0.094 | 0.108 | 0.106 | 0.103 | 0.097 |
| 10.75 | 0.109 | 0.105 | 0.109 | 0.107 | 0.096 | 0.087 |
| 11.25 | 0.108 | 0.113 | 0.105 | 0.091 | 0.081 | 0.077 |
| 11.75 | 0.120 | 0.104 | 0.081 | 0.073 | 0.068 | 0.070 |
| 12.25 | 0.089 | 0.069 | 0.069 | 0.066 | 0.060 | 0.064 |
| 12.75 | 0.058 | 0.063 | 0.062 | 0.055 | 0.051 | 0.057 |
| 13.25 | 0.062 | 0.058 | 0.041 | 0.037 | 0.044 | 0.056 |
| 13.75 | 0.040 | 0.030 | 0.023 | 0.027 | 0.044 | 0.057 |
| 14.25 | 0.011 | 0.010 | 0.014 | 0.028 | 0.053 | 0.058 |
| 14.75 | 0.001 | 0.005 | 0.015 | 0.040 | 0.063 | 0.057 |
| 15.25 | 0.000 | 0.005 | 0.023 | 0.061 | 0.066 | 0.052 |
| 15.75 | 0.000 | 0.007 | 0.047 | 0.082 | 0.063 | 0.045 |
| 16.25 | 0.000 | 0.017 | 0.083 | 0.084 | 0.055 | 0.038 |
| 16.75 | 0.003 | 0.054 | 0.102 | 0.072 | 0.044 | 0.031 |
| 17.25 | 0.040 | 0.100 | 0.093 | 0.055 | 0.034 | 0.025 |
| 17.75 | 0.106 | 0.124 | 0.073 | 0.038 | 0.026 | 0.021 |
| 18.25 | 0.126 | 0.113 | 0.053 | 0.026 | 0.020 | 0.017 |
| 18.75 | 0.124 | 0.090 | 0.031 | 0.019 | 0.016 | 0.015 |
| 19.25 | 0.107 | 0.066 | 0.018 | 0.014 | 0.013 | 0.013 |
| 19.75 | 0.089 | 0.026 | 0.012 | 0.011 | 0.011 | 0.011 |
| 20.25 | 0.040 | 0.009 | 0.008 | 0.009 | 0.010 | 0.009 |
| 20.75 | 0.002 | 0.005 | 0.006 | 0.008 | 0.008 | 0.008 |
| 21.25 | 0.000 | 0.003 | 0.006 | 0.007 | 0.007 | 0.007 |
| 21.75 | 0.000 | 0.003 | 0.005 | 0.006 | 0.006 | 0.006 |
| 22.25 | 0.000 | 0.002 | 0.004 | 0.005 | 0.005 | 0.005 |
| 22.75 | 0.000 | 0.002 | 0.004 | 0.005 | 0.005 | 0.005 |

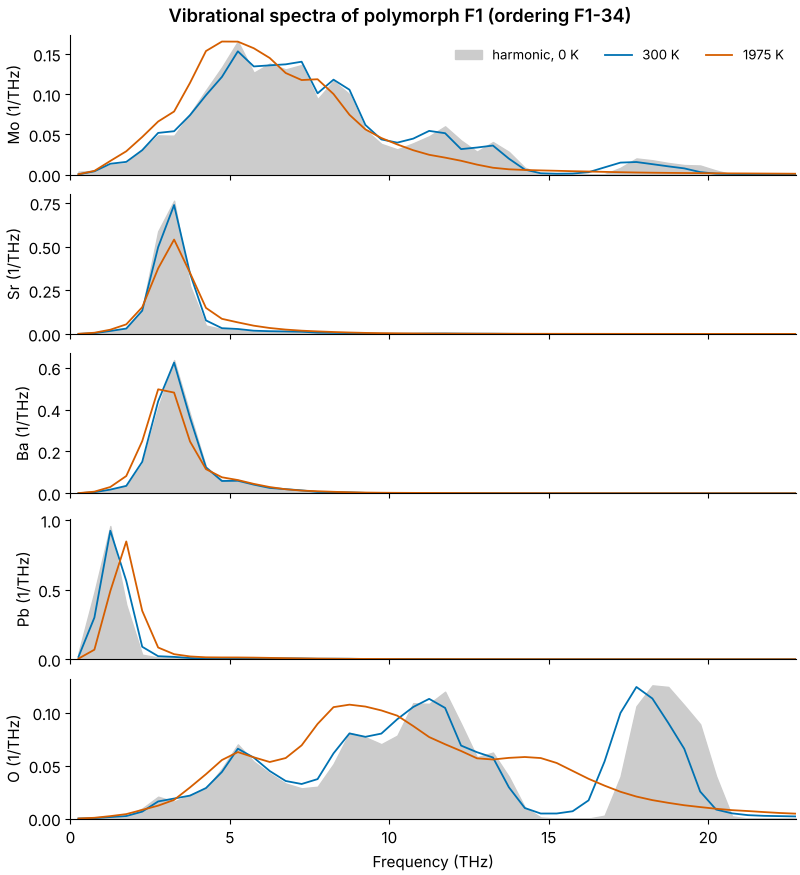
Each element's vibrational spectrum in polymorph F1 (ordering F1-34), from its velocities at 300 and 1975 K, over the harmonic spectrum of the same box at 0 K (grey). Each curve has an area of 1.

Each element's mean frequency is the first moment of its spectrum before smoothing, from 0.2 THz to a quarter above the highest harmonic mode. Broad tails count in it, so it can rise while the peaks fall. The table has it in THz, with the error from the scatter between parts of the run, and its change from the harmonic one.

| Element | Harmonic | 300 K | 725 K | 1150 K | 1550 K | 1975 K |
| --- | --- | --- | --- | --- | --- | --- |
| Mo | 7.58 | 7.53 ± 0.03 (−0.6%) | 7.25 ± 0.04 (−4.4%) | 7.01 ± 0.04 (−7.5%) | 6.78 ± 0.04 (−10.5%) | 6.51 ± 0.02 (−14.2%) |
| Sr | 3.28 | 3.40 ± 0.01 (+3.5%) | 3.54 ± 0.01 (+7.7%) | 3.64 ± 0.01 (+10.8%) | 3.72 ± 0.02 (+13.2%) | 3.72 ± 0.02 (+13.3%) |
| Ba | 3.48 | 3.49 ± 0.01 (+0.3%) | 3.52 ± 0.01 (+1.0%) | 3.53 ± 0.02 (+1.2%) | 3.49 ± 0.01 (+0.2%) | 3.45 ± 0.02 (−1.1%) |
| Pb | 1.41 | 1.58 ± 0.01 (+12.2%) | 1.77 ± 0.01 (+25.7%) | 1.91 ± 0.02 (+35.7%) | 2.00 ± 0.01 (+41.9%) | 2.02 ± 0.01 (+43.4%) |
| O | 12.29 | 12.06 ± 0.07 (−1.9%) | 11.59 ± 0.02 (−5.7%) | 11.27 ± 0.02 (−8.3%) | 10.93 ± 0.05 (−11.1%) | 10.60 ± 0.02 (−13.7%) |

### Ordering F1-106

#### The box

Relaxed again in the learned potential, the cell has 60 atoms, with a = 7.969, b = 7.973 and c = 11.956 Å, α = 90.0°, β = 90.0° and γ = 90.0°. Its volume is 12.659 Å³ per atom, 0.8% less than in r²SCAN+rVV10. This is the smallest cell with its shortest edges, and all directions below refer to it.

| Atom | Element | x | y | z |
| --- | --- | --- | --- | --- |
| 1 | Mo | 0.7514 | 0.2521 | 0.5018 |
| 2 | Mo | 0.7516 | 0.2513 | 0.8312 |
| 3 | Mo | 0.7514 | 0.7479 | 0.5018 |
| 4 | Mo | 0.7516 | 0.7487 | 0.8312 |
| 5 | Ba | 0.0000 | 0.0000 | 0.3338 |
| 6 | Sr | 0.0000 | 0.0000 | 0.6675 |
| 7 | Ba | 0.5000 | 0.0000 | 0.3359 |
| 8 | Pb | 0.5000 | 0.0000 | 0.6659 |
| 9 | O | 0.7522 | 0.2525 | 0.6664 |
| 10 | O | 0.7537 | 0.2501 | 0.9988 |
| 11 | O | 0.7537 | 0.7499 | 0.9988 |
| 12 | O | 0.7522 | 0.7475 | 0.6664 |
| 13 | O | 0.0000 | 0.7487 | 0.8289 |
| 14 | O | 0.5000 | 0.7448 | 0.5033 |
| 15 | O | 0.0000 | 0.7464 | 0.1677 |
| 16 | O | 0.5000 | 0.7493 | 0.8295 |
| 17 | O | 0.7537 | 0.5000 | 0.5026 |
| 18 | O | 0.7503 | 0.5000 | 0.8292 |
| 19 | O | 0.7549 | 0.0000 | 0.8299 |
| 20 | O | 0.7515 | 0.0000 | 0.1667 |
| 21 | Mo | 0.7509 | 0.2504 | 0.1670 |
| 22 | Mo | 0.7509 | 0.7496 | 0.1670 |
| 23 | Pb | 0.0000 | 0.0000 | 0.9969 |
| 24 | Ba | 0.5000 | 0.0000 | 0.9975 |
| 25 | O | 0.7515 | 0.2546 | 0.3346 |
| 26 | O | 0.7515 | 0.7454 | 0.3346 |
| 27 | O | 0.0000 | 0.7480 | 0.5026 |
| 28 | O | 0.5000 | 0.7487 | 0.1673 |
| 29 | O | 0.7535 | 0.5000 | 0.1675 |
| 30 | O | 0.7508 | 0.0000 | 0.5038 |
| 31 | Mo | 0.2486 | 0.7479 | 0.5018 |
| 32 | Mo | 0.2484 | 0.7487 | 0.8312 |
| 33 | Mo | 0.2486 | 0.2521 | 0.5018 |
| 34 | Mo | 0.2484 | 0.2513 | 0.8312 |
| 35 | Pb | 0.5000 | 0.5000 | 0.3339 |
| 36 | Sr | 0.5000 | 0.5000 | 0.6653 |
| 37 | Sr | 0.0000 | 0.5000 | 0.3331 |
| 38 | Sr | 0.0000 | 0.5000 | 0.6680 |
| 39 | O | 0.2478 | 0.7475 | 0.6664 |
| 40 | O | 0.2463 | 0.7499 | 0.9988 |
| 41 | O | 0.2463 | 0.2501 | 0.9988 |
| 42 | O | 0.2478 | 0.2525 | 0.6664 |
| 43 | O | 0.5000 | 0.2507 | 0.8295 |
| 44 | O | 0.0000 | 0.2520 | 0.5026 |
| 45 | O | 0.5000 | 0.2513 | 0.1673 |
| 46 | O | 0.0000 | 0.2513 | 0.8289 |
| 47 | O | 0.2492 | 0.0000 | 0.5038 |
| 48 | O | 0.2451 | 0.0000 | 0.8299 |
| 49 | O | 0.2497 | 0.5000 | 0.8292 |
| 50 | O | 0.2465 | 0.5000 | 0.1675 |
| 51 | Mo | 0.2491 | 0.7496 | 0.1670 |
| 52 | Mo | 0.2491 | 0.2504 | 0.1670 |
| 53 | Ba | 0.5000 | 0.5000 | 0.9998 |
| 54 | Pb | 0.0000 | 0.5000 | 0.0049 |
| 55 | O | 0.2485 | 0.7454 | 0.3346 |
| 56 | O | 0.2485 | 0.2546 | 0.3346 |
| 57 | O | 0.5000 | 0.2552 | 0.5033 |
| 58 | O | 0.0000 | 0.2536 | 0.1677 |
| 59 | O | 0.2485 | 0.0000 | 0.1667 |
| 60 | O | 0.2463 | 0.5000 | 0.5026 |

It was repeated 2×2×2 times, which gives 480 atoms and a box 15.9 Å wide at its narrowest. The time step was 2 fs, set by the lightest atom.

#### Heating until it flows

Three independent runs began at 100 K and were heated at 20 K/ps at zero pressure, with the cell free to change size and shape. The first run's table has every element. Each row is a mean over 2 ps. An element's order is the projection of its 20 strongest Bragg amplitudes on those of the crystal at rest, Re Σ F(hkl) F₀(hkl)* / Σ |F₀(hkl)|². Vibration lowers it gently, and melting takes it to 0. Its move is the mean squared shift, in Å², of its atoms' mean positions since two rows before. The order counts as lost from where its mean over the atoms stays under 0.25, which sliding layers or turning groups can bring about too. The box flows from where every element's move stays over 1.5 Å².

| T (K) | Enthalpy (meV/atom) | V (Å³/atom) | Mo order | Ba order | Sr order | Pb order | O order | Mean order | Mo move | Ba move | Sr move | Pb move | O move |
| --- | --- | --- | --- | --- | --- | --- | --- | --- | --- | --- | --- | --- | --- |
| 120 | 0.0 | 12.705 | 1.00 | 0.99 | 0.99 | 0.98 | 0.99 | 0.99 | 0.00 | 0.00 | 0.00 | 0.00 | 0.00 |
| 160 | 9.5 | 12.727 | 0.99 | 0.99 | 0.99 | 0.98 | 0.98 | 0.98 | 0.00 | 0.00 | 0.00 | 0.00 | 0.00 |
| 200 | 19.4 | 12.747 | 0.99 | 0.99 | 0.99 | 0.97 | 0.98 | 0.98 | 0.00 | 0.00 | 0.00 | 0.00 | 0.00 |
| 240 | 30.1 | 12.748 | 0.99 | 0.99 | 0.98 | 0.97 | 0.97 | 0.98 | 0.00 | 0.00 | 0.00 | 0.00 | 0.00 |
| 280 | 40.7 | 12.777 | 0.99 | 0.99 | 0.98 | 0.96 | 0.97 | 0.97 | 0.00 | 0.00 | 0.00 | 0.00 | 0.00 |
| 320 | 51.4 | 12.779 | 0.99 | 0.99 | 0.98 | 0.95 | 0.96 | 0.97 | 0.00 | 0.00 | 0.00 | 0.00 | 0.00 |
| 360 | 59.5 | 12.792 | 0.99 | 0.98 | 0.98 | 0.95 | 0.96 | 0.97 | 0.00 | 0.00 | 0.00 | 0.00 | 0.00 |
| 400 | 69.6 | 12.813 | 0.99 | 0.98 | 0.98 | 0.95 | 0.95 | 0.96 | 0.00 | 0.00 | 0.00 | 0.00 | 0.00 |
| 440 | 82.5 | 12.854 | 0.99 | 0.98 | 0.97 | 0.95 | 0.95 | 0.96 | 0.00 | 0.00 | 0.00 | 0.00 | 0.00 |
| 480 | 93.3 | 12.850 | 0.99 | 0.98 | 0.97 | 0.95 | 0.94 | 0.95 | 0.00 | 0.00 | 0.00 | 0.00 | 0.00 |
| 520 | 100.8 | 12.864 | 0.98 | 0.98 | 0.97 | 0.94 | 0.94 | 0.95 | 0.00 | 0.00 | 0.00 | 0.00 | 0.00 |
| 560 | 113.2 | 12.896 | 0.98 | 0.97 | 0.97 | 0.94 | 0.93 | 0.95 | 0.00 | 0.00 | 0.00 | 0.00 | 0.00 |
| 600 | 126.2 | 12.914 | 0.98 | 0.97 | 0.96 | 0.93 | 0.93 | 0.94 | 0.00 | 0.00 | 0.00 | 0.00 | 0.00 |
| 640 | 136.8 | 12.888 | 0.98 | 0.97 | 0.96 | 0.94 | 0.92 | 0.94 | 0.00 | 0.00 | 0.00 | 0.00 | 0.00 |
| 680 | 147.3 | 12.917 | 0.98 | 0.97 | 0.96 | 0.94 | 0.92 | 0.94 | 0.00 | 0.00 | 0.00 | 0.00 | 0.00 |
| 720 | 153.9 | 12.943 | 0.98 | 0.97 | 0.96 | 0.94 | 0.91 | 0.93 | 0.00 | 0.00 | 0.00 | 0.00 | 0.00 |
| 760 | 173.4 | 12.980 | 0.98 | 0.96 | 0.96 | 0.92 | 0.91 | 0.93 | 0.00 | 0.00 | 0.00 | 0.00 | 0.00 |
| 800 | 173.0 | 12.977 | 0.98 | 0.97 | 0.96 | 0.92 | 0.91 | 0.93 | 0.00 | 0.00 | 0.00 | 0.00 | 0.00 |
| 840 | 193.4 | 13.006 | 0.97 | 0.96 | 0.95 | 0.92 | 0.90 | 0.92 | 0.00 | 0.00 | 0.00 | 0.00 | 0.00 |
| 880 | 201.1 | 13.031 | 0.97 | 0.96 | 0.95 | 0.91 | 0.89 | 0.92 | 0.00 | 0.00 | 0.00 | 0.00 | 0.00 |
| 920 | 209.8 | 13.035 | 0.97 | 0.96 | 0.95 | 0.90 | 0.89 | 0.91 | 0.00 | 0.00 | 0.00 | 0.00 | 0.00 |
| 960 | 219.0 | 13.033 | 0.97 | 0.96 | 0.95 | 0.91 | 0.89 | 0.91 | 0.00 | 0.00 | 0.00 | 0.00 | 0.00 |
| 1000 | 231.8 | 13.059 | 0.97 | 0.95 | 0.95 | 0.91 | 0.88 | 0.91 | 0.00 | 0.00 | 0.00 | 0.00 | 0.00 |
| 1040 | 245.3 | 13.103 | 0.97 | 0.95 | 0.94 | 0.91 | 0.87 | 0.90 | 0.00 | 0.00 | 0.00 | 0.00 | 0.00 |
| 1080 | 255.5 | 13.119 | 0.96 | 0.95 | 0.93 | 0.91 | 0.87 | 0.90 | 0.00 | 0.00 | 0.00 | 0.00 | 0.00 |
| 1120 | 268.7 | 13.169 | 0.96 | 0.95 | 0.93 | 0.91 | 0.86 | 0.89 | 0.00 | 0.00 | 0.00 | 0.00 | 0.00 |
| 1160 | 286.5 | 13.136 | 0.96 | 0.95 | 0.93 | 0.89 | 0.86 | 0.89 | 0.00 | 0.00 | 0.00 | 0.00 | 0.00 |
| 1200 | 280.1 | 13.158 | 0.96 | 0.95 | 0.93 | 0.89 | 0.85 | 0.89 | 0.00 | 0.00 | 0.00 | 0.00 | 0.00 |
| 1240 | 302.1 | 13.178 | 0.96 | 0.95 | 0.92 | 0.89 | 0.85 | 0.88 | 0.00 | 0.00 | 0.00 | 0.00 | 0.00 |
| 1280 | 306.1 | 13.177 | 0.96 | 0.94 | 0.93 | 0.90 | 0.84 | 0.88 | 0.00 | 0.00 | 0.00 | 0.00 | 0.00 |
| 1320 | 319.3 | 13.152 | 0.96 | 0.94 | 0.92 | 0.89 | 0.84 | 0.88 | 0.00 | 0.00 | 0.00 | 0.00 | 0.00 |
| 1360 | 329.9 | 13.245 | 0.95 | 0.94 | 0.92 | 0.90 | 0.83 | 0.88 | 0.00 | 0.00 | 0.00 | 0.00 | 0.00 |
| 1400 | 339.1 | 13.237 | 0.95 | 0.94 | 0.93 | 0.90 | 0.84 | 0.88 | 0.00 | 0.00 | 0.00 | 0.00 | 0.00 |
| 1440 | 359.9 | 13.277 | 0.95 | 0.93 | 0.92 | 0.89 | 0.82 | 0.87 | 0.00 | 0.00 | 0.00 | 0.00 | 0.00 |
| 1480 | 371.9 | 13.294 | 0.95 | 0.93 | 0.93 | 0.90 | 0.81 | 0.86 | 0.00 | 0.00 | 0.00 | 0.00 | 0.00 |
| 1520 | 397.5 | 13.344 | 0.95 | 0.92 | 0.92 | 0.90 | 0.80 | 0.85 | 0.00 | 0.00 | 0.00 | 0.01 | 0.00 |
| 1560 | 394.2 | 13.370 | 0.94 | 0.92 | 0.91 | 0.88 | 0.81 | 0.85 | 0.00 | 0.00 | 0.00 | 0.00 | 0.00 |
| 1600 | 397.1 | 13.348 | 0.95 | 0.92 | 0.91 | 0.89 | 0.81 | 0.85 | 0.00 | 0.00 | 0.00 | 0.00 | 0.00 |
| 1640 | 416.2 | 13.431 | 0.95 | 0.92 | 0.92 | 0.88 | 0.80 | 0.85 | 0.00 | 0.00 | 0.00 | 0.00 | 0.00 |
| 1680 | 419.5 | 13.393 | 0.94 | 0.93 | 0.91 | 0.89 | 0.80 | 0.85 | 0.00 | 0.00 | 0.00 | 0.00 | 0.00 |
| 1720 | 420.1 | 13.340 | 0.94 | 0.93 | 0.92 | 0.88 | 0.80 | 0.85 | 0.00 | 0.00 | 0.00 | 0.00 | 0.00 |
| 1760 | 442.6 | 13.444 | 0.94 | 0.91 | 0.90 | 0.87 | 0.78 | 0.84 | 0.00 | 0.00 | 0.00 | 0.00 | 0.00 |
| 1800 | 454.5 | 13.428 | 0.94 | 0.91 | 0.90 | 0.87 | 0.78 | 0.83 | 0.00 | 0.00 | 0.00 | 0.01 | 0.00 |
| 1840 | 464.8 | 13.436 | 0.94 | 0.91 | 0.90 | 0.87 | 0.78 | 0.84 | 0.00 | 0.00 | 0.00 | 0.00 | 0.00 |
| 1880 | 480.5 | 13.518 | 0.93 | 0.92 | 0.90 | 0.86 | 0.77 | 0.83 | 0.00 | 0.00 | 0.00 | 0.01 | 0.00 |
| 1920 | 505.2 | 13.518 | 0.93 | 0.91 | 0.89 | 0.87 | 0.76 | 0.82 | 0.00 | 0.00 | 0.00 | 0.01 | 0.00 |
| 1960 | 501.7 | 13.531 | 0.93 | 0.91 | 0.89 | 0.86 | 0.76 | 0.82 | 0.00 | 0.00 | 0.00 | 0.01 | 0.00 |
| 2000 | 522.2 | 13.589 | 0.93 | 0.91 | 0.89 | 0.86 | 0.75 | 0.82 | 0.00 | 0.00 | 0.00 | 0.01 | 0.00 |
| 2040 | 542.8 | 13.630 | 0.92 | 0.89 | 0.88 | 0.85 | 0.74 | 0.80 | 0.00 | 0.00 | 0.00 | 0.01 | 0.00 |
| 2080 | 520.8 | 13.571 | 0.93 | 0.90 | 0.89 | 0.86 | 0.75 | 0.81 | 0.00 | 0.00 | 0.00 | 0.01 | 0.00 |
| 2120 | 545.2 | 13.598 | 0.92 | 0.91 | 0.89 | 0.84 | 0.75 | 0.81 | 0.00 | 0.00 | 0.00 | 0.01 | 0.00 |
| 2160 | 552.1 | 13.624 | 0.92 | 0.91 | 0.90 | 0.85 | 0.74 | 0.81 | 0.00 | 0.00 | 0.00 | 0.01 | 0.00 |
| 2200 | 576.0 | 13.675 | 0.92 | 0.90 | 0.88 | 0.84 | 0.73 | 0.80 | 0.00 | 0.00 | 0.00 | 0.01 | 0.00 |
| 2240 | 590.0 | 13.717 | 0.92 | 0.90 | 0.87 | 0.85 | 0.73 | 0.79 | 0.00 | 0.00 | 0.00 | 0.01 | 0.00 |
| 2280 | 609.8 | 13.767 | 0.91 | 0.89 | 0.86 | 0.84 | 0.71 | 0.78 | 0.00 | 0.00 | 0.01 | 0.01 | 0.00 |
| 2320 | 626.8 | 13.754 | 0.91 | 0.89 | 0.87 | 0.84 | 0.71 | 0.78 | 0.00 | 0.00 | 0.00 | 0.01 | 0.00 |
| 2360 | 624.2 | 13.763 | 0.91 | 0.88 | 0.88 | 0.85 | 0.71 | 0.78 | 0.00 | 0.00 | 0.00 | 0.01 | 0.00 |
| 2400 | 638.4 | 13.811 | 0.91 | 0.89 | 0.86 | 0.84 | 0.71 | 0.78 | 0.00 | 0.00 | 0.00 | 0.01 | 0.00 |
| 2440 | 653.1 | 13.868 | 0.90 | 0.88 | 0.86 | 0.84 | 0.70 | 0.77 | 0.00 | 0.00 | 0.00 | 0.01 | 0.00 |
| 2480 | 665.3 | 13.873 | 0.90 | 0.87 | 0.87 | 0.83 | 0.69 | 0.76 | 0.00 | 0.00 | 0.01 | 0.01 | 0.00 |
| 2520 | 657.4 | 13.760 | 0.90 | 0.87 | 0.86 | 0.85 | 0.69 | 0.77 | 0.00 | 0.00 | 0.00 | 0.01 | 0.00 |
| 2560 | 676.2 | 13.938 | 0.90 | 0.87 | 0.86 | 0.83 | 0.68 | 0.76 | 0.00 | 0.00 | 0.01 | 0.01 | 0.00 |
| 2600 | 734.9 | 14.001 | 0.88 | 0.88 | 0.85 | 0.83 | 0.65 | 0.74 | 0.00 | 0.00 | 0.01 | 0.01 | 0.01 |
| 2640 | 733.2 | 14.078 | 0.89 | 0.87 | 0.86 | 0.83 | 0.65 | 0.74 | 0.00 | 0.00 | 0.01 | 0.01 | 0.00 |
| 2680 | 721.0 | 14.014 | 0.88 | 0.86 | 0.85 | 0.81 | 0.67 | 0.74 | 0.00 | 0.00 | 0.01 | 0.01 | 0.01 |
| 2720 | 748.8 | 14.094 | 0.87 | 0.86 | 0.85 | 0.79 | 0.64 | 0.73 | 0.00 | 0.00 | 0.01 | 0.01 | 0.01 |
| 2760 | 760.8 | 14.099 | 0.87 | 0.87 | 0.84 | 0.82 | 0.64 | 0.73 | 0.00 | 0.00 | 0.01 | 0.01 | 0.01 |
| 2800 | 783.5 | 14.234 | 0.87 | 0.86 | 0.85 | 0.80 | 0.63 | 0.72 | 0.00 | 0.00 | 0.00 | 0.01 | 0.01 |
| 2840 | 800.0 | 14.275 | 0.86 | 0.85 | 0.84 | 0.81 | 0.61 | 0.71 | 0.01 | 0.01 | 0.01 | 0.01 | 0.01 |
| 2880 | 841.2 | 14.421 | 0.83 | 0.83 | 0.81 | 0.78 | 0.59 | 0.68 | 0.01 | 0.01 | 0.01 | 0.01 | 0.01 |
| 2920 | 808.6 | 14.291 | 0.86 | 0.85 | 0.82 | 0.78 | 0.61 | 0.70 | 0.01 | 0.01 | 0.01 | 0.01 | 0.01 |
| 2960 | 843.4 | 14.589 | 0.84 | 0.85 | 0.82 | 0.77 | 0.58 | 0.68 | 0.01 | 0.01 | 0.02 | 0.02 | 0.02 |
| 3000 | 936.1 | 15.361 | 0.68 | 0.77 | 0.76 | 0.68 | 0.41 | 0.53 | 0.10 | 0.05 | 0.06 | 0.10 | 0.42 |
| 3040 | 1063.0 | 19.562 | 0.15 | 0.25 | 0.28 | 0.22 | 0.03 | 0.10 | 2.86 | 2.62 | 2.33 | 3.58 | 6.65 |
| 3080 | 1121.5 | 21.875 | 0.01 | 0.04 | 0.06 | 0.02 | -0.01 | 0.00 | 13.63 | 12.49 | 11.81 | 16.64 | 22.23 |
| 3120 | 1141.4 | 23.378 | 0.00 | 0.00 | 0.03 | -0.02 | 0.00 | 0.00 | 23.00 | 26.89 | 18.44 | 36.61 | 31.63 |
| 3160 | 1138.6 | 23.801 | 0.00 | 0.00 | 0.01 | -0.01 | 0.01 | 0.00 | 25.87 | 27.07 | 23.28 | 26.08 | 31.92 |
| 3200 | 1162.5 | 24.769 | 0.00 | -0.01 | 0.02 | 0.02 | 0.00 | 0.00 | 23.97 | 27.85 | 29.64 | 38.19 | 29.38 |
| 3240 | 1211.6 | 25.145 | 0.00 | -0.01 | -0.01 | 0.02 | 0.00 | 0.00 | 26.63 | 33.01 | 31.43 | 47.56 | 36.04 |

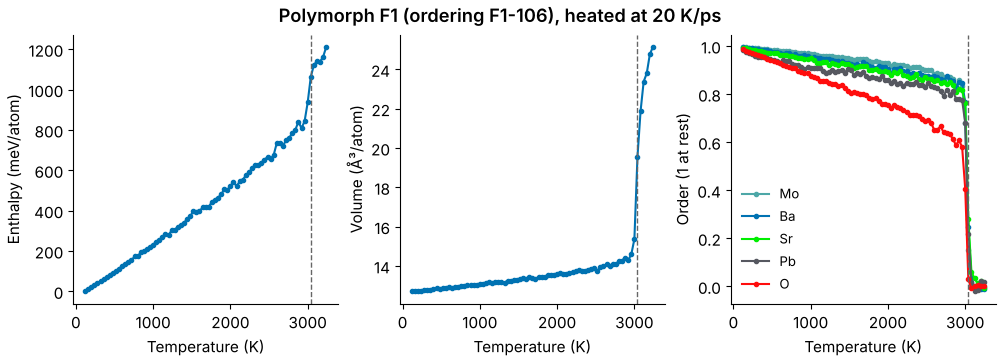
The enthalpy (from the first point), volume and each element's order as polymorph F1 (ordering F1-106) is heated at 20 K/ps in the learned potential. The dashed line, at 3040 K, is where the order's mean over the atoms falls under 0.25 for good.

Heated at 20 K/ps, the crystal lost its order at about 3040 K and flowed from there. A perfect crystal with no surface superheats at this rate, so it would melt below where it flowed.

Another run, with the order's mean over the atoms, and the least move among the elements:

| T (K) | Enthalpy (meV/atom) | V (Å³/atom) | Mean order | Move |
| --- | --- | --- | --- | --- |
| 120 | 0.0 | 12.711 | 0.99 | 0.00 |
| 160 | 9.8 | 12.722 | 0.98 | 0.00 |
| 200 | 20.4 | 12.746 | 0.98 | 0.00 |
| 240 | 30.0 | 12.746 | 0.98 | 0.00 |
| 280 | 38.5 | 12.785 | 0.97 | 0.00 |
| 320 | 49.2 | 12.773 | 0.97 | 0.00 |
| 360 | 60.4 | 12.792 | 0.97 | 0.00 |
| 400 | 71.3 | 12.807 | 0.96 | 0.00 |
| 440 | 81.6 | 12.832 | 0.96 | 0.00 |
| 480 | 95.3 | 12.860 | 0.95 | 0.00 |
| 520 | 104.6 | 12.859 | 0.95 | 0.00 |
| 560 | 117.3 | 12.878 | 0.95 | 0.00 |
| 600 | 126.6 | 12.894 | 0.94 | 0.00 |
| 640 | 132.2 | 12.908 | 0.94 | 0.00 |
| 680 | 148.2 | 12.934 | 0.94 | 0.00 |
| 720 | 159.5 | 12.938 | 0.93 | 0.00 |
| 760 | 169.1 | 12.972 | 0.93 | 0.00 |
| 800 | 179.6 | 12.988 | 0.92 | 0.00 |
| 840 | 188.7 | 13.014 | 0.92 | 0.00 |
| 880 | 202.5 | 13.037 | 0.92 | 0.00 |
| 920 | 214.8 | 13.053 | 0.91 | 0.00 |
| 960 | 223.4 | 13.055 | 0.91 | 0.00 |
| 1000 | 235.2 | 13.070 | 0.91 | 0.00 |
| 1040 | 241.2 | 13.068 | 0.91 | 0.00 |
| 1080 | 256.2 | 13.078 | 0.90 | 0.00 |
| 1120 | 264.7 | 13.130 | 0.90 | 0.00 |
| 1160 | 279.3 | 13.146 | 0.89 | 0.00 |
| 1200 | 283.3 | 13.157 | 0.89 | 0.00 |
| 1240 | 304.5 | 13.176 | 0.89 | 0.00 |
| 1280 | 311.3 | 13.158 | 0.88 | 0.00 |
| 1320 | 315.5 | 13.198 | 0.88 | 0.00 |
| 1360 | 326.0 | 13.199 | 0.88 | 0.00 |
| 1400 | 347.0 | 13.238 | 0.87 | 0.00 |
| 1440 | 356.0 | 13.263 | 0.87 | 0.00 |
| 1480 | 351.1 | 13.227 | 0.87 | 0.00 |
| 1520 | 378.1 | 13.303 | 0.86 | 0.00 |
| 1560 | 387.3 | 13.329 | 0.86 | 0.00 |
| 1600 | 397.4 | 13.338 | 0.85 | 0.00 |
| 1640 | 412.6 | 13.345 | 0.85 | 0.00 |
| 1680 | 424.2 | 13.427 | 0.85 | 0.00 |
| 1720 | 428.9 | 13.402 | 0.85 | 0.00 |
| 1760 | 431.5 | 13.427 | 0.85 | 0.00 |
| 1800 | 452.3 | 13.441 | 0.84 | 0.00 |
| 1840 | 468.2 | 13.496 | 0.83 | 0.00 |
| 1880 | 484.3 | 13.520 | 0.83 | 0.00 |
| 1920 | 485.2 | 13.519 | 0.82 | 0.00 |
| 1960 | 513.7 | 13.527 | 0.82 | 0.00 |
| 2000 | 516.5 | 13.602 | 0.82 | 0.00 |
| 2040 | 533.4 | 13.622 | 0.81 | 0.00 |
| 2080 | 521.2 | 13.548 | 0.82 | 0.00 |
| 2120 | 549.7 | 13.612 | 0.80 | 0.00 |
| 2160 | 564.0 | 13.657 | 0.80 | 0.00 |
| 2200 | 585.2 | 13.688 | 0.79 | 0.00 |
| 2240 | 592.2 | 13.763 | 0.79 | 0.00 |
| 2280 | 595.5 | 13.777 | 0.80 | 0.00 |
| 2320 | 614.5 | 13.771 | 0.79 | 0.00 |
| 2360 | 633.8 | 13.873 | 0.78 | 0.00 |
| 2400 | 627.9 | 13.843 | 0.78 | 0.00 |
| 2440 | 662.2 | 13.844 | 0.77 | 0.00 |
| 2480 | 657.3 | 13.854 | 0.76 | 0.00 |
| 2520 | 666.5 | 13.909 | 0.76 | 0.00 |
| 2560 | 698.7 | 13.962 | 0.75 | 0.00 |
| 2600 | 705.5 | 13.965 | 0.74 | 0.00 |
| 2640 | 699.7 | 13.923 | 0.75 | 0.00 |
| 2680 | 717.3 | 13.987 | 0.75 | 0.00 |
| 2720 | 732.9 | 14.079 | 0.73 | 0.00 |
| 2760 | 762.6 | 14.111 | 0.73 | 0.00 |
| 2800 | 778.9 | 14.213 | 0.72 | 0.01 |
| 2840 | 793.1 | 14.227 | 0.71 | 0.01 |
| 2880 | 815.8 | 14.325 | 0.70 | 0.01 |
| 2920 | 845.5 | 14.369 | 0.69 | 0.01 |
| 2960 | 895.8 | 15.053 | 0.60 | 0.02 |
| 3000 | 1010.8 | 17.990 | 0.21 | 0.74 |
| 3040 | 1113.5 | 21.114 | 0.02 | 7.94 |
| 3080 | 1137.8 | 22.457 | 0.00 | 17.98 |
| 3120 | 1186.6 | 24.084 | 0.00 | 26.38 |
| 3160 | 1193.8 | 24.939 | 0.00 | 28.37 |
| 3200 | 1196.1 | 25.598 | 0.00 | 27.22 |

Another run, with the order's mean over the atoms, and the least move among the elements:

| T (K) | Enthalpy (meV/atom) | V (Å³/atom) | Mean order | Move |
| --- | --- | --- | --- | --- |
| 120 | 0.0 | 12.700 | 0.99 | 0.00 |
| 160 | 9.4 | 12.721 | 0.99 | 0.00 |
| 200 | 19.8 | 12.736 | 0.98 | 0.00 |
| 240 | 30.7 | 12.757 | 0.98 | 0.00 |
| 280 | 42.9 | 12.777 | 0.97 | 0.00 |
| 320 | 52.0 | 12.781 | 0.97 | 0.00 |
| 360 | 61.9 | 12.810 | 0.97 | 0.00 |
| 400 | 71.2 | 12.805 | 0.96 | 0.00 |
| 440 | 83.4 | 12.831 | 0.96 | 0.00 |
| 480 | 89.4 | 12.848 | 0.96 | 0.00 |
| 520 | 103.6 | 12.875 | 0.95 | 0.00 |
| 560 | 116.1 | 12.880 | 0.95 | 0.00 |
| 600 | 122.9 | 12.922 | 0.94 | 0.00 |
| 640 | 136.9 | 12.906 | 0.94 | 0.00 |
| 680 | 147.9 | 12.940 | 0.94 | 0.00 |
| 720 | 153.8 | 12.949 | 0.93 | 0.00 |
| 760 | 168.5 | 12.984 | 0.93 | 0.00 |
| 800 | 180.0 | 12.975 | 0.93 | 0.00 |
| 840 | 191.3 | 13.005 | 0.92 | 0.00 |
| 880 | 196.3 | 12.999 | 0.92 | 0.00 |
| 920 | 216.4 | 13.041 | 0.91 | 0.00 |
| 960 | 226.4 | 13.054 | 0.91 | 0.00 |
| 1000 | 233.0 | 13.078 | 0.91 | 0.00 |
| 1040 | 247.9 | 13.085 | 0.90 | 0.00 |
| 1080 | 257.6 | 13.091 | 0.90 | 0.00 |
| 1120 | 271.0 | 13.128 | 0.89 | 0.00 |
| 1160 | 270.8 | 13.106 | 0.89 | 0.00 |
| 1200 | 287.4 | 13.124 | 0.89 | 0.00 |
| 1240 | 299.3 | 13.212 | 0.88 | 0.00 |
| 1280 | 313.0 | 13.209 | 0.88 | 0.00 |
| 1320 | 320.6 | 13.238 | 0.88 | 0.00 |
| 1360 | 340.4 | 13.274 | 0.88 | 0.00 |
| 1400 | 351.1 | 13.270 | 0.87 | 0.00 |
| 1440 | 349.0 | 13.242 | 0.87 | 0.00 |
| 1480 | 363.6 | 13.276 | 0.87 | 0.00 |
| 1520 | 361.1 | 13.257 | 0.87 | 0.00 |
| 1560 | 387.7 | 13.336 | 0.86 | 0.00 |
| 1600 | 410.7 | 13.367 | 0.85 | 0.00 |
| 1640 | 410.3 | 13.349 | 0.85 | 0.00 |
| 1680 | 416.0 | 13.391 | 0.85 | 0.00 |
| 1720 | 439.0 | 13.445 | 0.84 | 0.00 |
| 1760 | 446.1 | 13.411 | 0.84 | 0.00 |
| 1800 | 447.7 | 13.413 | 0.84 | 0.00 |
| 1840 | 471.7 | 13.459 | 0.83 | 0.00 |
| 1880 | 477.6 | 13.483 | 0.83 | 0.00 |
| 1920 | 494.7 | 13.508 | 0.82 | 0.00 |
| 1960 | 510.0 | 13.526 | 0.82 | 0.00 |
| 2000 | 506.2 | 13.540 | 0.82 | 0.00 |
| 2040 | 530.1 | 13.591 | 0.81 | 0.00 |
| 2080 | 540.6 | 13.601 | 0.80 | 0.00 |
| 2120 | 540.9 | 13.616 | 0.81 | 0.00 |
| 2160 | 579.7 | 13.701 | 0.80 | 0.00 |
| 2200 | 579.4 | 13.721 | 0.79 | 0.00 |
| 2240 | 599.9 | 13.709 | 0.79 | 0.00 |
| 2280 | 607.4 | 13.736 | 0.78 | 0.00 |
| 2320 | 604.7 | 13.736 | 0.78 | 0.00 |
| 2360 | 619.2 | 13.740 | 0.78 | 0.00 |
| 2400 | 626.5 | 13.806 | 0.77 | 0.00 |
| 2440 | 631.5 | 13.784 | 0.78 | 0.00 |
| 2480 | 654.7 | 13.863 | 0.77 | 0.00 |
| 2520 | 677.1 | 13.931 | 0.77 | 0.00 |
| 2560 | 707.1 | 13.954 | 0.75 | 0.00 |
| 2600 | 706.4 | 14.002 | 0.75 | 0.00 |
| 2640 | 710.4 | 14.079 | 0.75 | 0.00 |
| 2680 | 730.4 | 14.006 | 0.74 | 0.00 |
| 2720 | 753.9 | 14.171 | 0.73 | 0.00 |
| 2760 | 763.3 | 14.161 | 0.73 | 0.00 |
| 2800 | 784.1 | 14.241 | 0.71 | 0.01 |
| 2840 | 789.4 | 14.253 | 0.71 | 0.01 |
| 2880 | 803.3 | 14.218 | 0.71 | 0.00 |
| 2920 | 824.2 | 14.250 | 0.70 | 0.01 |
| 2960 | 815.8 | 14.294 | 0.69 | 0.01 |
| 3000 | 850.2 | 14.351 | 0.69 | 0.01 |
| 3040 | 984.8 | 16.133 | 0.43 | 0.15 |
| 3080 | 1108.6 | 19.903 | 0.02 | 4.71 |
| 3120 | 1135.5 | 22.049 | 0.00 | 16.62 |
| 3160 | 1182.3 | 23.027 | 0.00 | 19.26 |
| 3200 | 1189.3 | 24.063 | -0.01 | 24.67 |
| 3240 | 1199.6 | 24.349 | -0.01 | 29.15 |

Read in the same way, the runs give:

| Run | Order lost (K) | Flows (K) |
| --- | --- | --- |
| 1 | 3040 | 3040 |
| 2 | 3000 | 3040 |
| 3 | 3080 | 3080 |

Over 3 independent heating runs the order was lost at 3040 ± 23 K. That error is the runs' scatter, and leaves out the potential's own. It is the standard error of the mean, or half the step between rows if that is larger.

#### The crystal beside its own melt

A second copy of the box was melted, and cooled to 2160 K. That melt and the crystal were each followed there for 8 ps at zero pressure. The enthalpy is from the crystal at rest. Errors are from five blocks, and are doubled, since blocks so short are correlated.

|  | Enthalpy (meV/atom) | V (Å³/atom) |
| --- | --- | --- |
| Crystal | 597.8 ± 13.1 | 13.675 ± 0.040 |
| Melt | 842.6 ± 11.2 | 21.681 ± 0.190 |

So the heat of melting at that temperature is 842.6 − 597.8 = 245 ± 17 meV per atom, and the volume changes by 21.681/13.675 − 1 = 59%. A melt that is thick at that temperature may not have had time to settle, which those errors leave out.

A surface takes away the barrier to melting, so such a melt was stacked on a slab of the crystal 32.6 Å thick, cut across the a axis where that leaves the least dipole. That gave 1440 atoms, 59.8 Å long, with two interfaces of 401 Å². Copies settled for 4 ps at each temperature and then ran for 40 ps at zero pressure. Melting takes up heat and freezing gives it out, so the enthalpy shows which side grows. The table has it in meV per atom, from the mean of each run's first three values.

| Time (ps) | 1720 K | 1940 K | 2160 K | 2370 K | 2590 K | 2800 K |
| --- | --- | --- | --- | --- | --- | --- |
| 1 | 0.7 | 1.4 | 8.0 | -9.4 | -31.8 | -39.9 |
| 3 | -3.4 | 4.1 | -4.8 | 2.9 | 5.0 | 10.6 |
| 5 | 2.7 | -5.6 | -3.2 | 6.5 | 26.8 | 29.3 |
| 7 | -6.1 | -5.8 | 21.5 | 16.5 | 57.1 | 28.7 |
| 9 | -1.7 | 7.9 | 17.4 | 25.2 | 67.6 | 31.0 |
| 11 | -7.5 | -3.3 | 10.6 | 38.2 | 88.4 | 23.9 |
| 13 | -2.9 | -1.3 | 11.9 | 40.6 | 88.5 | 21.8 |
| 15 | 0.6 | -4.0 | 21.2 | 46.3 | 88.3 | 31.3 |
| 17 | -1.6 | -11.0 | 10.8 | 53.5 | 80.4 | 42.6 |
| 19 | -8.0 | -10.2 | 21.7 | 84.7 | 79.3 | 39.0 |
| 21 | -12.7 | -6.2 | 13.7 | 91.4 | 80.7 | 29.7 |
| 23 | -7.2 | -8.6 | 23.9 | 81.7 | 79.4 | 23.6 |
| 25 | -18.3 | -6.4 | 17.9 | 82.8 | 92.3 | 17.4 |
| 27 | -15.9 | -15.1 | 36.9 | 87.8 | 74.1 | 25.1 |
| 29 | -12.0 | -12.7 | 32.2 | 74.1 | 77.9 | 33.3 |
| 31 | -12.3 | -3.8 | 19.5 | 80.0 | 75.9 | 30.7 |
| 33 | -14.1 | -18.3 | 11.5 | 79.1 | 82.9 | 21.3 |
| 35 | -14.1 | -13.4 | 22.7 | 73.6 | 75.1 | 11.7 |
| 37 | -13.7 | -18.3 | 21.4 | 70.4 | 72.9 | 9.5 |
| 39 | -14.1 | -4.2 | 24.8 | 70.4 | 72.9 | 5.7 |

The mean of the last three values, over the heat of melting of 245 meV per atom, is the run's rise, which is about the share of the box that melted between those times. It misses what melted sooner, so it can be small in a hot run whose slab has gone. Its error is from the scatter between successive values, taken 1.6 times since they are correlated. The table also gives the share of each element's atoms in the slab that ended within 1.5 Å of where they began, and the share of the melt's atoms within 0.7 Å of the crystal's lattice, carried on beyond its faces, at the start and at the end. A run melts if its rise is over 6% and over twice its error. If instead no element kept 30% of its places, its slab counts as gone, by melting while it settled, provided that a colder run melted. Otherwise it has only left its places, as sliding would do too. It grows if half the melt ends on the lattice, or if the enthalpy fell by 6% and the share on the lattice rose by 10 points, since a cold melt also gives out heat by relaxing.

| T (K) | Rise (%) | Mo kept (%) | Ba kept (%) | Sr kept (%) | Pb kept (%) | O kept (%) | Melt on the lattice (%) | Verdict |
| --- | --- | --- | --- | --- | --- | --- | --- | --- |
| 1720 | -6 ± 2 | 99 | 89 | 98 | 89 | 99 | 9 to 10 | steady |
| 1940 | -5 ± 3 | 86 | 81 | 91 | 75 | 89 | 6 to 5 | steady |
| 2160 | 9 ± 4 | 59 | 62 | 58 | 53 | 59 | 5 to 5 | melts |
| 2370 | 29 ± 4 | 0 | 0 | 0 | 0 | 1 | 4 to 4 | melts |
| 2590 | 30 ± 5 | 0 | 0 | 0 | 0 | 0 | 4 to 2 | melts |
| 2800 | 4 ± 5 | 0 | 0 | 0 | 0 | 0 | 3 to 3 | slab gone |

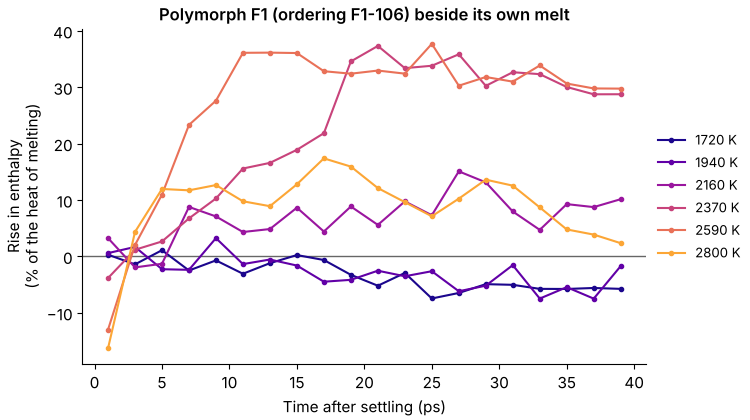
The enthalpy of a box of polymorph F1 (ordering F1-106) and its melt against time, at 6 temperatures, from each run's start and as a share of the heat of melting. A rising line is melting, and a falling one is growth or a relaxing melt. A level line is a slab that neither melts nor grows, or one that has already gone. At 2800 K the slab had gone, but any rise from the run's start to its end is too small or too uncertain to show by itself that it melted.

Beside its own melt it melted from 2160 K, and at 1940 K did not clearly melt in 40 ps. It was never seen to grow, so the melting point may be well below 2160 K, and below runs in which the slab stood. A complex crystal grows far more slowly than it melts, and a slab this thin can melt a little below the bulk. This is melting to a liquid of the same composition, and a real sample may first split into other compounds, which takes longer than any of these runs.

#### Runs at fixed temperatures

Independent runs began from the crystal at rest. Each settled for 10 ps and was measured for 20 ps at zero pressure, and then ran for 20 ps in its mean cell with a weak thermostat, so that the vibrations are undisturbed. The temperatures were chosen from the runs above. The enthalpy is measured from the crystal at rest, and errors are from five blocks.

| T set (K) | T found (K) | Enthalpy (meV/atom) | V (Å³/atom) | a (Å) | b (Å) | c (Å) | α (°) | β (°) | γ (°) |
| --- | --- | --- | --- | --- | --- | --- | --- | --- | --- |
| 300 | 299 | 77.6 ± 0.6 | 12.780 ± 0.002 | 7.997 ± 0.003 | 7.996 ± 0.002 | 11.991 ± 0.003 | 90.00 ± 0.04 | 90.03 ± 0.02 | 90.01 ± 0.02 |
| 725 | 721 | 189.4 ± 1.9 | 12.956 ± 0.007 | 8.033 ± 0.003 | 8.034 ± 0.005 | 12.046 ± 0.003 | 90.03 ± 0.02 | 89.98 ± 0.06 | 89.99 ± 0.04 |
| 1150 | 1151 | 305.4 ± 2.4 | 13.127 ± 0.005 | 8.069 ± 0.006 | 8.071 ± 0.004 | 12.095 ± 0.009 | 89.94 ± 0.10 | 90.00 ± 0.07 | 89.98 ± 0.06 |
| 1550 | 1554 | 418.0 ± 2.6 | 13.317 ± 0.009 | 8.100 ± 0.009 | 8.106 ± 0.009 | 12.171 ± 0.009 | 90.00 ± 0.05 | 90.06 ± 0.05 | 90.00 ± 0.05 |
| 1975 | 1968 | 538.9 ± 3.2 | 13.551 ± 0.009 | 8.157 ± 0.009 | 8.146 ± 0.009 | 12.239 ± 0.011 | 90.13 ± 0.03 | 89.93 ± 0.05 | 90.10 ± 0.15 |

A run that is still changing shows a drift. These are successive tenths of each measured stretch, as the enthalpy in meV per atom and V in Å³ per atom.

| Tenth | 300 K | 725 K | 1150 K | 1550 K | 1975 K |
| --- | --- | --- | --- | --- | --- |
| 1 | 79.2, 12.772 | 192.6, 12.981 | 302.5, 13.093 | 418.6, 13.291 | 536.2, 13.492 |
| 2 | 79.9, 12.786 | 191.6, 12.981 | 313.7, 13.175 | 416.3, 13.297 | 531.6, 13.561 |
| 3 | 78.4, 12.794 | 184.8, 12.951 | 313.6, 13.135 | 412.3, 13.302 | 530.6, 13.571 |
| 4 | 78.8, 12.781 | 183.0, 12.934 | 313.2, 13.154 | 406.2, 13.294 | 538.2, 13.559 |
| 5 | 75.8, 12.785 | 187.9, 12.947 | 304.1, 13.135 | 420.0, 13.352 | 553.0, 13.588 |
| 6 | 77.2, 12.769 | 191.7, 12.953 | 302.1, 13.104 | 412.8, 13.319 | 548.8, 13.565 |
| 7 | 75.5, 12.773 | 181.7, 12.938 | 296.8, 13.081 | 419.4, 13.307 | 548.7, 13.541 |
| 8 | 77.5, 12.776 | 191.1, 12.949 | 302.4, 13.146 | 426.5, 13.332 | 531.1, 13.529 |
| 9 | 75.6, 12.776 | 194.2, 12.956 | 299.4, 13.122 | 431.6, 13.360 | 522.2, 13.505 |
| 10 | 78.3, 12.782 | 195.4, 12.970 | 306.6, 13.128 | 415.8, 13.314 | 548.3, 13.601 |

Straight lines were put through the runs at 300, 725, 1150, 1550 and 1975 K. They take the two coldest runs, and further ones for as long as the framework stands, no element diffuses and the relaxed frame stays within 3 meV per atom of the coldest's (below). A line's slope is Σ (T − T̄) y / Σ (T − T̄)², where T is the temperature found and Σ (T − T̄)² = 1739933 K². With y = ln V, the volume's expansion is 60.336/1739933 = 35 ± 1 × 10⁻⁶/K. The same for a, b and c gives 11 ± 1, 11 ± 1 and 12 ± 1 × 10⁻⁶/K. With y the enthalpy in meV, the heat capacity is 480099/1739933 = 0.2759 meV/K per atom, or 3.20 ± 0.04 k. The errors are from the blocks' errors, or from the points' scatter about the line where that is larger. These are means over that range with classical nuclei, and a classical harmonic crystal has exactly 3 k.

#### Whether it survives

The last frame of each run was relaxed at 0 K, cell and all. A crystal that only vibrated returns to its starting energy, one that gathered defects ends above it, and an end below it is a lower structure or distortion that this box can hold. The framework counts as standing if the order's mean over the atoms is over 0.2 and some element's is over 0.3.

| T (K) | Mo order | Ba order | Sr order | Pb order | O order | Mean order | Relaxed energy (meV/atom) | Relaxed V (Å³/atom) | Atoms off their sites |
| --- | --- | --- | --- | --- | --- | --- | --- | --- | --- |
| 300 | 0.99 | 0.99 | 0.98 | 0.97 | 0.96 | 0.97 | 0.0 | 12.660 | 0 |
| 725 | 0.98 | 0.97 | 0.96 | 0.94 | 0.91 | 0.93 | 0.0 | 12.659 | 0 |
| 1150 | 0.96 | 0.95 | 0.94 | 0.91 | 0.86 | 0.89 | 0.0 | 12.660 | 0 |
| 1550 | 0.95 | 0.93 | 0.91 | 0.88 | 0.81 | 0.86 | 0.0 | 12.660 | 0 |
| 1975 | 0.93 | 0.91 | 0.89 | 0.86 | 0.76 | 0.82 | 0.0 | 12.660 | 0 |

The framework stood for 50 ps at 300, 725, 1150, 1550 and 1975 K. Relaxed at 0 K, the last frame from 300, 725, 1150, 1550 and 1975 K returned to the starting structure. No element's own diffusion was resolved while the framework stood.

#### Thermal motion

The atoms' paths were followed over the last 40 ps of each run.

The mean squared displacement of Mo, in Å²:

| Time (ps) | 300 K | 725 K | 1150 K | 1550 K | 1975 K |
| --- | --- | --- | --- | --- | --- |
| 0.05 | 0.012 | 0.030 | 0.050 | 0.068 | 0.089 |
| 0.10 | 0.018 | 0.046 | 0.079 | 0.112 | 0.155 |
| 0.15 | 0.016 | 0.041 | 0.073 | 0.105 | 0.149 |
| 0.25 | 0.017 | 0.041 | 0.069 | 0.099 | 0.139 |
| 0.45 | 0.016 | 0.037 | 0.064 | 0.089 | 0.128 |
| 0.75 | 0.013 | 0.032 | 0.058 | 0.084 | 0.118 |
| 1.35 | 0.015 | 0.037 | 0.064 | 0.089 | 0.128 |
| 2.30 | 0.015 | 0.037 | 0.066 | 0.093 | 0.131 |
| 4.00 | 0.015 | 0.036 | 0.065 | 0.091 | 0.130 |
| 6.00 | 0.015 | 0.037 | 0.065 | 0.090 | 0.129 |
| 8.00 | 0.016 | 0.038 | 0.065 | 0.090 | 0.126 |
| 10.00 | 0.016 | 0.038 | 0.064 | 0.091 | 0.129 |
| 12.00 | 0.015 | 0.036 | 0.064 | 0.087 | 0.125 |
| 14.00 | 0.015 | 0.037 | 0.063 | 0.091 | 0.127 |
| 16.00 | 0.015 | 0.038 | 0.063 | 0.090 | 0.125 |

The mean squared displacement of Ba, in Å²:

| Time (ps) | 300 K | 725 K | 1150 K | 1550 K | 1975 K |
| --- | --- | --- | --- | --- | --- |
| 0.05 | 0.012 | 0.030 | 0.048 | 0.066 | 0.082 |
| 0.10 | 0.035 | 0.087 | 0.141 | 0.194 | 0.243 |
| 0.15 | 0.049 | 0.120 | 0.197 | 0.273 | 0.348 |
| 0.25 | 0.029 | 0.071 | 0.126 | 0.182 | 0.255 |
| 0.45 | 0.037 | 0.088 | 0.142 | 0.190 | 0.235 |
| 0.75 | 0.029 | 0.072 | 0.119 | 0.166 | 0.203 |
| 1.35 | 0.029 | 0.071 | 0.121 | 0.165 | 0.215 |
| 2.30 | 0.024 | 0.065 | 0.114 | 0.156 | 0.217 |
| 4.00 | 0.029 | 0.070 | 0.123 | 0.168 | 0.224 |
| 6.00 | 0.026 | 0.070 | 0.121 | 0.167 | 0.221 |
| 8.00 | 0.027 | 0.072 | 0.115 | 0.166 | 0.209 |
| 10.00 | 0.029 | 0.069 | 0.119 | 0.162 | 0.218 |
| 12.00 | 0.029 | 0.070 | 0.118 | 0.164 | 0.214 |
| 14.00 | 0.028 | 0.067 | 0.116 | 0.170 | 0.220 |
| 16.00 | 0.029 | 0.076 | 0.110 | 0.163 | 0.203 |

The mean squared displacement of Sr, in Å²:

| Time (ps) | 300 K | 725 K | 1150 K | 1550 K | 1975 K |
| --- | --- | --- | --- | --- | --- |
| 0.05 | 0.018 | 0.046 | 0.074 | 0.100 | 0.126 |
| 0.10 | 0.054 | 0.136 | 0.214 | 0.285 | 0.360 |
| 0.15 | 0.076 | 0.186 | 0.289 | 0.382 | 0.484 |
| 0.25 | 0.042 | 0.098 | 0.153 | 0.212 | 0.291 |
| 0.45 | 0.061 | 0.146 | 0.225 | 0.292 | 0.361 |
| 0.75 | 0.047 | 0.118 | 0.187 | 0.248 | 0.310 |
| 1.35 | 0.045 | 0.109 | 0.173 | 0.234 | 0.301 |
| 2.30 | 0.040 | 0.101 | 0.160 | 0.223 | 0.292 |
| 4.00 | 0.044 | 0.105 | 0.169 | 0.218 | 0.299 |
| 6.00 | 0.044 | 0.106 | 0.168 | 0.225 | 0.293 |
| 8.00 | 0.043 | 0.102 | 0.174 | 0.218 | 0.291 |
| 10.00 | 0.043 | 0.106 | 0.160 | 0.218 | 0.288 |
| 12.00 | 0.044 | 0.104 | 0.167 | 0.231 | 0.282 |
| 14.00 | 0.045 | 0.104 | 0.163 | 0.237 | 0.280 |
| 16.00 | 0.042 | 0.109 | 0.179 | 0.225 | 0.293 |

The mean squared displacement of Pb, in Å²:

| Time (ps) | 300 K | 725 K | 1150 K | 1550 K | 1975 K |
| --- | --- | --- | --- | --- | --- |
| 0.05 | 0.009 | 0.021 | 0.033 | 0.045 | 0.058 |
| 0.10 | 0.035 | 0.078 | 0.121 | 0.162 | 0.209 |
| 0.15 | 0.072 | 0.156 | 0.239 | 0.316 | 0.406 |
| 0.25 | 0.150 | 0.306 | 0.449 | 0.572 | 0.729 |
| 0.45 | 0.170 | 0.274 | 0.344 | 0.377 | 0.484 |
| 0.75 | 0.045 | 0.100 | 0.190 | 0.285 | 0.372 |
| 1.35 | 0.106 | 0.154 | 0.230 | 0.294 | 0.395 |
| 2.30 | 0.101 | 0.193 | 0.293 | 0.367 | 0.453 |
| 4.00 | 0.097 | 0.195 | 0.287 | 0.337 | 0.443 |
| 6.00 | 0.101 | 0.192 | 0.280 | 0.322 | 0.426 |
| 8.00 | 0.103 | 0.186 | 0.267 | 0.355 | 0.407 |
| 10.00 | 0.102 | 0.203 | 0.271 | 0.332 | 0.408 |
| 12.00 | 0.108 | 0.194 | 0.281 | 0.322 | 0.434 |
| 14.00 | 0.099 | 0.187 | 0.269 | 0.325 | 0.442 |
| 16.00 | 0.107 | 0.194 | 0.266 | 0.364 | 0.436 |

The mean squared displacement of O, in Å²:

| Time (ps) | 300 K | 725 K | 1150 K | 1550 K | 1975 K |
| --- | --- | --- | --- | --- | --- |
| 0.05 | 0.038 | 0.098 | 0.165 | 0.230 | 0.307 |
| 0.10 | 0.039 | 0.100 | 0.166 | 0.232 | 0.311 |
| 0.15 | 0.041 | 0.105 | 0.173 | 0.233 | 0.305 |
| 0.25 | 0.037 | 0.089 | 0.145 | 0.203 | 0.273 |
| 0.45 | 0.035 | 0.090 | 0.149 | 0.205 | 0.276 |
| 0.75 | 0.033 | 0.085 | 0.142 | 0.198 | 0.267 |
| 1.35 | 0.035 | 0.086 | 0.146 | 0.202 | 0.275 |
| 2.30 | 0.035 | 0.088 | 0.147 | 0.204 | 0.277 |
| 4.00 | 0.036 | 0.086 | 0.146 | 0.202 | 0.277 |
| 6.00 | 0.035 | 0.087 | 0.145 | 0.204 | 0.275 |
| 8.00 | 0.035 | 0.088 | 0.144 | 0.206 | 0.275 |
| 10.00 | 0.034 | 0.086 | 0.145 | 0.206 | 0.273 |
| 12.00 | 0.035 | 0.088 | 0.146 | 0.205 | 0.270 |
| 14.00 | 0.033 | 0.088 | 0.148 | 0.202 | 0.279 |
| 16.00 | 0.035 | 0.086 | 0.143 | 0.202 | 0.275 |

U is the variance of an atom's position along one direction, for the atoms that kept to one site, with their mean position over each picosecond within 1 Å of it, and B = 8π²U is the thermal factor that diffraction would measure. Their errors are from the scatter among copies of one site, and from how far the run was off its temperature, and are doubled, since the copies don't move independently. The counts and the furthest move compare an atom's mean position in the last picosecond with that in the first, so they leave out vibration and fast turning. D is a sixth of the slope of the mean squared displacement, between a tenth and four tenths of the run. It is resolved if it's over three times its error, from resampling the atoms, and ten atoms went beyond 2 Å, or if it's over twice its error and five went beyond 6 Å. The element then diffuses if two went beyond 6 Å, and otherwise D is an upper limit. Short of that, it changes place if any atom went beyond 2 Å, and strays if over a quarter of its atoms didn't keep to one site. Otherwise it vibrates, off its site if half its atoms ended over 0.5 Å from any.

| T (K) | Element | Atoms | Kept one site | Median from a site (Å) | U (Å²) | B (Å²) | Over 2 Å | Over 6 Å | Furthest (Å) | D (cm²/s) | Verdict |
| --- | --- | --- | --- | --- | --- | --- | --- | --- | --- | --- | --- |
| 300 | Mo | 96 | 96 | 0.01 | 0.0025 ± 0.0001 | 0.20 ± 0.01 | 0 | 0 | 0.0 | not resolved | vibrates |
| 300 | Ba | 32 | 32 | 0.01 | 0.0047 ± 0.0001 | 0.37 ± 0.01 | 0 | 0 | 0.0 | not resolved | vibrates |
| 300 | Sr | 32 | 32 | 0.02 | 0.0072 ± 0.0002 | 0.57 ± 0.02 | 0 | 0 | 0.0 | not resolved | vibrates |
| 300 | Pb | 32 | 32 | 0.04 | 0.0172 ± 0.0008 | 1.36 ± 0.06 | 0 | 0 | 0.1 | not resolved | vibrates |
| 300 | O | 288 | 288 | 0.01 | 0.0058 ± 0.0001 | 0.46 ± 0.01 | 0 | 0 | 0.1 | not resolved | vibrates |
| 725 | Mo | 96 | 96 | 0.02 | 0.0062 ± 0.0001 | 0.49 ± 0.01 | 0 | 0 | 0.1 | not resolved | vibrates |
| 725 | Ba | 32 | 32 | 0.02 | 0.0117 ± 0.0003 | 0.92 ± 0.03 | 0 | 0 | 0.1 | not resolved | vibrates |
| 725 | Sr | 32 | 32 | 0.03 | 0.0178 ± 0.0005 | 1.40 ± 0.04 | 0 | 0 | 0.1 | not resolved | vibrates |
| 725 | Pb | 32 | 32 | 0.06 | 0.0320 ± 0.0010 | 2.52 ± 0.08 | 0 | 0 | 0.2 | not resolved | vibrates |
| 725 | O | 288 | 288 | 0.02 | 0.0145 ± 0.0002 | 1.15 ± 0.01 | 0 | 0 | 0.1 | not resolved | vibrates |
| 1150 | Mo | 96 | 96 | 0.02 | 0.0108 ± 0.0001 | 0.85 ± 0.01 | 0 | 0 | 0.1 | not resolved | vibrates |
| 1150 | Ba | 32 | 32 | 0.03 | 0.0196 ± 0.0005 | 1.55 ± 0.04 | 0 | 0 | 0.1 | not resolved | vibrates |
| 1150 | Sr | 32 | 32 | 0.03 | 0.0281 ± 0.0006 | 2.22 ± 0.05 | 0 | 0 | 0.1 | not resolved | vibrates |
| 1150 | Pb | 32 | 32 | 0.06 | 0.0452 ± 0.0011 | 3.57 ± 0.09 | 0 | 0 | 0.2 | not resolved | vibrates |
| 1150 | O | 288 | 288 | 0.03 | 0.0243 ± 0.0001 | 1.92 ± 0.01 | 0 | 0 | 0.1 | not resolved | vibrates |
| 1550 | Mo | 96 | 96 | 0.03 | 0.0152 ± 0.0001 | 1.20 ± 0.01 | 0 | 0 | 0.1 | not resolved | vibrates |
| 1550 | Ba | 32 | 32 | 0.04 | 0.0274 ± 0.0006 | 2.16 ± 0.04 | 0 | 0 | 0.1 | not resolved | vibrates |
| 1550 | Sr | 32 | 32 | 0.04 | 0.0379 ± 0.0007 | 2.99 ± 0.05 | 0 | 0 | 0.1 | not resolved | vibrates |
| 1550 | Pb | 32 | 32 | 0.10 | 0.0560 ± 0.0018 | 4.43 ± 0.15 | 0 | 0 | 0.3 | not resolved | vibrates |
| 1550 | O | 288 | 288 | 0.04 | 0.0340 ± 0.0002 | 2.68 ± 0.02 | 0 | 0 | 0.2 | not resolved | vibrates |
| 1975 | Mo | 96 | 96 | 0.04 | 0.0214 ± 0.0002 | 1.69 ± 0.02 | 0 | 0 | 0.1 | not resolved | vibrates |
| 1975 | Ba | 32 | 32 | 0.04 | 0.0361 ± 0.0008 | 2.85 ± 0.06 | 0 | 0 | 0.1 | not resolved | vibrates |
| 1975 | Sr | 32 | 32 | 0.05 | 0.0494 ± 0.0011 | 3.90 ± 0.09 | 0 | 0 | 0.2 | not resolved | vibrates |
| 1975 | Pb | 32 | 32 | 0.10 | 0.0721 ± 0.0022 | 5.70 ± 0.17 | 0 | 0 | 0.2 | not resolved | vibrates |
| 1975 | O | 288 | 288 | 0.05 | 0.0460 ± 0.0004 | 3.63 ± 0.03 | 0 | 0 | 0.2 | not resolved | vibrates |

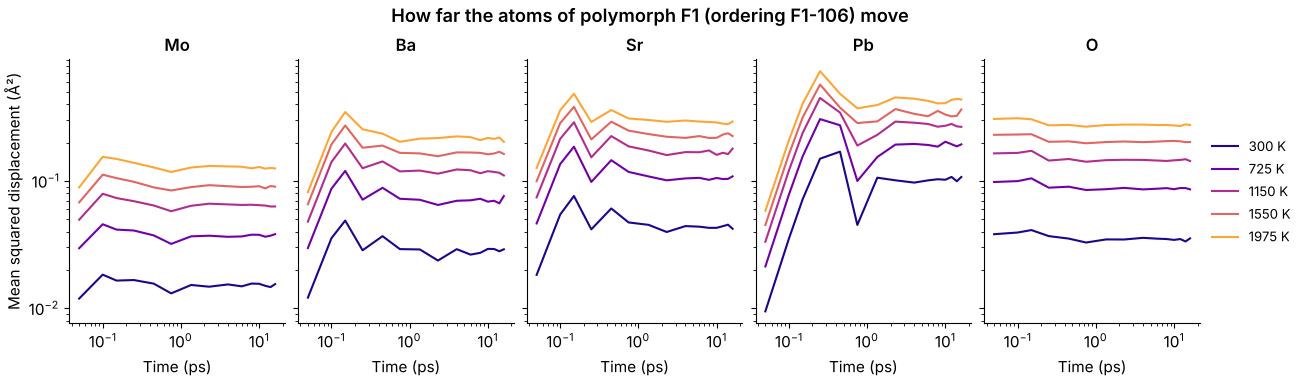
Each element's mean squared displacement against time in polymorph F1 (ordering F1-106), with no defects put in. A level line is bounded motion, such as vibration or a group's turning, and one that keeps rising is hopping, diffusion or the sliding of layers or chains.

#### Radial distributions

g(r) is the density of one element's atoms at a distance r from another's, over their mean density. It was gathered in the mean cell in steps of 0.05 Å, and is printed in steps of 0.1 Å from the first that isn't empty.

At 300 K:

| r (Å) | Mo–Mo | Mo–Ba | Mo–Sr | Mo–Pb | Mo–O | Ba–Ba | Ba–Sr | Ba–Pb | Ba–O | Sr–Sr | Sr–Pb | Sr–O | Pb–Pb | Pb–O | O–O |
| --- | --- | --- | --- | --- | --- | --- | --- | --- | --- | --- | --- | --- | --- | --- | --- |
| 1.85 | 0 | 0 | 0 | 0 | 0.45 | 0 | 0 | 0 | 0 | 0 | 0 | 0 | 0 | 0 | 0 |
| 1.95 | 0 | 0 | 0 | 0 | 12.58 | 0 | 0 | 0 | 0 | 0 | 0 | 0 | 0 | 0 | 0 |
| 2.05 | 0 | 0 | 0 | 0 | 11.63 | 0 | 0 | 0 | 0 | 0 | 0 | 0 | 0 | 0 | 0 |
| 2.15 | 0 | 0 | 0 | 0 | 0.73 | 0 | 0 | 0 | 0 | 0 | 0 | 0 | 0 | 0 | 0 |
| 2.25 | 0 | 0 | 0 | 0 | 0 | 0 | 0 | 0 | 0 | 0 | 0 | 0 | 0 | 0 | 0 |
| 2.35 | 0 | 0 | 0 | 0 | 0 | 0 | 0 | 0 | 0 | 0 | 0 | 0 | 0 | 0.10 | 0 |
| 2.45 | 0 | 0 | 0 | 0 | 0 | 0 | 0 | 0 | 0 | 0 | 0 | 0.09 | 0 | 0.49 | 0 |
| 2.55 | 0 | 0 | 0 | 0 | 0 | 0 | 0 | 0 | 0.08 | 0 | 0 | 1.06 | 0 | 1.79 | 0.03 |
| 2.65 | 0 | 0 | 0 | 0 | 0 | 0 | 0 | 0 | 1.43 | 0 | 0 | 4.40 | 0 | 3.89 | 0.94 |
| 2.75 | 0 | 0 | 0 | 0 | 0 | 0 | 0 | 0 | 6.55 | 0 | 0 | 8.05 | 0 | 5.44 | 5.40 |
| 2.85 | 0 | 0 | 0 | 0 | 0 | 0 | 0 | 0 | 10.08 | 0 | 0 | 7.40 | 0 | 5.77 | 7.55 |
| 2.95 | 0 | 0 | 0 | 0 | 0 | 0 | 0 | 0 | 5.46 | 0 | 0 | 3.71 | 0 | 4.56 | 2.74 |
| 3.05 | 0 | 0 | 0 | 0.01 | 0 | 0 | 0 | 0 | 1.36 | 0 | 0 | 1.09 | 0 | 2.46 | 0.29 |
| 3.15 | 0 | 0 | 0.09 | 0.37 | 0 | 0 | 0 | 0 | 0.12 | 0 | 0 | 0.16 | 0 | 0.81 | 0.01 |
| 3.25 | 0 | 0.21 | 1.59 | 2.76 | 0 | 0 | 0 | 0 | 0.01 | 0 | 0 | 0.01 | 0 | 0.19 | 0 |
| 3.35 | 0 | 4.89 | 9.04 | 7.67 | 0 | 0 | 0 | 0 | 0 | 0 | 0 | 0 | 0 | 0.03 | 0 |
| 3.45 | 0 | 16.82 | 14.48 | 10.47 | 0 | 0 | 0 | 0 | 0 | 0 | 0.01 | 0 | 0 | 0 | 0 |
| 3.55 | 0 | 10.37 | 7.63 | 8.01 | 0 | 0 | 0 | 0.02 | 0 | 0 | 0.07 | 0 | 0.03 | 0 | 0.01 |
| 3.65 | 0 | 1.37 | 1.34 | 3.61 | 0 | 0 | 0.01 | 0.29 | 0 | 0.04 | 0.38 | 0 | 0.24 | 0 | 0.06 |
| 3.75 | 0.03 | 0.03 | 0.08 | 0.89 | 0 | 0.15 | 0.13 | 1.48 | 0 | 0.89 | 1.93 | 0 | 0.88 | 0 | 0.26 |
| 3.85 | 1.38 | 0 | 0 | 0.11 | 0 | 2.44 | 1.29 | 4.26 | 0 | 3.74 | 4.53 | 0 | 1.59 | 0 | 0.79 |
| 3.95 | 8.62 | 0 | 0 | 0 | 0 | 8.72 | 3.24 | 6.49 | 0 | 7.77 | 6.29 | 0 | 2.12 | 0 | 2.16 |
| 4.05 | 7.80 | 0 | 0 | 0 | 0 | 8.74 | 3.29 | 6.03 | 0 | 6.89 | 5.60 | 0 | 2.31 | 0 | 2.10 |
| 4.15 | 1.23 | 0 | 0 | 0 | 0.06 | 3.25 | 1.35 | 3.81 | 0 | 3.53 | 3.35 | 0 | 1.42 | 0 | 0.72 |
| 4.25 | 0.04 | 0 | 0 | 0 | 0.75 | 0.41 | 0.18 | 1.25 | 0 | 0.77 | 1.46 | 0 | 0.67 | 0 | 0.20 |
| 4.35 | 0 | 0 | 0 | 0 | 4.01 | 0.01 | 0.03 | 0.25 | 0 | 0.18 | 0.32 | 0 | 0.22 | 0 | 0.04 |
| 4.45 | 0 | 0 | 0 | 0 | 8.11 | 0 | 0 | 0.01 | 0 | 0.01 | 0.06 | 0 | 0.07 | 0.03 | 0.01 |
| 4.55 | 0 | 0 | 0 | 0 | 5.79 | 0 | 0 | 0 | 0.01 | 0 | 0 | 0.05 | 0 | 0.25 | 0.08 |
| 4.65 | 0 | 0 | 0 | 0 | 1.52 | 0 | 0 | 0 | 0.14 | 0 | 0 | 0.60 | 0 | 1.15 | 0.53 |
| 4.75 | 0 | 0 | 0 | 0 | 0.14 | 0 | 0 | 0 | 1.72 | 0 | 0 | 3.08 | 0 | 2.88 | 1.83 |
| 4.85 | 0 | 0 | 0 | 0 | 0.01 | 0 | 0 | 0 | 6.02 | 0 | 0 | 6.15 | 0 | 4.41 | 3.44 |
| 4.95 | 0 | 0 | 0 | 0 | 0 | 0 | 0 | 0 | 6.48 | 0 | 0 | 5.10 | 0 | 4.25 | 3.38 |
| 5.05 | 0 | 0 | 0 | 0 | 0 | 0 | 0 | 0 | 2.24 | 0 | 0 | 1.79 | 0.01 | 2.72 | 1.64 |
| 5.15 | 0 | 0 | 0 | 0 | 0 | 0 | 0 | 0.02 | 0.26 | 0 | 0.02 | 0.28 | 0.05 | 1.00 | 0.38 |
| 5.25 | 0 | 0 | 0 | 0 | 0 | 0 | 0.01 | 0.14 | 0.01 | 0.03 | 0.13 | 0.02 | 0.27 | 0.23 | 0.05 |
| 5.35 | 0.01 | 0 | 0 | 0 | 0 | 0.02 | 0.20 | 0.99 | 0 | 0.36 | 0.66 | 0 | 0.94 | 0.03 | 0.07 |
| 5.45 | 0.38 | 0 | 0 | 0 | 0 | 0.24 | 1.81 | 2.81 | 0 | 1.57 | 1.80 | 0 | 1.83 | 0 | 0.43 |
| 5.55 | 4.00 | 0 | 0 | 0 | 0 | 1.67 | 5.55 | 5.45 | 0 | 4.39 | 3.25 | 0 | 3.09 | 0 | 1.48 |
| 5.65 | 9.77 | 0 | 0 | 0 | 0.02 | 3.85 | 7.59 | 6.84 | 0 | 6.17 | 4.14 | 0 | 3.35 | 0 | 2.32 |
| 5.75 | 4.52 | 0 | 0 | 0 | 0.31 | 2.81 | 4.75 | 5.77 | 0 | 4.49 | 3.63 | 0 | 2.52 | 0.01 | 1.52 |
| 5.85 | 0.40 | 0 | 0 | 0 | 1.85 | 0.79 | 1.47 | 3.04 | 0 | 1.77 | 2.07 | 0 | 1.47 | 0.03 | 0.45 |
| 5.95 | 0 | 0 | 0 | 0 | 5.14 | 0.07 | 0.15 | 0.93 | 0.03 | 0.28 | 0.77 | 0.04 | 0.65 | 0.18 | 0.08 |

At 725 K:

| r (Å) | Mo–Mo | Mo–Ba | Mo–Sr | Mo–Pb | Mo–O | Ba–Ba | Ba–Sr | Ba–Pb | Ba–O | Sr–Sr | Sr–Pb | Sr–O | Pb–Pb | Pb–O | O–O |
| --- | --- | --- | --- | --- | --- | --- | --- | --- | --- | --- | --- | --- | --- | --- | --- |
| 1.75 | 0 | 0 | 0 | 0 | 0.02 | 0 | 0 | 0 | 0 | 0 | 0 | 0 | 0 | 0 | 0 |
| 1.85 | 0 | 0 | 0 | 0 | 1.87 | 0 | 0 | 0 | 0 | 0 | 0 | 0 | 0 | 0 | 0 |
| 1.95 | 0 | 0 | 0 | 0 | 9.99 | 0 | 0 | 0 | 0 | 0 | 0 | 0 | 0 | 0 | 0 |
| 2.05 | 0 | 0 | 0 | 0 | 10.18 | 0 | 0 | 0 | 0 | 0 | 0 | 0 | 0 | 0 | 0 |
| 2.15 | 0 | 0 | 0 | 0 | 3.00 | 0 | 0 | 0 | 0 | 0 | 0 | 0 | 0 | 0.02 | 0 |
| 2.25 | 0 | 0 | 0 | 0 | 0.37 | 0 | 0 | 0 | 0 | 0 | 0 | 0.01 | 0 | 0.15 | 0 |
| 2.35 | 0 | 0 | 0 | 0 | 0.02 | 0 | 0 | 0 | 0 | 0 | 0 | 0.16 | 0 | 0.67 | 0 |
| 2.45 | 0 | 0 | 0 | 0 | 0 | 0 | 0 | 0 | 0.12 | 0 | 0 | 0.94 | 0 | 1.43 | 0.03 |
| 2.55 | 0 | 0 | 0 | 0 | 0 | 0 | 0 | 0 | 0.75 | 0 | 0 | 2.50 | 0 | 2.41 | 0.39 |
| 2.65 | 0 | 0 | 0 | 0 | 0 | 0 | 0 | 0 | 3.06 | 0 | 0 | 4.53 | 0 | 3.40 | 1.83 |
| 2.75 | 0 | 0 | 0 | 0 | 0 | 0 | 0 | 0 | 5.53 | 0 | 0 | 5.47 | 0 | 4.05 | 4.32 |
| 2.85 | 0 | 0 | 0 | 0 | 0 | 0 | 0 | 0 | 6.55 | 0 | 0 | 5.13 | 0 | 4.16 | 5.25 |
| 2.95 | 0 | 0 | 0 | 0.02 | 0 | 0 | 0 | 0 | 5.05 | 0 | 0 | 3.73 | 0 | 3.63 | 3.44 |
| 3.05 | 0 | 0 | 0.07 | 0.28 | 0 | 0 | 0 | 0 | 2.68 | 0 | 0 | 2.21 | 0 | 2.71 | 1.36 |
| 3.15 | 0 | 0.17 | 0.77 | 1.38 | 0 | 0 | 0 | 0 | 1.12 | 0 | 0 | 1.00 | 0 | 1.70 | 0.34 |
| 3.25 | 0 | 1.39 | 3.39 | 3.84 | 0 | 0 | 0 | 0 | 0.31 | 0 | 0 | 0.36 | 0 | 0.93 | 0.05 |
| 3.35 | 0 | 6.00 | 7.79 | 6.26 | 0 | 0 | 0 | 0 | 0.06 | 0 | 0.03 | 0.14 | 0.03 | 0.35 | 0.02 |
| 3.45 | 0 | 10.96 | 9.74 | 7.38 | 0 | 0 | 0 | 0.06 | 0.01 | 0.02 | 0.10 | 0.02 | 0.08 | 0.12 | 0.03 |
| 3.55 | 0 | 9.71 | 7.55 | 6.78 | 0 | 0.03 | 0.03 | 0.37 | 0 | 0.15 | 0.51 | 0.01 | 0.34 | 0.02 | 0.08 |
| 3.65 | 0.01 | 4.35 | 3.65 | 4.58 | 0 | 0.22 | 0.16 | 1.01 | 0 | 0.52 | 1.00 | 0 | 0.49 | 0 | 0.19 |
| 3.75 | 0.24 | 1.10 | 1.25 | 2.37 | 0 | 0.99 | 0.55 | 2.26 | 0 | 1.74 | 2.47 | 0 | 1.03 | 0 | 0.40 |
| 3.85 | 2.30 | 0.15 | 0.21 | 0.90 | 0 | 3.73 | 1.35 | 3.41 | 0 | 3.80 | 3.76 | 0 | 1.21 | 0 | 0.83 |
| 3.95 | 6.16 | 0.01 | 0.02 | 0.22 | 0.01 | 5.92 | 2.38 | 4.66 | 0 | 4.99 | 4.44 | 0 | 1.60 | 0 | 1.48 |
| 4.05 | 6.70 | 0 | 0 | 0.05 | 0.08 | 5.62 | 2.25 | 4.72 | 0 | 5.40 | 4.33 | 0 | 1.50 | 0 | 1.61 |
| 4.15 | 3.01 | 0 | 0 | 0.01 | 0.43 | 4.69 | 1.69 | 3.64 | 0 | 4.03 | 3.42 | 0 | 1.26 | 0 | 1.02 |
| 4.25 | 0.67 | 0 | 0 | 0 | 1.56 | 1.93 | 0.82 | 2.10 | 0 | 2.28 | 2.17 | 0 | 0.97 | 0.01 | 0.46 |
| 4.35 | 0.08 | 0 | 0 | 0 | 3.61 | 0.53 | 0.28 | 1.17 | 0 | 0.73 | 1.13 | 0.01 | 0.49 | 0.05 | 0.23 |
| 4.45 | 0.01 | 0 | 0 | 0 | 5.43 | 0.15 | 0.04 | 0.49 | 0.01 | 0.22 | 0.50 | 0.08 | 0.35 | 0.24 | 0.19 |
| 4.55 | 0 | 0 | 0 | 0 | 4.97 | 0.04 | 0.01 | 0.12 | 0.14 | 0.08 | 0.17 | 0.39 | 0.19 | 0.68 | 0.38 |
| 4.65 | 0 | 0 | 0 | 0 | 2.98 | 0 | 0 | 0.01 | 0.67 | 0.01 | 0.05 | 1.31 | 0.04 | 1.54 | 0.90 |
| 4.75 | 0 | 0 | 0 | 0 | 1.09 | 0 | 0 | 0 | 2.16 | 0 | 0.01 | 2.91 | 0.03 | 2.46 | 1.66 |
| 4.85 | 0 | 0 | 0 | 0 | 0.27 | 0 | 0 | 0 | 4.17 | 0 | 0 | 3.96 | 0 | 3.16 | 2.37 |
| 4.95 | 0 | 0 | 0 | 0 | 0.05 | 0 | 0 | 0.02 | 4.65 | 0 | 0.01 | 3.93 | 0.01 | 3.15 | 2.42 |
| 5.05 | 0 | 0 | 0 | 0 | 0 | 0 | 0 | 0.06 | 3.22 | 0 | 0.09 | 2.74 | 0.13 | 2.61 | 1.86 |
| 5.15 | 0 | 0 | 0 | 0 | 0 | 0 | 0.06 | 0.23 | 1.43 | 0.09 | 0.19 | 1.28 | 0.16 | 1.73 | 1.07 |
| 5.25 | 0 | 0 | 0 | 0 | 0 | 0.01 | 0.26 | 0.67 | 0.41 | 0.36 | 0.48 | 0.43 | 0.56 | 0.91 | 0.52 |
| 5.35 | 0.11 | 0 | 0 | 0 | 0 | 0.19 | 0.97 | 1.65 | 0.08 | 0.97 | 1.01 | 0.11 | 1.14 | 0.37 | 0.36 |
| 5.45 | 0.91 | 0 | 0 | 0 | 0 | 0.78 | 2.24 | 2.80 | 0.01 | 2.06 | 1.79 | 0.02 | 1.75 | 0.11 | 0.64 |
| 5.55 | 3.56 | 0 | 0 | 0 | 0.03 | 1.56 | 4.00 | 3.98 | 0 | 3.19 | 2.61 | 0 | 2.01 | 0.03 | 1.17 |
| 5.65 | 6.53 | 0 | 0 | 0 | 0.18 | 2.13 | 5.12 | 4.89 | 0 | 4.01 | 2.93 | 0.01 | 2.47 | 0.02 | 1.53 |
| 5.75 | 5.47 | 0 | 0 | 0 | 0.70 | 2.42 | 4.49 | 4.49 | 0.01 | 3.72 | 2.68 | 0.02 | 2.07 | 0.06 | 1.39 |
| 5.85 | 2.18 | 0 | 0 | 0 | 1.91 | 1.57 | 2.68 | 3.67 | 0.05 | 2.53 | 2.33 | 0.08 | 1.80 | 0.18 | 0.87 |
| 5.95 | 0.39 | 0 | 0 | 0 | 3.45 | 0.62 | 1.33 | 2.23 | 0.21 | 1.51 | 1.50 | 0.26 | 1.17 | 0.42 | 0.47 |

At 1150 K:

| r (Å) | Mo–Mo | Mo–Ba | Mo–Sr | Mo–Pb | Mo–O | Ba–Ba | Ba–Sr | Ba–Pb | Ba–O | Sr–Sr | Sr–Pb | Sr–O | Pb–Pb | Pb–O | O–O |
| --- | --- | --- | --- | --- | --- | --- | --- | --- | --- | --- | --- | --- | --- | --- | --- |
| 1.75 | 0 | 0 | 0 | 0 | 0.19 | 0 | 0 | 0 | 0 | 0 | 0 | 0 | 0 | 0 | 0 |
| 1.85 | 0 | 0 | 0 | 0 | 2.69 | 0 | 0 | 0 | 0 | 0 | 0 | 0 | 0 | 0 | 0 |
| 1.95 | 0 | 0 | 0 | 0 | 8.48 | 0 | 0 | 0 | 0 | 0 | 0 | 0 | 0 | 0 | 0 |
| 2.05 | 0 | 0 | 0 | 0 | 8.63 | 0 | 0 | 0 | 0 | 0 | 0 | 0 | 0 | 0.01 | 0 |
| 2.15 | 0 | 0 | 0 | 0 | 4.15 | 0 | 0 | 0 | 0 | 0 | 0 | 0.01 | 0 | 0.10 | 0 |
| 2.25 | 0 | 0 | 0 | 0 | 1.10 | 0 | 0 | 0 | 0.01 | 0 | 0 | 0.12 | 0 | 0.45 | 0 |
| 2.35 | 0 | 0 | 0 | 0 | 0.23 | 0 | 0 | 0 | 0.07 | 0 | 0 | 0.58 | 0 | 1.01 | 0.02 |
| 2.45 | 0 | 0 | 0 | 0 | 0.03 | 0 | 0 | 0 | 0.45 | 0 | 0 | 1.59 | 0 | 1.80 | 0.18 |
| 2.55 | 0 | 0 | 0 | 0 | 0.01 | 0 | 0 | 0 | 1.53 | 0 | 0 | 2.85 | 0 | 2.34 | 0.77 |
| 2.65 | 0 | 0 | 0 | 0 | 0 | 0 | 0 | 0 | 3.25 | 0 | 0 | 4.06 | 0 | 3.21 | 2.01 |
| 2.75 | 0 | 0 | 0 | 0 | 0 | 0 | 0 | 0 | 4.75 | 0 | 0 | 4.50 | 0 | 3.46 | 3.64 |
| 2.85 | 0 | 0 | 0 | 0.01 | 0 | 0 | 0 | 0 | 5.13 | 0 | 0 | 4.19 | 0 | 3.44 | 4.11 |
| 2.95 | 0 | 0 | 0.03 | 0.12 | 0 | 0 | 0 | 0 | 4.34 | 0 | 0 | 3.32 | 0 | 3.26 | 3.31 |
| 3.05 | 0 | 0.07 | 0.33 | 0.68 | 0 | 0 | 0 | 0 | 2.94 | 0 | 0 | 2.34 | 0 | 2.56 | 1.89 |
| 3.15 | 0 | 0.44 | 1.41 | 1.95 | 0 | 0 | 0 | 0 | 1.69 | 0 | 0 | 1.45 | 0 | 1.88 | 0.80 |
| 3.25 | 0 | 2.24 | 3.73 | 3.75 | 0 | 0 | 0 | 0 | 0.80 | 0 | 0.03 | 0.81 | 0.02 | 1.23 | 0.28 |
| 3.35 | 0 | 5.64 | 6.50 | 5.66 | 0 | 0 | 0 | 0.04 | 0.29 | 0.03 | 0.13 | 0.35 | 0.05 | 0.65 | 0.09 |
| 3.45 | 0 | 8.67 | 7.89 | 6.31 | 0 | 0.02 | 0.02 | 0.22 | 0.11 | 0.08 | 0.29 | 0.16 | 0.13 | 0.35 | 0.08 |
| 3.55 | 0 | 8.54 | 6.84 | 5.78 | 0 | 0.14 | 0.11 | 0.51 | 0.03 | 0.25 | 0.83 | 0.05 | 0.33 | 0.15 | 0.15 |
| 3.65 | 0.04 | 5.30 | 4.48 | 4.55 | 0 | 0.63 | 0.30 | 1.17 | 0.01 | 0.98 | 1.36 | 0.02 | 0.53 | 0.05 | 0.26 |
| 3.75 | 0.51 | 2.22 | 2.22 | 2.92 | 0 | 1.37 | 0.87 | 2.33 | 0 | 1.88 | 2.22 | 0 | 0.85 | 0.01 | 0.43 |
| 3.85 | 2.44 | 0.71 | 0.81 | 1.56 | 0.01 | 2.97 | 1.33 | 3.12 | 0 | 3.30 | 3.23 | 0 | 1.15 | 0 | 0.78 |
| 3.95 | 5.14 | 0.15 | 0.25 | 0.67 | 0.07 | 5.08 | 1.70 | 4.07 | 0 | 4.54 | 3.69 | 0 | 1.55 | 0 | 1.16 |
| 4.05 | 5.67 | 0.02 | 0.07 | 0.21 | 0.26 | 5.32 | 1.88 | 3.88 | 0 | 4.30 | 3.68 | 0 | 1.53 | 0 | 1.32 |
| 4.15 | 3.60 | 0 | 0.01 | 0.06 | 0.74 | 3.97 | 1.52 | 3.52 | 0 | 3.88 | 3.17 | 0 | 1.25 | 0.01 | 1.03 |
| 4.25 | 1.44 | 0 | 0 | 0.02 | 1.74 | 2.58 | 1.08 | 2.54 | 0 | 2.41 | 2.43 | 0.01 | 0.93 | 0.04 | 0.65 |
| 4.35 | 0.37 | 0 | 0 | 0 | 3.17 | 1.16 | 0.47 | 1.47 | 0.01 | 1.33 | 1.42 | 0.05 | 0.51 | 0.17 | 0.41 |
| 4.45 | 0.06 | 0 | 0 | 0 | 4.26 | 0.52 | 0.25 | 0.74 | 0.08 | 0.70 | 0.88 | 0.22 | 0.37 | 0.41 | 0.40 |
| 4.55 | 0.01 | 0 | 0 | 0 | 4.26 | 0.18 | 0.07 | 0.37 | 0.32 | 0.24 | 0.53 | 0.67 | 0.23 | 0.86 | 0.60 |
| 4.65 | 0 | 0 | 0 | 0 | 3.16 | 0.01 | 0.02 | 0.12 | 0.94 | 0.10 | 0.19 | 1.51 | 0.13 | 1.52 | 0.99 |
| 4.75 | 0 | 0 | 0 | 0 | 1.80 | 0.01 | 0.01 | 0.04 | 2.11 | 0.04 | 0.09 | 2.44 | 0.08 | 2.15 | 1.48 |
| 4.85 | 0 | 0 | 0 | 0 | 0.77 | 0.01 | 0 | 0.01 | 3.29 | 0 | 0.06 | 3.23 | 0.02 | 2.59 | 1.86 |
| 4.95 | 0 | 0 | 0 | 0 | 0.26 | 0 | 0.02 | 0.04 | 3.69 | 0.03 | 0.04 | 3.21 | 0.10 | 2.70 | 1.96 |
| 5.05 | 0 | 0 | 0 | 0 | 0.07 | 0 | 0.05 | 0.14 | 3.16 | 0.08 | 0.17 | 2.65 | 0.16 | 2.42 | 1.73 |
| 5.15 | 0.01 | 0 | 0 | 0 | 0.02 | 0.02 | 0.17 | 0.47 | 1.98 | 0.23 | 0.31 | 1.73 | 0.39 | 1.83 | 1.28 |
| 5.25 | 0.04 | 0 | 0 | 0 | 0 | 0.10 | 0.56 | 0.94 | 0.96 | 0.57 | 0.70 | 0.94 | 0.69 | 1.24 | 0.88 |
| 5.35 | 0.30 | 0 | 0 | 0 | 0 | 0.33 | 1.13 | 1.73 | 0.36 | 1.24 | 1.17 | 0.41 | 1.01 | 0.66 | 0.69 |
| 5.45 | 1.20 | 0 | 0 | 0 | 0.03 | 0.88 | 2.23 | 2.52 | 0.11 | 1.89 | 1.62 | 0.14 | 1.39 | 0.36 | 0.77 |
| 5.55 | 3.04 | 0 | 0 | 0 | 0.11 | 1.27 | 3.37 | 3.57 | 0.03 | 2.69 | 2.15 | 0.04 | 1.71 | 0.14 | 1.02 |
| 5.65 | 5.00 | 0 | 0 | 0 | 0.34 | 1.73 | 4.13 | 3.96 | 0.02 | 3.16 | 2.34 | 0.03 | 2.06 | 0.09 | 1.22 |
| 5.75 | 4.97 | 0 | 0 | 0 | 0.85 | 1.91 | 3.70 | 3.91 | 0.05 | 3.00 | 2.50 | 0.07 | 1.93 | 0.15 | 1.19 |
| 5.85 | 3.11 | 0 | 0 | 0 | 1.73 | 1.62 | 2.84 | 3.53 | 0.14 | 2.42 | 2.11 | 0.18 | 1.75 | 0.26 | 0.96 |
| 5.95 | 1.25 | 0 | 0 | 0.03 | 2.69 | 1.01 | 1.91 | 2.56 | 0.33 | 1.91 | 1.50 | 0.39 | 1.38 | 0.49 | 0.73 |

At 1550 K:

| r (Å) | Mo–Mo | Mo–Ba | Mo–Sr | Mo–Pb | Mo–O | Ba–Ba | Ba–Sr | Ba–Pb | Ba–O | Sr–Sr | Sr–Pb | Sr–O | Pb–Pb | Pb–O | O–O |
| --- | --- | --- | --- | --- | --- | --- | --- | --- | --- | --- | --- | --- | --- | --- | --- |
| 1.65 | 0 | 0 | 0 | 0 | 0.01 | 0 | 0 | 0 | 0 | 0 | 0 | 0 | 0 | 0 | 0 |
| 1.75 | 0 | 0 | 0 | 0 | 0.46 | 0 | 0 | 0 | 0 | 0 | 0 | 0 | 0 | 0 | 0 |
| 1.85 | 0 | 0 | 0 | 0 | 3.31 | 0 | 0 | 0 | 0 | 0 | 0 | 0 | 0 | 0 | 0 |
| 1.95 | 0 | 0 | 0 | 0 | 7.32 | 0 | 0 | 0 | 0 | 0 | 0 | 0 | 0 | 0 | 0 |
| 2.05 | 0 | 0 | 0 | 0 | 7.43 | 0 | 0 | 0 | 0 | 0 | 0 | 0.01 | 0 | 0.04 | 0 |
| 2.15 | 0 | 0 | 0 | 0 | 4.51 | 0 | 0 | 0 | 0 | 0 | 0 | 0.04 | 0 | 0.24 | 0 |
| 2.25 | 0 | 0 | 0 | 0 | 1.76 | 0 | 0 | 0 | 0.02 | 0 | 0 | 0.24 | 0 | 0.71 | 0.01 |
| 2.35 | 0 | 0 | 0 | 0 | 0.58 | 0 | 0 | 0 | 0.20 | 0 | 0 | 0.88 | 0 | 1.20 | 0.06 |
| 2.45 | 0 | 0 | 0 | 0 | 0.16 | 0 | 0 | 0 | 0.82 | 0 | 0 | 1.91 | 0 | 1.95 | 0.31 |
| 2.55 | 0 | 0 | 0 | 0 | 0.04 | 0 | 0 | 0 | 1.94 | 0 | 0 | 2.98 | 0 | 2.47 | 0.95 |
| 2.65 | 0 | 0 | 0 | 0 | 0.01 | 0 | 0 | 0 | 3.14 | 0 | 0 | 3.68 | 0 | 2.89 | 2.10 |
| 2.75 | 0 | 0 | 0 | 0 | 0 | 0 | 0 | 0 | 4.15 | 0 | 0 | 4.01 | 0 | 3.06 | 3.17 |
| 2.85 | 0 | 0 | 0.02 | 0.04 | 0 | 0 | 0 | 0 | 4.33 | 0 | 0 | 3.72 | 0 | 3.03 | 3.53 |
| 2.95 | 0 | 0.02 | 0.11 | 0.29 | 0 | 0 | 0 | 0 | 3.85 | 0 | 0 | 3.04 | 0 | 2.79 | 2.99 |
| 3.05 | 0 | 0.19 | 0.57 | 0.83 | 0 | 0 | 0 | 0 | 2.93 | 0 | 0 | 2.34 | 0 | 2.51 | 2.08 |
| 3.15 | 0 | 0.83 | 1.70 | 2.05 | 0 | 0 | 0 | 0 | 1.97 | 0 | 0.01 | 1.60 | 0 | 1.95 | 1.16 |
| 3.25 | 0 | 2.47 | 3.78 | 3.57 | 0 | 0 | 0 | 0.01 | 1.17 | 0.04 | 0.01 | 1.04 | 0.02 | 1.42 | 0.54 |
| 3.35 | 0 | 5.07 | 5.95 | 5.14 | 0 | 0 | 0.01 | 0.06 | 0.60 | 0.07 | 0.23 | 0.59 | 0.12 | 0.91 | 0.25 |
| 3.45 | 0 | 7.37 | 6.94 | 5.70 | 0 | 0.05 | 0.07 | 0.28 | 0.26 | 0.23 | 0.42 | 0.29 | 0.18 | 0.51 | 0.17 |
| 3.55 | 0.01 | 7.44 | 6.23 | 5.45 | 0 | 0.28 | 0.19 | 0.73 | 0.11 | 0.44 | 1.04 | 0.15 | 0.30 | 0.28 | 0.19 |
| 3.65 | 0.11 | 5.60 | 4.62 | 4.36 | 0 | 0.87 | 0.38 | 1.43 | 0.03 | 1.24 | 1.65 | 0.06 | 0.67 | 0.12 | 0.28 |
| 3.75 | 0.75 | 3.11 | 2.74 | 3.23 | 0.01 | 1.76 | 0.65 | 2.16 | 0.01 | 2.16 | 2.15 | 0.02 | 0.81 | 0.05 | 0.45 |
| 3.85 | 2.42 | 1.39 | 1.32 | 1.99 | 0.04 | 3.31 | 1.31 | 2.69 | 0 | 2.59 | 2.92 | 0.01 | 1.30 | 0.02 | 0.69 |
| 3.95 | 4.29 | 0.49 | 0.55 | 1.04 | 0.15 | 3.59 | 1.58 | 3.46 | 0 | 3.91 | 3.15 | 0 | 1.12 | 0.01 | 1.00 |
| 4.05 | 4.89 | 0.13 | 0.21 | 0.45 | 0.39 | 4.25 | 1.70 | 3.59 | 0 | 4.23 | 3.11 | 0 | 1.18 | 0.01 | 1.12 |
| 4.15 | 3.76 | 0.03 | 0.05 | 0.16 | 0.89 | 3.81 | 1.40 | 3.26 | 0 | 3.14 | 2.65 | 0.01 | 1.18 | 0.02 | 1.02 |
| 4.25 | 2.06 | 0.01 | 0.01 | 0.07 | 1.74 | 3.12 | 1.18 | 2.67 | 0.01 | 2.64 | 2.50 | 0.03 | 1.10 | 0.08 | 0.76 |
| 4.35 | 0.82 | 0 | 0 | 0.02 | 2.77 | 1.74 | 0.57 | 1.75 | 0.05 | 1.65 | 1.76 | 0.13 | 0.70 | 0.22 | 0.58 |
| 4.45 | 0.22 | 0 | 0 | 0 | 3.59 | 0.89 | 0.40 | 1.15 | 0.17 | 1.00 | 1.32 | 0.35 | 0.41 | 0.48 | 0.54 |
| 4.55 | 0.05 | 0 | 0 | 0 | 3.74 | 0.28 | 0.16 | 0.57 | 0.46 | 0.49 | 0.72 | 0.80 | 0.30 | 0.89 | 0.72 |
| 4.65 | 0.01 | 0 | 0 | 0 | 3.12 | 0.11 | 0.06 | 0.29 | 1.01 | 0.30 | 0.43 | 1.40 | 0.15 | 1.42 | 1.00 |
| 4.75 | 0 | 0 | 0 | 0 | 2.14 | 0.05 | 0.02 | 0.11 | 1.92 | 0.09 | 0.19 | 2.22 | 0.10 | 1.90 | 1.33 |
| 4.85 | 0 | 0 | 0 | 0 | 1.22 | 0 | 0.02 | 0.09 | 2.80 | 0.04 | 0.10 | 2.73 | 0.12 | 2.29 | 1.60 |
| 4.95 | 0 | 0 | 0 | 0 | 0.56 | 0.01 | 0.04 | 0.07 | 3.11 | 0.09 | 0.14 | 2.86 | 0.21 | 2.46 | 1.69 |
| 5.05 | 0 | 0 | 0 | 0 | 0.22 | 0.01 | 0.11 | 0.28 | 2.85 | 0.12 | 0.20 | 2.54 | 0.20 | 2.28 | 1.59 |
| 5.15 | 0.02 | 0 | 0 | 0 | 0.08 | 0.06 | 0.28 | 0.45 | 2.23 | 0.40 | 0.39 | 1.89 | 0.41 | 1.88 | 1.36 |
| 5.25 | 0.10 | 0 | 0 | 0 | 0.03 | 0.22 | 0.63 | 1.10 | 1.35 | 0.70 | 0.68 | 1.25 | 0.75 | 1.38 | 1.06 |
| 5.35 | 0.39 | 0 | 0 | 0 | 0.03 | 0.27 | 1.31 | 1.56 | 0.67 | 1.07 | 1.19 | 0.64 | 1.03 | 0.92 | 0.90 |
| 5.45 | 1.26 | 0 | 0 | 0 | 0.06 | 0.85 | 2.05 | 2.41 | 0.31 | 1.82 | 1.47 | 0.31 | 1.27 | 0.55 | 0.90 |
| 5.55 | 2.66 | 0 | 0 | 0 | 0.17 | 1.25 | 2.93 | 3.16 | 0.13 | 2.22 | 1.78 | 0.16 | 1.57 | 0.30 | 0.97 |
| 5.65 | 3.99 | 0 | 0 | 0 | 0.43 | 1.34 | 3.25 | 3.45 | 0.07 | 3.05 | 2.12 | 0.09 | 1.75 | 0.22 | 1.08 |
| 5.75 | 4.51 | 0 | 0 | 0 | 0.89 | 1.66 | 3.39 | 3.57 | 0.09 | 2.77 | 2.12 | 0.12 | 1.72 | 0.23 | 1.07 |
| 5.85 | 3.45 | 0 | 0.01 | 0.01 | 1.52 | 1.56 | 2.95 | 3.21 | 0.19 | 2.32 | 2.17 | 0.24 | 1.52 | 0.31 | 0.98 |
| 5.95 | 1.91 | 0 | 0.01 | 0.05 | 2.25 | 1.10 | 2.15 | 2.79 | 0.37 | 1.89 | 1.66 | 0.43 | 1.34 | 0.49 | 0.86 |

At 1975 K:

| r (Å) | Mo–Mo | Mo–Ba | Mo–Sr | Mo–Pb | Mo–O | Ba–Ba | Ba–Sr | Ba–Pb | Ba–O | Sr–Sr | Sr–Pb | Sr–O | Pb–Pb | Pb–O | O–O |
| --- | --- | --- | --- | --- | --- | --- | --- | --- | --- | --- | --- | --- | --- | --- | --- |
| 1.65 | 0 | 0 | 0 | 0 | 0.05 | 0 | 0 | 0 | 0 | 0 | 0 | 0 | 0 | 0 | 0 |
| 1.75 | 0 | 0 | 0 | 0 | 0.82 | 0 | 0 | 0 | 0 | 0 | 0 | 0 | 0 | 0 | 0 |
| 1.85 | 0 | 0 | 0 | 0 | 3.45 | 0 | 0 | 0 | 0 | 0 | 0 | 0 | 0 | 0 | 0 |
| 1.95 | 0 | 0 | 0 | 0 | 6.52 | 0 | 0 | 0 | 0 | 0 | 0 | 0 | 0 | 0.01 | 0 |
| 2.05 | 0 | 0 | 0 | 0 | 6.61 | 0 | 0 | 0 | 0 | 0 | 0 | 0.02 | 0 | 0.09 | 0 |
| 2.15 | 0 | 0 | 0 | 0 | 4.42 | 0 | 0 | 0 | 0.01 | 0 | 0 | 0.13 | 0 | 0.35 | 0 |
| 2.25 | 0 | 0 | 0 | 0 | 2.26 | 0 | 0 | 0 | 0.09 | 0 | 0 | 0.50 | 0 | 0.91 | 0.03 |
| 2.35 | 0 | 0 | 0 | 0 | 0.93 | 0 | 0 | 0 | 0.38 | 0 | 0 | 1.14 | 0 | 1.41 | 0.14 |
| 2.45 | 0 | 0 | 0 | 0 | 0.39 | 0 | 0 | 0 | 1.05 | 0 | 0 | 2.17 | 0 | 1.87 | 0.47 |
| 2.55 | 0 | 0 | 0 | 0 | 0.13 | 0 | 0 | 0 | 2.13 | 0 | 0 | 2.88 | 0 | 2.38 | 1.13 |
| 2.65 | 0 | 0 | 0 | 0 | 0.06 | 0 | 0 | 0 | 3.08 | 0 | 0 | 3.40 | 0 | 2.78 | 1.92 |
| 2.75 | 0 | 0 | 0 | 0.02 | 0.01 | 0 | 0 | 0 | 3.92 | 0 | 0 | 3.42 | 0 | 2.77 | 2.74 |
| 2.85 | 0 | 0 | 0.07 | 0.12 | 0 | 0 | 0 | 0 | 3.81 | 0 | 0 | 3.20 | 0 | 2.77 | 3.11 |
| 2.95 | 0 | 0.05 | 0.22 | 0.38 | 0 | 0 | 0 | 0 | 3.45 | 0 | 0 | 2.75 | 0 | 2.63 | 2.81 |
| 3.05 | 0 | 0.29 | 0.75 | 0.99 | 0 | 0 | 0 | 0.01 | 2.88 | 0 | 0.01 | 2.29 | 0 | 2.29 | 2.10 |
| 3.15 | 0 | 0.87 | 1.92 | 2.20 | 0 | 0.02 | 0 | 0.04 | 2.01 | 0.02 | 0.03 | 1.85 | 0.06 | 1.90 | 1.38 |
| 3.25 | 0 | 2.54 | 3.69 | 3.46 | 0 | 0 | 0.01 | 0.04 | 1.36 | 0.02 | 0.09 | 1.20 | 0.06 | 1.47 | 0.80 |
| 3.35 | 0 | 4.58 | 5.36 | 4.62 | 0 | 0.04 | 0.02 | 0.14 | 0.80 | 0.21 | 0.31 | 0.82 | 0.07 | 1.08 | 0.45 |
| 3.45 | 0 | 6.59 | 5.88 | 5.13 | 0 | 0.08 | 0.04 | 0.46 | 0.44 | 0.42 | 0.56 | 0.51 | 0.34 | 0.72 | 0.31 |
| 3.55 | 0.02 | 6.83 | 5.80 | 5.09 | 0 | 0.40 | 0.29 | 0.88 | 0.23 | 0.86 | 1.06 | 0.27 | 0.46 | 0.44 | 0.26 |
| 3.65 | 0.23 | 5.47 | 4.62 | 4.31 | 0.01 | 0.88 | 0.36 | 1.46 | 0.11 | 1.23 | 1.42 | 0.16 | 0.70 | 0.27 | 0.33 |
| 3.75 | 0.89 | 3.67 | 3.12 | 3.30 | 0.03 | 1.68 | 0.85 | 2.06 | 0.05 | 2.39 | 2.08 | 0.07 | 0.70 | 0.14 | 0.45 |
| 3.85 | 2.30 | 2.06 | 1.96 | 2.28 | 0.09 | 2.74 | 0.96 | 2.67 | 0.01 | 2.39 | 2.80 | 0.03 | 0.97 | 0.05 | 0.66 |
| 3.95 | 3.68 | 0.87 | 0.97 | 1.34 | 0.24 | 3.38 | 1.38 | 2.98 | 0.01 | 3.15 | 2.88 | 0.01 | 1.24 | 0.03 | 0.85 |
| 4.05 | 4.25 | 0.34 | 0.41 | 0.81 | 0.50 | 4.03 | 1.34 | 3.18 | 0.01 | 3.22 | 2.44 | 0.01 | 1.05 | 0.02 | 0.97 |
| 4.15 | 3.64 | 0.13 | 0.16 | 0.38 | 1.00 | 3.85 | 1.44 | 2.81 | 0 | 3.00 | 2.85 | 0.03 | 1.01 | 0.07 | 0.94 |
| 4.25 | 2.39 | 0.02 | 0.04 | 0.12 | 1.70 | 2.76 | 1.19 | 2.63 | 0.03 | 2.45 | 2.51 | 0.07 | 0.79 | 0.13 | 0.82 |
| 4.35 | 1.28 | 0.01 | 0.02 | 0.06 | 2.42 | 2.17 | 0.83 | 1.92 | 0.07 | 1.96 | 2.09 | 0.20 | 0.67 | 0.30 | 0.72 |
| 4.45 | 0.55 | 0 | 0.01 | 0.02 | 3.07 | 1.29 | 0.52 | 1.33 | 0.23 | 1.37 | 1.28 | 0.44 | 0.57 | 0.56 | 0.71 |
| 4.55 | 0.18 | 0 | 0 | 0 | 3.27 | 0.52 | 0.26 | 0.85 | 0.53 | 0.83 | 0.86 | 0.82 | 0.51 | 0.91 | 0.82 |
| 4.65 | 0.06 | 0 | 0 | 0 | 2.94 | 0.29 | 0.12 | 0.56 | 1.02 | 0.51 | 0.62 | 1.33 | 0.25 | 1.32 | 0.99 |
| 4.75 | 0.01 | 0 | 0 | 0 | 2.28 | 0.11 | 0.07 | 0.28 | 1.72 | 0.23 | 0.35 | 1.91 | 0.19 | 1.74 | 1.20 |
| 4.85 | 0 | 0 | 0 | 0 | 1.57 | 0.03 | 0.06 | 0.22 | 2.36 | 0.16 | 0.21 | 2.31 | 0.20 | 2.02 | 1.41 |
| 4.95 | 0 | 0 | 0 | 0 | 0.91 | 0.02 | 0.09 | 0.16 | 2.71 | 0.12 | 0.19 | 2.55 | 0.26 | 2.20 | 1.49 |
| 5.05 | 0.01 | 0 | 0 | 0 | 0.46 | 0.01 | 0.19 | 0.32 | 2.69 | 0.14 | 0.28 | 2.35 | 0.30 | 2.08 | 1.44 |
| 5.15 | 0.04 | 0 | 0 | 0 | 0.22 | 0.05 | 0.43 | 0.51 | 2.21 | 0.51 | 0.50 | 1.97 | 0.62 | 1.82 | 1.34 |
| 5.25 | 0.15 | 0 | 0 | 0 | 0.09 | 0.21 | 0.60 | 0.98 | 1.65 | 0.73 | 0.75 | 1.46 | 0.67 | 1.49 | 1.19 |
| 5.35 | 0.49 | 0 | 0 | 0 | 0.07 | 0.39 | 1.25 | 1.56 | 1.00 | 1.26 | 1.03 | 0.95 | 0.82 | 1.08 | 1.04 |
| 5.45 | 1.23 | 0 | 0 | 0 | 0.11 | 0.73 | 1.90 | 2.11 | 0.54 | 1.63 | 1.30 | 0.55 | 1.24 | 0.76 | 0.99 |
| 5.55 | 2.16 | 0 | 0 | 0 | 0.23 | 0.94 | 2.49 | 2.90 | 0.30 | 2.11 | 1.76 | 0.32 | 1.38 | 0.48 | 1.01 |
| 5.65 | 3.35 | 0 | 0 | 0 | 0.47 | 1.63 | 2.87 | 3.20 | 0.16 | 2.38 | 1.89 | 0.21 | 1.54 | 0.34 | 1.03 |
| 5.75 | 3.94 | 0 | 0.01 | 0.01 | 0.86 | 1.34 | 2.90 | 3.24 | 0.16 | 2.52 | 1.89 | 0.21 | 1.32 | 0.33 | 1.01 |
| 5.85 | 3.50 | 0 | 0.01 | 0.03 | 1.36 | 1.50 | 2.62 | 3.14 | 0.26 | 2.31 | 1.95 | 0.30 | 1.46 | 0.40 | 0.99 |
| 5.95 | 2.41 | 0.01 | 0.03 | 0.08 | 1.86 | 1.04 | 2.38 | 2.74 | 0.42 | 1.90 | 1.64 | 0.44 | 1.23 | 0.52 | 0.94 |

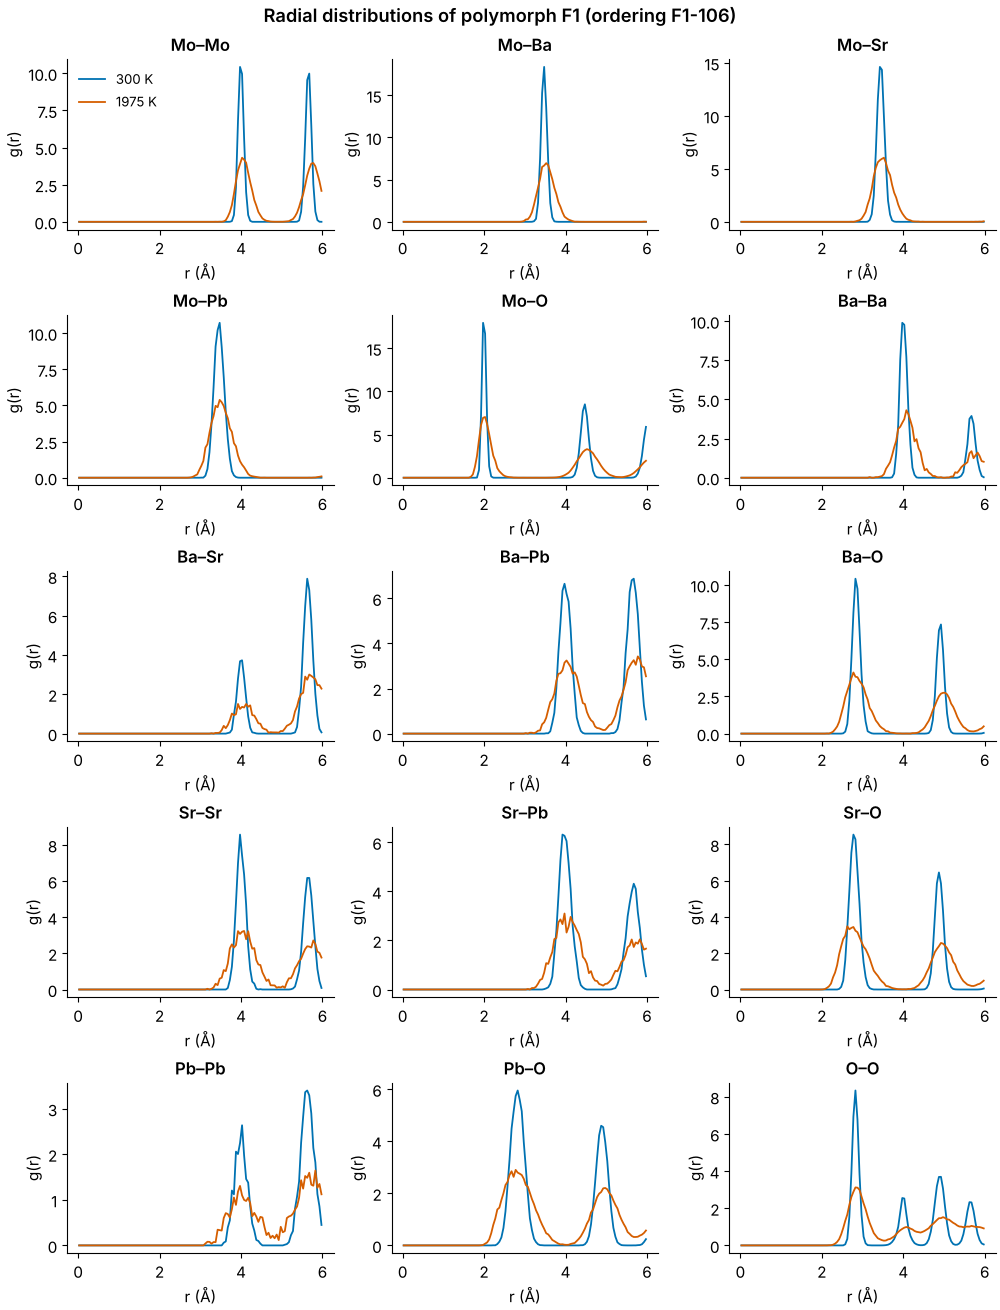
The radial distribution of each pair of elements in polymorph F1 (ordering F1-106), at 300 and 1975 K.

The number of neighbours is the integral of 4πr²ρ g(r) out to the minimum after the first peak, on the finer steps. A peak under 0.8 doesn't count, and a pair is left out unless g(r), smoothed, then falls to under 1 and under 0.6 of the peak within the range gathered.

| T (K) | Pair | Peak (Å) | Height | Minimum (Å) | Of the second round the first | Of the first round the second |
| --- | --- | --- | --- | --- | --- | --- |
| 300 | Mo–Mo | 3.98 | 10.4 | 4.45 | 6.00 | 6.00 |
| 725 | Mo–Mo | 4.03 | 7.3 | 4.65 | 6.00 | 6.00 |
| 1150 | Mo–Mo | 4.03 | 5.8 | 4.80 | 6.00 | 6.00 |
| 1550 | Mo–Mo | 4.03 | 5.0 | 4.95 | 6.00 | 6.00 |
| 1975 | Mo–Mo | 4.03 | 4.3 | 4.95 | 6.00 | 6.00 |
| 300 | Mo–Ba | 3.48 | 18.4 | 3.95 | 2.67 | 8.00 |
| 725 | Mo–Ba | 3.48 | 11.8 | 4.20 | 2.67 | 8.00 |
| 1150 | Mo–Ba | 3.53 | 9.2 | 4.25 | 2.67 | 8.00 |
| 1550 | Mo–Ba | 3.53 | 7.9 | 4.45 | 2.67 | 8.00 |
| 1975 | Mo–Ba | 3.53 | 7.0 | 4.60 | 2.67 | 8.00 |
| 300 | Mo–Sr | 3.43 | 14.6 | 4.05 | 2.67 | 8.00 |
| 725 | Mo–Sr | 3.48 | 10.1 | 4.20 | 2.67 | 8.00 |
| 1150 | Mo–Sr | 3.48 | 8.0 | 4.45 | 2.67 | 8.00 |
| 1550 | Mo–Sr | 3.43 | 7.0 | 4.50 | 2.67 | 8.00 |
| 1975 | Mo–Sr | 3.53 | 6.0 | 4.65 | 2.67 | 8.00 |
| 300 | Mo–Pb | 3.48 | 10.7 | 4.10 | 2.67 | 8.00 |
| 725 | Mo–Pb | 3.43 | 7.5 | 4.30 | 2.67 | 8.00 |
| 1150 | Mo–Pb | 3.43 | 6.4 | 4.50 | 2.67 | 8.00 |
| 1550 | Mo–Pb | 3.43 | 5.8 | 4.65 | 2.67 | 8.00 |
| 1975 | Mo–Pb | 3.48 | 5.4 | 4.75 | 2.67 | 8.00 |
| 300 | Mo–O | 1.98 | 17.9 | 2.40 | 6.00 | 2.00 |
| 725 | Mo–O | 1.98 | 12.1 | 2.60 | 6.00 | 2.00 |
| 1150 | Mo–O | 2.02 | 9.6 | 2.75 | 6.00 | 2.00 |
| 1550 | Mo–O | 1.98 | 8.0 | 2.95 | 6.00 | 2.00 |
| 1975 | Mo–O | 2.02 | 7.0 | 3.35 | 6.00 | 2.00 |
| 300 | Ba–Ba | 3.98 | 9.9 | 4.50 | 2.50 | 2.50 |
| 725 | Ba–Ba | 3.98 | 6.9 | 4.75 | 2.50 | 2.50 |
| 1150 | Ba–Ba | 4.08 | 5.5 | 5.05 | 2.50 | 2.50 |
| 1550 | Ba–Ba | 4.03 | 4.8 | 4.95 | 2.50 | 2.50 |
| 1975 | Ba–Ba | 4.08 | 4.3 | 5.05 | 2.50 | 2.50 |
| 300 | Ba–Sr | 4.03 | 3.7 | 4.55 | 1.00 | 1.00 |
| 725 | Ba–Sr | 3.98 | 2.4 | 4.75 | 1.00 | 1.00 |
| 1150 | Ba–Sr | 4.08 | 2.1 | 4.85 | 1.00 | 1.00 |
| 1550 | Ba–Sr | 4.03 | 1.8 | 4.85 | 1.00 | 1.00 |
| 1975 | Ba–Sr | 4.12 | 1.5 | 4.85 | 1.00 | 1.00 |
| 300 | Ba–Pb | 3.98 | 6.6 | 4.60 | 2.50 | 2.50 |
| 725 | Ba–Pb | 4.03 | 4.9 | 4.80 | 2.50 | 2.50 |
| 1150 | Ba–Pb | 3.98 | 4.4 | 4.90 | 2.50 | 2.50 |
| 1550 | Ba–Pb | 4.03 | 3.7 | 4.90 | 2.51 | 2.51 |
| 1975 | Ba–Pb | 4.03 | 3.2 | 4.95 | 2.52 | 2.52 |
| 300 | Ba–O | 2.83 | 10.4 | 3.40 | 12.00 | 1.33 |
| 725 | Ba–O | 2.83 | 6.6 | 3.70 | 12.00 | 1.33 |
| 1150 | Ba–O | 2.88 | 5.2 | 3.90 | 12.00 | 1.33 |
| 1550 | Ba–O | 2.83 | 4.3 | 4.10 | 12.00 | 1.33 |
| 1975 | Ba–O | 2.78 | 4.1 | 4.10 | 12.00 | 1.33 |
| 300 | Sr–Sr | 3.98 | 8.6 | 4.65 | 2.50 | 2.50 |
| 725 | Sr–Sr | 4.08 | 5.5 | 4.80 | 2.50 | 2.50 |
| 1150 | Sr–Sr | 3.98 | 4.7 | 4.90 | 2.50 | 2.50 |
| 1550 | Sr–Sr | 4.08 | 4.3 | 4.85 | 2.49 | 2.49 |
| 1975 | Sr–Sr | 4.08 | 3.2 | 5.00 | 2.51 | 2.51 |
| 300 | Sr–Pb | 3.93 | 6.3 | 4.65 | 2.50 | 2.50 |
| 725 | Sr–Pb | 4.03 | 4.5 | 4.90 | 2.50 | 2.50 |
| 1150 | Sr–Pb | 4.03 | 3.8 | 4.90 | 2.50 | 2.50 |
| 1550 | Sr–Pb | 3.98 | 3.2 | 4.90 | 2.50 | 2.50 |
| 1975 | Sr–Pb | 3.98 | 3.1 | 4.95 | 2.50 | 2.50 |
| 300 | Sr–O | 2.78 | 8.5 | 3.50 | 12.00 | 1.33 |
| 725 | Sr–O | 2.78 | 5.7 | 3.80 | 12.00 | 1.33 |
| 1150 | Sr–O | 2.78 | 4.6 | 4.00 | 12.00 | 1.33 |
| 1550 | Sr–O | 2.73 | 4.1 | 4.05 | 12.00 | 1.33 |
| 1975 | Sr–O | 2.62 | 3.5 | 4.00 | 12.00 | 1.33 |
| 300 | Pb–Pb | 4.03 | 2.6 | 4.65 | 1.00 | 1.00 |
| 725 | Pb–Pb | 3.98 | 1.7 | 4.90 | 1.00 | 1.00 |
| 1150 | Pb–Pb | 3.98 | 1.8 | 4.85 | 1.00 | 1.00 |
| 1550 | Pb–Pb | 3.93 | 1.3 | 4.80 | 0.99 | 0.99 |
| 1975 | Pb–Pb | 3.98 | 1.3 | 4.85 | 0.99 | 0.99 |
| 300 | Pb–O | 2.83 | 5.9 | 3.60 | 12.00 | 1.33 |
| 725 | Pb–O | 2.88 | 4.2 | 3.85 | 12.00 | 1.33 |
| 1150 | Pb–O | 2.83 | 3.6 | 4.00 | 12.00 | 1.33 |
| 1550 | Pb–O | 2.78 | 3.1 | 4.00 | 12.00 | 1.33 |
| 1975 | Pb–O | 2.78 | 2.9 | 4.05 | 12.01 | 1.33 |
| 300 | O–O | 2.83 | 8.3 | 3.35 | 8.00 | 8.00 |
| 725 | O–O | 2.83 | 5.4 | 3.40 | 8.01 | 8.01 |
| 1150 | O–O | 2.83 | 4.2 | 3.45 | 8.04 | 8.04 |
| 1550 | O–O | 2.88 | 3.6 | 3.50 | 8.11 | 8.11 |
| 1975 | O–O | 2.83 | 3.1 | 3.55 | 8.18 | 8.18 |

#### Vibrational spectra

Each element's spectrum is the power of the Fourier transform of its velocities, in overlapping windows of 4 ps, with the frequencies corrected for the time step. For comparison the 1440 harmonic modes of the same box were found at 0 K by finite displacements, up to 20.1 THz, and none is imaginary beyond 0.3i THz. The difference between the two is from expansion and anharmonic motion.

The spectrum of Mo in 1/THz, smoothed by a Gaussian of σ = 0.30 THz, up to 22.8 THz and without the empty rows:

| THz | Harmonic | 300 K | 725 K | 1150 K | 1550 K | 1975 K |
| --- | --- | --- | --- | --- | --- | --- |
| 0.25 | 0.004 | 0.000 | 0.000 | 0.000 | 0.000 | 0.000 |
| 0.75 | 0.005 | 0.003 | 0.003 | 0.003 | 0.002 | 0.004 |
| 1.25 | 0.012 | 0.012 | 0.012 | 0.012 | 0.012 | 0.016 |
| 1.75 | 0.014 | 0.017 | 0.020 | 0.021 | 0.025 | 0.028 |
| 2.25 | 0.031 | 0.030 | 0.035 | 0.036 | 0.041 | 0.046 |
| 2.75 | 0.047 | 0.046 | 0.051 | 0.055 | 0.058 | 0.066 |
| 3.25 | 0.049 | 0.050 | 0.054 | 0.062 | 0.068 | 0.081 |
| 3.75 | 0.078 | 0.077 | 0.080 | 0.088 | 0.099 | 0.115 |
| 4.25 | 0.106 | 0.111 | 0.111 | 0.131 | 0.142 | 0.148 |
| 4.75 | 0.128 | 0.139 | 0.133 | 0.151 | 0.161 | 0.161 |
| 5.25 | 0.167 | 0.160 | 0.157 | 0.155 | 0.159 | 0.164 |
| 5.75 | 0.126 | 0.136 | 0.139 | 0.143 | 0.147 | 0.155 |
| 6.25 | 0.140 | 0.145 | 0.147 | 0.141 | 0.141 | 0.146 |
| 6.75 | 0.131 | 0.135 | 0.145 | 0.136 | 0.131 | 0.128 |
| 7.25 | 0.143 | 0.134 | 0.123 | 0.114 | 0.115 | 0.118 |
| 7.75 | 0.095 | 0.098 | 0.098 | 0.105 | 0.117 | 0.120 |
| 8.25 | 0.106 | 0.109 | 0.123 | 0.125 | 0.121 | 0.104 |
| 8.75 | 0.100 | 0.102 | 0.107 | 0.099 | 0.090 | 0.074 |
| 9.25 | 0.057 | 0.058 | 0.062 | 0.065 | 0.063 | 0.056 |
| 9.75 | 0.033 | 0.039 | 0.047 | 0.054 | 0.051 | 0.047 |
| 10.25 | 0.030 | 0.039 | 0.049 | 0.052 | 0.045 | 0.039 |
| 10.75 | 0.042 | 0.048 | 0.053 | 0.047 | 0.036 | 0.031 |
| 11.25 | 0.056 | 0.053 | 0.046 | 0.035 | 0.029 | 0.025 |
| 11.75 | 0.059 | 0.047 | 0.032 | 0.029 | 0.025 | 0.021 |
| 12.25 | 0.036 | 0.029 | 0.031 | 0.027 | 0.022 | 0.017 |
| 12.75 | 0.029 | 0.039 | 0.031 | 0.023 | 0.018 | 0.013 |
| 13.25 | 0.044 | 0.036 | 0.022 | 0.014 | 0.011 | 0.009 |
| 13.75 | 0.027 | 0.017 | 0.011 | 0.007 | 0.007 | 0.007 |
| 14.25 | 0.008 | 0.005 | 0.004 | 0.005 | 0.006 | 0.006 |
| 14.75 | 0.001 | 0.002 | 0.003 | 0.005 | 0.006 | 0.005 |
| 15.25 | 0.000 | 0.001 | 0.003 | 0.006 | 0.006 | 0.005 |
| 15.75 | 0.000 | 0.001 | 0.006 | 0.008 | 0.006 | 0.004 |
| 16.25 | 0.000 | 0.003 | 0.010 | 0.007 | 0.005 | 0.004 |
| 16.75 | 0.001 | 0.009 | 0.011 | 0.006 | 0.004 | 0.003 |
| 17.25 | 0.009 | 0.015 | 0.009 | 0.005 | 0.003 | 0.003 |
| 17.75 | 0.020 | 0.014 | 0.007 | 0.004 | 0.003 | 0.003 |
| 18.25 | 0.017 | 0.011 | 0.006 | 0.003 | 0.002 | 0.002 |
| 18.75 | 0.014 | 0.010 | 0.004 | 0.002 | 0.002 | 0.002 |
| 19.25 | 0.011 | 0.008 | 0.002 | 0.002 | 0.002 | 0.002 |
| 19.75 | 0.012 | 0.003 | 0.002 | 0.001 | 0.002 | 0.002 |
| 20.25 | 0.006 | 0.001 | 0.001 | 0.001 | 0.001 | 0.002 |
| 20.75 | 0.000 | 0.001 | 0.001 | 0.001 | 0.001 | 0.002 |
| 21.25 | 0.000 | 0.001 | 0.001 | 0.001 | 0.001 | 0.001 |
| 21.75 | 0.000 | 0.000 | 0.001 | 0.001 | 0.001 | 0.001 |
| 22.25 | 0.000 | 0.000 | 0.001 | 0.001 | 0.001 | 0.001 |
| 22.75 | 0.000 | 0.000 | 0.001 | 0.001 | 0.001 | 0.001 |

The spectrum of Ba in 1/THz, smoothed by a Gaussian of σ = 0.30 THz, up to 22.8 THz and without the empty rows:

| THz | Harmonic | 300 K | 725 K | 1150 K | 1550 K | 1975 K |
| --- | --- | --- | --- | --- | --- | --- |
| 0.25 | 0.005 | 0.000 | 0.000 | 0.001 | 0.000 | 0.001 |
| 0.75 | 0.006 | 0.005 | 0.003 | 0.005 | 0.004 | 0.006 |
| 1.25 | 0.018 | 0.020 | 0.019 | 0.021 | 0.020 | 0.028 |
| 1.75 | 0.035 | 0.042 | 0.050 | 0.058 | 0.068 | 0.079 |
| 2.25 | 0.145 | 0.154 | 0.171 | 0.187 | 0.212 | 0.235 |
| 2.75 | 0.403 | 0.421 | 0.429 | 0.451 | 0.475 | 0.482 |
| 3.25 | 0.647 | 0.627 | 0.603 | 0.577 | 0.546 | 0.500 |
| 3.75 | 0.388 | 0.380 | 0.347 | 0.322 | 0.289 | 0.263 |
| 4.25 | 0.114 | 0.115 | 0.116 | 0.117 | 0.118 | 0.119 |
| 4.75 | 0.055 | 0.058 | 0.062 | 0.063 | 0.068 | 0.075 |
| 5.25 | 0.064 | 0.058 | 0.062 | 0.057 | 0.057 | 0.062 |
| 5.75 | 0.042 | 0.039 | 0.045 | 0.042 | 0.043 | 0.044 |
| 6.25 | 0.023 | 0.025 | 0.030 | 0.029 | 0.029 | 0.030 |
| 6.75 | 0.018 | 0.018 | 0.022 | 0.021 | 0.019 | 0.020 |
| 7.25 | 0.014 | 0.014 | 0.013 | 0.014 | 0.013 | 0.013 |
| 7.75 | 0.005 | 0.007 | 0.007 | 0.008 | 0.009 | 0.009 |
| 8.25 | 0.004 | 0.005 | 0.006 | 0.007 | 0.007 | 0.007 |
| 8.75 | 0.003 | 0.004 | 0.005 | 0.005 | 0.005 | 0.005 |
| 9.25 | 0.001 | 0.002 | 0.002 | 0.003 | 0.003 | 0.003 |
| 9.75 | 0.000 | 0.001 | 0.001 | 0.002 | 0.002 | 0.003 |
| 10.25 | 0.000 | 0.001 | 0.001 | 0.001 | 0.002 | 0.002 |
| 10.75 | 0.000 | 0.001 | 0.001 | 0.001 | 0.001 | 0.002 |
| 11.25 | 0.000 | 0.001 | 0.001 | 0.001 | 0.001 | 0.002 |
| 11.75 | 0.000 | 0.000 | 0.001 | 0.001 | 0.001 | 0.001 |
| 12.25 | 0.000 | 0.000 | 0.001 | 0.001 | 0.001 | 0.001 |
| 12.75 | 0.000 | 0.001 | 0.001 | 0.001 | 0.001 | 0.001 |
| 13.25 | 0.001 | 0.001 | 0.001 | 0.001 | 0.001 | 0.001 |
| 13.75 | 0.000 | 0.000 | 0.000 | 0.000 | 0.001 | 0.001 |
| 14.25 | 0.000 | 0.000 | 0.000 | 0.000 | 0.000 | 0.001 |
| 14.75 | 0.000 | 0.000 | 0.000 | 0.000 | 0.000 | 0.001 |

The spectrum of Sr in 1/THz, smoothed by a Gaussian of σ = 0.30 THz, up to 22.8 THz and without the empty rows:

| THz | Harmonic | 300 K | 725 K | 1150 K | 1550 K | 1975 K |
| --- | --- | --- | --- | --- | --- | --- |
| 0.25 | 0.003 | 0.000 | 0.000 | 0.000 | 0.001 | 0.001 |
| 0.75 | 0.005 | 0.004 | 0.003 | 0.003 | 0.004 | 0.005 |
| 1.25 | 0.017 | 0.017 | 0.015 | 0.016 | 0.016 | 0.019 |
| 1.75 | 0.027 | 0.038 | 0.039 | 0.039 | 0.046 | 0.051 |
| 2.25 | 0.142 | 0.134 | 0.137 | 0.121 | 0.134 | 0.145 |
| 2.75 | 0.579 | 0.433 | 0.410 | 0.369 | 0.365 | 0.364 |
| 3.25 | 0.757 | 0.705 | 0.667 | 0.627 | 0.583 | 0.537 |
| 3.75 | 0.292 | 0.405 | 0.396 | 0.414 | 0.398 | 0.371 |
| 4.25 | 0.047 | 0.091 | 0.111 | 0.146 | 0.152 | 0.165 |
| 4.75 | 0.025 | 0.040 | 0.050 | 0.065 | 0.075 | 0.086 |
| 5.25 | 0.024 | 0.032 | 0.041 | 0.047 | 0.057 | 0.063 |
| 5.75 | 0.013 | 0.020 | 0.028 | 0.034 | 0.040 | 0.048 |
| 6.25 | 0.014 | 0.019 | 0.023 | 0.026 | 0.030 | 0.036 |
| 6.75 | 0.013 | 0.016 | 0.019 | 0.022 | 0.023 | 0.026 |
| 7.25 | 0.012 | 0.013 | 0.015 | 0.017 | 0.016 | 0.018 |
| 7.75 | 0.005 | 0.007 | 0.009 | 0.012 | 0.012 | 0.014 |
| 8.25 | 0.004 | 0.006 | 0.008 | 0.010 | 0.010 | 0.011 |
| 8.75 | 0.004 | 0.005 | 0.006 | 0.007 | 0.008 | 0.008 |
| 9.25 | 0.001 | 0.002 | 0.003 | 0.005 | 0.005 | 0.006 |
| 9.75 | 0.000 | 0.001 | 0.002 | 0.003 | 0.004 | 0.005 |
| 10.25 | 0.000 | 0.001 | 0.002 | 0.003 | 0.003 | 0.004 |
| 10.75 | 0.000 | 0.001 | 0.002 | 0.003 | 0.003 | 0.003 |
| 11.25 | 0.001 | 0.002 | 0.002 | 0.002 | 0.002 | 0.002 |
| 11.75 | 0.003 | 0.003 | 0.002 | 0.002 | 0.002 | 0.002 |
| 12.25 | 0.002 | 0.002 | 0.001 | 0.002 | 0.002 | 0.002 |
| 12.75 | 0.001 | 0.001 | 0.001 | 0.001 | 0.001 | 0.001 |
| 13.25 | 0.001 | 0.001 | 0.001 | 0.001 | 0.001 | 0.001 |
| 13.75 | 0.001 | 0.001 | 0.000 | 0.001 | 0.001 | 0.001 |
| 14.25 | 0.000 | 0.000 | 0.000 | 0.000 | 0.001 | 0.001 |
| 14.75 | 0.000 | 0.000 | 0.000 | 0.000 | 0.001 | 0.001 |
| 15.25 | 0.000 | 0.000 | 0.000 | 0.000 | 0.001 | 0.001 |
| 15.75 | 0.000 | 0.000 | 0.000 | 0.000 | 0.000 | 0.001 |
| 16.25 | 0.000 | 0.000 | 0.000 | 0.000 | 0.000 | 0.001 |
| 16.75 | 0.000 | 0.000 | 0.000 | 0.000 | 0.000 | 0.001 |

The spectrum of Pb in 1/THz, smoothed by a Gaussian of σ = 0.30 THz, up to 22.8 THz and without the empty rows:

| THz | Harmonic | 300 K | 725 K | 1150 K | 1550 K | 1975 K |
| --- | --- | --- | --- | --- | --- | --- |
| 0.25 | 0.064 | 0.015 | 0.006 | 0.005 | 0.003 | 0.004 |
| 0.75 | 0.528 | 0.256 | 0.134 | 0.095 | 0.064 | 0.073 |
| 1.25 | 0.934 | 0.882 | 0.725 | 0.593 | 0.495 | 0.505 |
| 1.75 | 0.357 | 0.629 | 0.783 | 0.845 | 0.861 | 0.828 |
| 2.25 | 0.028 | 0.110 | 0.204 | 0.282 | 0.355 | 0.338 |
| 2.75 | 0.012 | 0.022 | 0.042 | 0.056 | 0.077 | 0.086 |
| 3.25 | 0.013 | 0.017 | 0.023 | 0.028 | 0.033 | 0.039 |
| 3.75 | 0.006 | 0.009 | 0.012 | 0.015 | 0.019 | 0.023 |
| 4.25 | 0.002 | 0.005 | 0.007 | 0.009 | 0.012 | 0.015 |
| 4.75 | 0.002 | 0.005 | 0.007 | 0.008 | 0.011 | 0.013 |
| 5.25 | 0.003 | 0.005 | 0.007 | 0.009 | 0.011 | 0.013 |
| 5.75 | 0.003 | 0.005 | 0.007 | 0.008 | 0.010 | 0.012 |
| 6.25 | 0.005 | 0.007 | 0.008 | 0.008 | 0.009 | 0.010 |
| 6.75 | 0.005 | 0.006 | 0.008 | 0.008 | 0.008 | 0.008 |
| 7.25 | 0.005 | 0.006 | 0.006 | 0.006 | 0.006 | 0.006 |
| 7.75 | 0.003 | 0.004 | 0.004 | 0.004 | 0.005 | 0.005 |
| 8.25 | 0.003 | 0.003 | 0.004 | 0.004 | 0.004 | 0.004 |
| 8.75 | 0.003 | 0.003 | 0.003 | 0.003 | 0.003 | 0.003 |
| 9.25 | 0.001 | 0.002 | 0.002 | 0.002 | 0.002 | 0.002 |
| 9.75 | 0.001 | 0.001 | 0.002 | 0.002 | 0.002 | 0.002 |
| 10.25 | 0.001 | 0.002 | 0.002 | 0.002 | 0.002 | 0.002 |
| 10.75 | 0.003 | 0.002 | 0.002 | 0.002 | 0.001 | 0.001 |
| 11.25 | 0.003 | 0.002 | 0.001 | 0.001 | 0.001 | 0.001 |
| 11.75 | 0.002 | 0.001 | 0.001 | 0.001 | 0.001 | 0.001 |
| 12.25 | 0.001 | 0.001 | 0.001 | 0.001 | 0.001 | 0.001 |
| 12.75 | 0.000 | 0.001 | 0.001 | 0.001 | 0.001 | 0.001 |
| 13.25 | 0.001 | 0.001 | 0.000 | 0.000 | 0.001 | 0.001 |
| 13.75 | 0.000 | 0.000 | 0.000 | 0.000 | 0.000 | 0.001 |

The spectrum of O in 1/THz, smoothed by a Gaussian of σ = 0.30 THz, up to 22.8 THz and without the empty rows:

| THz | Harmonic | 300 K | 725 K | 1150 K | 1550 K | 1975 K |
| --- | --- | --- | --- | --- | --- | --- |
| 0.25 | 0.001 | 0.000 | 0.000 | 0.000 | 0.000 | 0.000 |
| 0.75 | 0.001 | 0.000 | 0.000 | 0.000 | 0.000 | 0.001 |
| 1.25 | 0.001 | 0.001 | 0.001 | 0.001 | 0.001 | 0.002 |
| 1.75 | 0.002 | 0.003 | 0.003 | 0.003 | 0.004 | 0.004 |
| 2.25 | 0.010 | 0.006 | 0.007 | 0.006 | 0.007 | 0.008 |
| 2.75 | 0.020 | 0.013 | 0.012 | 0.011 | 0.012 | 0.012 |
| 3.25 | 0.016 | 0.019 | 0.019 | 0.018 | 0.017 | 0.018 |
| 3.75 | 0.022 | 0.023 | 0.025 | 0.027 | 0.027 | 0.030 |
| 4.25 | 0.029 | 0.031 | 0.031 | 0.036 | 0.039 | 0.041 |
| 4.75 | 0.046 | 0.049 | 0.047 | 0.047 | 0.052 | 0.052 |
| 5.25 | 0.067 | 0.065 | 0.065 | 0.058 | 0.060 | 0.060 |
| 5.75 | 0.050 | 0.052 | 0.053 | 0.054 | 0.055 | 0.057 |
| 6.25 | 0.044 | 0.047 | 0.047 | 0.047 | 0.049 | 0.054 |
| 6.75 | 0.035 | 0.038 | 0.041 | 0.043 | 0.048 | 0.057 |
| 7.25 | 0.030 | 0.034 | 0.039 | 0.047 | 0.056 | 0.069 |
| 7.75 | 0.033 | 0.038 | 0.046 | 0.059 | 0.073 | 0.088 |
| 8.25 | 0.049 | 0.057 | 0.071 | 0.085 | 0.096 | 0.105 |
| 8.75 | 0.078 | 0.081 | 0.091 | 0.099 | 0.106 | 0.109 |
| 9.25 | 0.086 | 0.084 | 0.090 | 0.103 | 0.106 | 0.107 |
| 9.75 | 0.070 | 0.082 | 0.096 | 0.108 | 0.105 | 0.102 |
| 10.25 | 0.075 | 0.097 | 0.109 | 0.110 | 0.103 | 0.099 |
| 10.75 | 0.112 | 0.111 | 0.115 | 0.104 | 0.092 | 0.087 |
| 11.25 | 0.121 | 0.110 | 0.102 | 0.087 | 0.078 | 0.075 |
| 11.75 | 0.115 | 0.097 | 0.075 | 0.070 | 0.068 | 0.070 |
| 12.25 | 0.077 | 0.067 | 0.068 | 0.065 | 0.061 | 0.063 |
| 12.75 | 0.060 | 0.072 | 0.061 | 0.053 | 0.052 | 0.056 |
| 13.25 | 0.066 | 0.057 | 0.041 | 0.035 | 0.043 | 0.053 |
| 13.75 | 0.036 | 0.025 | 0.022 | 0.027 | 0.043 | 0.054 |
| 14.25 | 0.009 | 0.009 | 0.014 | 0.030 | 0.053 | 0.057 |
| 14.75 | 0.001 | 0.005 | 0.015 | 0.041 | 0.064 | 0.058 |
| 15.25 | 0.000 | 0.005 | 0.023 | 0.062 | 0.067 | 0.054 |
| 15.75 | 0.000 | 0.007 | 0.049 | 0.080 | 0.064 | 0.046 |
| 16.25 | 0.000 | 0.017 | 0.086 | 0.080 | 0.056 | 0.039 |
| 16.75 | 0.003 | 0.057 | 0.099 | 0.068 | 0.045 | 0.032 |
| 17.25 | 0.041 | 0.108 | 0.088 | 0.055 | 0.035 | 0.026 |
| 17.75 | 0.108 | 0.117 | 0.072 | 0.040 | 0.027 | 0.022 |
| 18.25 | 0.121 | 0.100 | 0.057 | 0.028 | 0.021 | 0.018 |
| 18.75 | 0.115 | 0.086 | 0.034 | 0.020 | 0.017 | 0.016 |
| 19.25 | 0.103 | 0.065 | 0.018 | 0.015 | 0.014 | 0.013 |
| 19.75 | 0.094 | 0.028 | 0.012 | 0.011 | 0.011 | 0.011 |
| 20.25 | 0.048 | 0.009 | 0.008 | 0.009 | 0.010 | 0.010 |
| 20.75 | 0.003 | 0.005 | 0.007 | 0.008 | 0.009 | 0.009 |
| 21.25 | 0.000 | 0.003 | 0.006 | 0.007 | 0.007 | 0.007 |
| 21.75 | 0.000 | 0.003 | 0.005 | 0.006 | 0.006 | 0.006 |
| 22.25 | 0.000 | 0.002 | 0.005 | 0.005 | 0.005 | 0.006 |
| 22.75 | 0.000 | 0.002 | 0.004 | 0.005 | 0.005 | 0.005 |

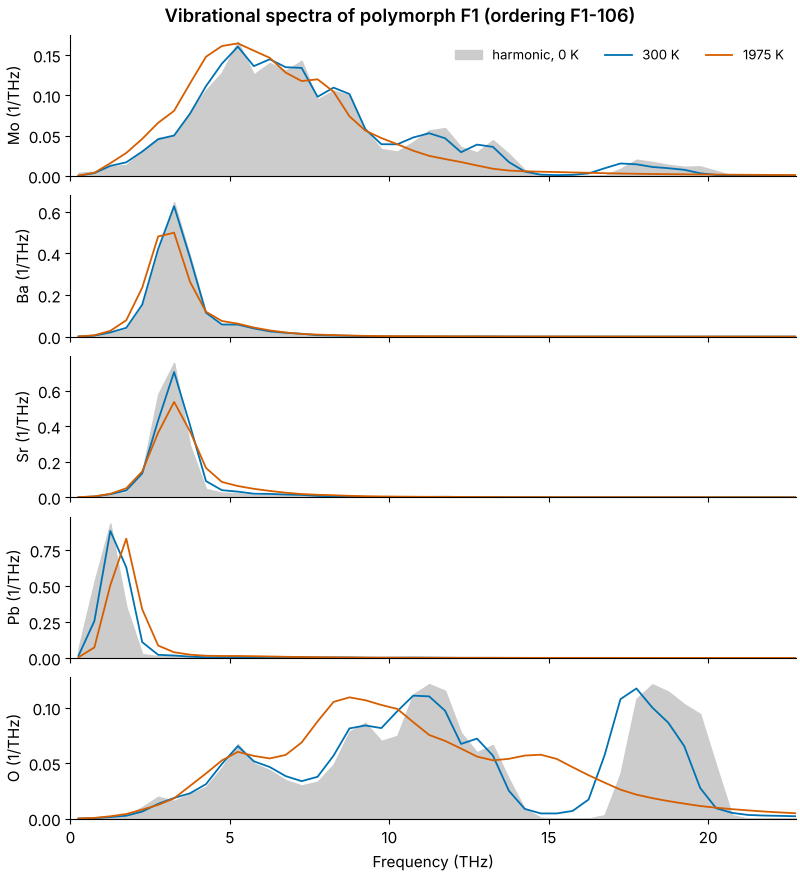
Each element's vibrational spectrum in polymorph F1 (ordering F1-106), from its velocities at 300 and 1975 K, over the harmonic spectrum of the same box at 0 K (grey). Each curve has an area of 1.

Each element's mean frequency is the first moment of its spectrum before smoothing, from 0.2 THz to a quarter above the highest harmonic mode. Broad tails count in it, so it can rise while the peaks fall. The table has it in THz, with the error from the scatter between parts of the run, and its change from the harmonic one.

| Element | Harmonic | 300 K | 725 K | 1150 K | 1550 K | 1975 K |
| --- | --- | --- | --- | --- | --- | --- |
| Mo | 7.58 | 7.46 ± 0.02 (−1.7%) | 7.26 ± 0.03 (−4.3%) | 7.01 ± 0.02 (−7.6%) | 6.79 ± 0.04 (−10.5%) | 6.54 ± 0.01 (−13.7%) |
| Ba | 3.47 | 3.48 ± 0.01 (+0.4%) | 3.51 ± 0.03 (+1.1%) | 3.49 ± 0.01 (+0.6%) | 3.47 ± 0.01 (+0.2%) | 3.47 ± 0.02 (+0.0%) |
| Sr | 3.29 | 3.45 ± 0.01 (+4.9%) | 3.53 ± 0.02 (+7.5%) | 3.65 ± 0.01 (+11.0%) | 3.69 ± 0.01 (+12.2%) | 3.75 ± 0.01 (+14.0%) |
| Pb | 1.37 | 1.62 ± 0.01 (+18.0%) | 1.79 ± 0.01 (+30.4%) | 1.89 ± 0.01 (+38.0%) | 2.00 ± 0.01 (+45.7%) | 2.02 ± 0.02 (+47.3%) |
| O | 12.29 | 12.01 ± 0.04 (−2.3%) | 11.61 ± 0.03 (−5.6%) | 11.28 ± 0.03 (−8.3%) | 10.99 ± 0.03 (−10.6%) | 10.67 ± 0.02 (−13.2%) |

### Over the orderings

Averaged over these orderings, with their spread and their mean error in quadrature, the volume at 300 K is 12.778 ± 0.002 Å³ per atom, the volume's expansion is 35 ± 2 × 10⁻⁶/K and the heat capacity is 3.21 ± 0.04 k per atom.

## Ion migration in BaSrMo3PbO9, polymorph F1

Barriers to a vacancy's hops by the climbing-image nudged elastic band, in a learned interatomic potential that is given the cell's charge. It asks whether any ion moves easily enough to conduct. Only single vacancies are followed. Interstitials, the cost of making a vacancy, its trapping by dopants, grain boundaries and electronic conduction are left out, and the nuclei are classical. In the r²SCAN+rVV10 relaxation orderings F1-240, F1-34 and F1-106 had no gap, though another spin order or a hybrid functional may open one. In a true metal the charges are only nominal, and a real vacancy would be screened. No run with vacancies was made. No barrier was checked in DFT.

Polymorph F1 has several orderings. Those run were F1-240 (44%), F1-34 (29%) and F1-106 (25%), with the shares that they stand for at 300 K, by which the averages are weighted. No run is long enough for the orderings to come to equilibrium, so each keeps the one that it began with unless atoms are seen to move.

### Ordering F1-240

#### The cell

The hops below are between the numbered atoms of the cell as the potential relaxed it.

Relaxed again in the learned potential, the cell has 60 atoms, with a = 7.968, b = 7.971 and c = 11.959 Å, α = 90.0°, β = 90.0° and γ = 90.0°. Its volume is 12.658 Å³ per atom, 0.7% less than in r²SCAN+rVV10. This is the smallest cell with its shortest edges, and all directions below refer to it.

(This table is printed above, under “Molecular dynamics of BaSrMo3PbO9, polymorph F1”.)

#### Hops of an O vacancy

Taking out one O ion leaves a cell of charge +2, by the nominal charges, and that was given to the potential. The box was 2×2×1 cells, with 240 sites and a width of 12.0 Å. All energies are differences at one charge. In Pmm2 the cell's 36 O sites are of 15 kinds, with 309 distinct hops of up to 6.5 Å. The shortest, and any others needed to join the sites, were calculated, 36 in all. A longer hop, or a way through another element's sites, can be easier, so the barriers below are upper bounds in that respect.

For each hop both ends were relaxed, and a band of seven images between them was relaxed with its highest image climbing to the saddle, until no nudged force was over 0.03 eV/Å. Each band follows, with the moving ion's fractional coordinates. Energies are measured from the lowest point of all the bands, which is the vacancy's lowest form and can lie between two sites. A band can settle on a ridge or fail to converge, so those that failed, and those within 0.25 eV of the highest crossing, were tried twice more from other starts. The lowest is kept.

Hop 1 takes the ion from the site of atom 17 in cell [0 0 0] to that of atom 9. At the highest image its neighbours are Mo at 1.85, Sr at 2.40, Sr at 2.40, O at 2.69, Mo at 2.72, O at 2.73 Å. The tries that converged had saddles at 2.476, 2.476 and 2.476 eV.

| Path (Å) | x | y | z | Energy (eV) |
| --- | --- | --- | --- | --- |
| 0.00 | 0.248 | 0.500 | 0.512 | 0.683 |
| 0.36 | 0.248 | 0.495 | 0.527 | 0.779 |
| 0.72 | 0.248 | 0.482 | 0.553 | 1.213 |
| 1.08 | 0.248 | 0.460 | 0.577 | 1.805 |
| 1.43 | 0.248 | 0.435 | 0.600 | 2.286 |
| 1.77 | 0.249 | 0.410 | 0.621 | 2.476 |
| 2.35 | 0.250 | 0.360 | 0.650 | 2.139 |
| 2.91 | 0.250 | 0.303 | 0.662 | 1.493 |
| 3.48 | 0.250 | 0.275 | 0.667 | 1.240 |

Hop 2 takes the ion from the site of atom 18 in cell [0 0 0] to that of atom 9. At the highest image its neighbours are Mo at 1.84, Sr at 2.40, Sr at 2.40, O at 2.67, O at 2.68, O at 2.74 Å. The tries that converged had saddles at 1.776, 1.776 and 1.776 eV.

| Path (Å) | x | y | z | Energy (eV) |
| --- | --- | --- | --- | --- |
| 0.00 | 0.248 | 0.499 | 0.817 | 0.683 |
| 0.62 | 0.249 | 0.499 | 0.793 | 1.042 |
| 1.24 | 0.249 | 0.496 | 0.759 | 1.314 |
| 1.85 | 0.249 | 0.476 | 0.745 | 1.330 |
| 2.48 | 0.250 | 0.425 | 0.717 | 1.776 |
| 2.92 | 0.250 | 0.387 | 0.694 | 1.506 |
| 3.35 | 0.250 | 0.345 | 0.679 | 0.924 |
| 3.78 | 0.250 | 0.299 | 0.671 | 0.321 |
| 4.21 | 0.250 | 0.276 | 0.668 | 0.177 |

Hop 3 takes the ion from the site of atom 25 in cell [0 0 0] to that of atom 20. At the highest image its neighbours are Mo at 1.84, Sr at 2.40, Sr at 2.40, O at 2.65, Mo at 2.73, O at 2.73 Å. The tries that converged had saddles at 2.368, 2.367 and 2.367 eV.

| Path (Å) | x | y | z | Energy (eV) |
| --- | --- | --- | --- | --- |
| 0.00 | 0.252 | 0.227 | 0.334 | 0.586 |
| 0.45 | 0.252 | 0.199 | 0.330 | 0.768 |
| 0.90 | 0.252 | 0.151 | 0.318 | 1.453 |
| 1.33 | 0.252 | 0.109 | 0.298 | 2.094 |
| 1.76 | 0.251 | 0.069 | 0.277 | 2.367 |
| 2.22 | 0.250 | 0.031 | 0.252 | 2.140 |
| 2.66 | 0.249 | 0.014 | 0.223 | 1.900 |
| 3.10 | 0.249 | 0.004 | 0.194 | 1.404 |
| 3.55 | 0.250 | 0.001 | 0.179 | 1.285 |

Hop 4 takes the ion from the site of atom 30 in cell [0 0 0] to that of atom 25. At the highest image its neighbours are Mo at 1.84, Sr at 2.41, Sr at 2.41, O at 2.67, O at 2.72, Mo at 2.74 Å. The tries that converged had saddles at 2.472, 2.472 and 2.472 eV.

| Path (Å) | x | y | z | Energy (eV) |
| --- | --- | --- | --- | --- |
| 0.00 | 0.250 | 0.000 | 0.490 | 1.286 |
| 0.40 | 0.251 | 0.004 | 0.476 | 1.391 |
| 0.81 | 0.250 | 0.015 | 0.449 | 1.859 |
| 1.23 | 0.250 | 0.033 | 0.422 | 2.250 |
| 1.66 | 0.249 | 0.067 | 0.397 | 2.472 |
| 2.08 | 0.249 | 0.106 | 0.376 | 2.210 |
| 2.51 | 0.248 | 0.148 | 0.356 | 1.594 |
| 2.94 | 0.248 | 0.193 | 0.341 | 0.940 |
| 3.37 | 0.248 | 0.231 | 0.334 | 0.709 |

Hop 5 takes the ion from the site of atom 20 in cell [0 1 0] to that of atom 15. At the highest image its neighbours are Mo at 1.86, Pb at 2.35, Sr at 2.39, O at 2.67, O at 2.73, Mo at 2.74 Å. The tries that converged had saddles at 2.446, 2.446 and 2.446 eV.

| Path (Å) | x | y | z | Energy (eV) |
| --- | --- | --- | --- | --- |
| 0.00 | 0.255 | 1.002 | 0.169 | 0.381 |
| 0.51 | 0.288 | 0.997 | 0.167 | 0.560 |
| 1.01 | 0.340 | 0.983 | 0.166 | 1.232 |
| 1.51 | 0.389 | 0.952 | 0.167 | 2.049 |
| 2.01 | 0.435 | 0.915 | 0.168 | 2.446 |
| 2.49 | 0.471 | 0.874 | 0.170 | 2.125 |
| 2.96 | 0.491 | 0.829 | 0.170 | 1.416 |
| 3.43 | 0.499 | 0.785 | 0.170 | 0.722 |
| 3.88 | 0.501 | 0.761 | 0.169 | 0.586 |

Hop 6 takes the ion from the site of atom 18 in cell [0 0 0] to that of atom 13. At the highest image its neighbours are Mo at 1.86, Pb at 2.37, Sr at 2.39, O at 2.68, O at 2.71, O at 2.72 Å. The tries that converged had saddles at 2.003, 2.003 and 2.003 eV.

| Path (Å) | x | y | z | Energy (eV) |
| --- | --- | --- | --- | --- |
| 0.00 | 0.255 | 0.498 | 0.831 | 0.335 |
| 0.67 | 0.300 | 0.503 | 0.833 | 0.620 |
| 1.36 | 0.370 | 0.520 | 0.832 | 1.463 |
| 2.06 | 0.427 | 0.574 | 0.832 | 2.003 |
| 2.46 | 0.459 | 0.607 | 0.832 | 1.749 |
| 2.87 | 0.484 | 0.643 | 0.832 | 1.303 |
| 3.27 | 0.494 | 0.686 | 0.832 | 0.655 |
| 3.66 | 0.500 | 0.719 | 0.832 | 0.254 |
| 4.03 | 0.502 | 0.737 | 0.832 | 0.177 |

Hop 7 takes the ion from the site of atom 18 in cell [0 0 0] to that of atom 16. At the highest image its neighbours are Mo at 1.86, Pb at 2.35, Sr at 2.39, O at 2.69, O at 2.70, O at 2.76 Å. The tries that converged had saddles at 2.094, 2.093 and 2.092 eV.

| Path (Å) | x | y | z | Energy (eV) |
| --- | --- | --- | --- | --- |
| 0.00 | 0.244 | 0.498 | 0.829 | 0.258 |
| 0.39 | 0.223 | 0.500 | 0.829 | 0.325 |
| 0.78 | 0.189 | 0.506 | 0.830 | 0.703 |
| 1.20 | 0.146 | 0.516 | 0.831 | 1.341 |
| 1.62 | 0.108 | 0.539 | 0.831 | 1.796 |
| 2.05 | 0.073 | 0.574 | 0.831 | 2.092 |
| 2.71 | 0.024 | 0.631 | 0.832 | 1.547 |
| 3.36 | 0.005 | 0.697 | 0.831 | 0.507 |
| 4.01 | -0.001 | 0.736 | 0.831 | 0.177 |

Hop 8 takes the ion from the site of atom 30 in cell [0 1 0] to that of atom 14. At the highest image its neighbours are Mo at 1.87, Pb at 2.32, Sr at 2.39, O at 2.71, O at 2.73, O at 2.74 Å. The tries that converged had saddles at 2.858, 2.858 and 2.858 eV.

| Path (Å) | x | y | z | Energy (eV) |
| --- | --- | --- | --- | --- |
| 0.00 | 0.248 | 1.002 | 0.498 | 0.731 |
| 0.46 | 0.214 | 0.998 | 0.500 | 0.911 |
| 0.93 | 0.168 | 0.985 | 0.500 | 1.618 |
| 1.39 | 0.122 | 0.958 | 0.500 | 2.443 |
| 1.87 | 0.078 | 0.922 | 0.499 | 2.858 |
| 2.33 | 0.043 | 0.880 | 0.498 | 2.460 |
| 2.80 | 0.015 | 0.835 | 0.497 | 1.631 |
| 3.28 | 0.002 | 0.785 | 0.497 | 0.887 |
| 3.76 | -0.002 | 0.752 | 0.500 | 0.709 |

Hop 9 takes the ion from the site of atom 43 in cell [0 0 0] to that of atom 9. At the highest image its neighbours are Mo at 1.86, Pb at 2.35, Sr at 2.40, O at 2.68, Mo at 2.73, O at 2.75 Å. The tries that converged had saddles at 2.396, 2.395 and 2.395 eV.

| Path (Å) | x | y | z | Energy (eV) |
| --- | --- | --- | --- | --- |
| 0.00 | -0.002 | 0.256 | 0.830 | 0.683 |
| 0.47 | 0.001 | 0.254 | 0.811 | 0.828 |
| 0.95 | 0.008 | 0.254 | 0.781 | 1.516 |
| 1.43 | 0.027 | 0.253 | 0.751 | 2.089 |
| 1.92 | 0.066 | 0.253 | 0.723 | 2.395 |
| 2.42 | 0.113 | 0.253 | 0.698 | 2.021 |
| 2.93 | 0.161 | 0.253 | 0.677 | 1.181 |
| 3.42 | 0.212 | 0.254 | 0.668 | 0.462 |
| 3.90 | 0.245 | 0.257 | 0.665 | 0.258 |

Hop 10 takes the ion from the site of atom 57 in cell [0 0 0] to that of atom 9. At the highest image its neighbours are Mo at 1.87, Pb at 2.34, Sr at 2.40, O at 2.72, O at 2.73, O at 2.74 Å. The tries that converged had saddles at 2.837, 2.838 and 2.837 eV.

| Path (Å) | x | y | z | Energy (eV) |
| --- | --- | --- | --- | --- |
| 0.00 | -0.002 | 0.249 | 0.503 | 0.683 |
| 0.49 | 0.001 | 0.255 | 0.523 | 0.838 |
| 0.97 | 0.014 | 0.255 | 0.555 | 1.557 |
| 1.45 | 0.042 | 0.254 | 0.586 | 2.425 |
| 1.91 | 0.077 | 0.253 | 0.615 | 2.837 |
| 2.39 | 0.121 | 0.252 | 0.639 | 2.416 |
| 2.86 | 0.167 | 0.252 | 0.656 | 1.608 |
| 3.33 | 0.214 | 0.253 | 0.664 | 0.902 |
| 3.80 | 0.247 | 0.255 | 0.668 | 0.732 |

Hop 11 takes the ion from the site of atom 29 in cell [0 0 1] to that of atom 10. At the highest image its neighbours are Mo at 1.88, Pb at 2.36, Pb at 2.38, O at 2.72, O at 2.75, Mo at 2.77 Å. The tries that converged had saddles at 2.466, 2.466 and 2.467 eV.

| Path (Å) | x | y | z | Energy (eV) |
| --- | --- | --- | --- | --- |
| 0.00 | 0.252 | 0.504 | 1.168 | 0.000 |
| 0.51 | 0.252 | 0.499 | 1.148 | 0.203 |
| 1.03 | 0.251 | 0.483 | 1.114 | 0.981 |
| 1.57 | 0.250 | 0.447 | 1.080 | 1.999 |
| 2.12 | 0.249 | 0.406 | 1.046 | 2.466 |
| 2.59 | 0.248 | 0.365 | 1.020 | 2.140 |
| 3.07 | 0.249 | 0.320 | 1.006 | 1.436 |
| 3.55 | 0.250 | 0.275 | 0.999 | 0.688 |
| 4.04 | 0.253 | 0.246 | 0.997 | 0.499 |

Hop 12 takes the ion from the site of atom 45 in cell [0 0 0] to that of atom 20. At the highest image its neighbours are Mo at 1.83, Sr at 2.35, Ba at 2.50, O at 2.68, O at 2.72, O at 2.74 Å. The tries that converged had saddles at 2.344, 2.344 and 2.344 eV.

| Path (Å) | x | y | z | Energy (eV) |
| --- | --- | --- | --- | --- |
| 0.00 | 0.001 | 0.230 | 0.169 | 0.586 |
| 0.44 | 0.005 | 0.207 | 0.173 | 0.731 |
| 0.89 | 0.018 | 0.160 | 0.176 | 1.420 |
| 1.34 | 0.042 | 0.116 | 0.177 | 2.044 |
| 1.79 | 0.077 | 0.078 | 0.178 | 2.344 |
| 2.27 | 0.115 | 0.038 | 0.177 | 1.997 |
| 2.74 | 0.159 | 0.017 | 0.175 | 1.540 |
| 3.19 | 0.206 | 0.006 | 0.172 | 0.907 |
| 3.64 | 0.233 | 0.001 | 0.169 | 0.749 |

Hop 13 takes the ion from the site of atom 46 in cell [0 0 0] to that of atom 9. At the highest image its neighbours are Mo at 1.83, Sr at 2.34, Ba at 2.49, O at 2.69, O at 2.73, O at 2.73 Å. The tries that converged had saddles at 2.118, 2.118 and 2.118 eV.

| Path (Å) | x | y | z | Energy (eV) |
| --- | --- | --- | --- | --- |
| 0.00 | 0.498 | 0.255 | 0.820 | 0.683 |
| 0.47 | 0.494 | 0.259 | 0.799 | 0.900 |
| 0.91 | 0.484 | 0.262 | 0.769 | 1.514 |
| 1.37 | 0.460 | 0.264 | 0.742 | 1.812 |
| 1.83 | 0.421 | 0.265 | 0.719 | 2.118 |
| 2.26 | 0.384 | 0.264 | 0.697 | 1.816 |
| 2.69 | 0.344 | 0.262 | 0.681 | 1.185 |
| 3.13 | 0.298 | 0.258 | 0.672 | 0.504 |
| 3.54 | 0.268 | 0.255 | 0.668 | 0.336 |

Hop 14 takes the ion from the site of atom 45 in cell [0 0 0] to that of atom 25. At the highest image its neighbours are Mo at 1.82, Sr at 2.35, Ba at 2.49, O at 2.68, O at 2.71, Mo at 2.78 Å. The tries that converged had saddles at 2.714, 2.714 and 2.714 eV.

| Path (Å) | x | y | z | Energy (eV) |
| --- | --- | --- | --- | --- |
| 0.00 | 0.001 | 0.247 | 0.176 | 1.285 |
| 0.45 | 0.004 | 0.242 | 0.191 | 1.408 |
| 0.89 | 0.015 | 0.237 | 0.220 | 2.028 |
| 1.33 | 0.035 | 0.235 | 0.249 | 2.446 |
| 1.78 | 0.072 | 0.236 | 0.274 | 2.714 |
| 2.23 | 0.114 | 0.237 | 0.296 | 2.380 |
| 2.68 | 0.157 | 0.240 | 0.317 | 1.644 |
| 3.13 | 0.205 | 0.244 | 0.329 | 0.934 |
| 3.58 | 0.237 | 0.247 | 0.334 | 0.749 |

Hop 15 takes the ion from the site of atom 26 in cell [0 0 0] to that of atom 15. At the highest image its neighbours are Mo at 1.83, Sr at 2.36, Ba at 2.49, O at 2.69, O at 2.70, Mo at 2.70 Å. The tries that converged had saddles at 2.436, 2.436 and 2.436 eV.

| Path (Å) | x | y | z | Energy (eV) |
| --- | --- | --- | --- | --- |
| 0.00 | 0.264 | 0.756 | 0.332 | 0.382 |
| 0.45 | 0.301 | 0.759 | 0.326 | 0.614 |
| 0.90 | 0.348 | 0.762 | 0.311 | 1.379 |
| 1.36 | 0.391 | 0.764 | 0.290 | 2.118 |
| 1.81 | 0.434 | 0.765 | 0.268 | 2.436 |
| 2.27 | 0.472 | 0.764 | 0.244 | 2.206 |
| 2.71 | 0.487 | 0.763 | 0.217 | 1.955 |
| 3.15 | 0.496 | 0.759 | 0.189 | 1.402 |
| 3.59 | 0.499 | 0.756 | 0.177 | 1.286 |

Hop 16 takes the ion from the site of atom 44 in cell [0 0 0] to that of atom 25. At the highest image its neighbours are Mo at 1.82, Sr at 2.35, Ba at 2.49, O at 2.70, O at 2.77, O at 2.78 Å.

| Path (Å) | x | y | z | Energy (eV) |
| --- | --- | --- | --- | --- |
| 0.00 | 0.499 | 0.249 | 0.493 | 1.284 |
| 0.62 | 0.492 | 0.240 | 0.468 | 1.551 |
| 1.23 | 0.463 | 0.236 | 0.425 | 2.539 |
| 1.84 | 0.419 | 0.235 | 0.387 | 3.141 |
| 2.19 | 0.385 | 0.236 | 0.369 | 2.903 |
| 2.55 | 0.350 | 0.238 | 0.353 | 2.369 |
| 2.91 | 0.313 | 0.241 | 0.341 | 1.736 |
| 3.27 | 0.279 | 0.244 | 0.336 | 1.311 |
| 3.62 | 0.266 | 0.245 | 0.334 | 1.232 |

Hop 17 takes the ion from the site of atom 46 in cell [0 0 0] to that of atom 10. At the highest image its neighbours are Mo at 1.87, Pb at 2.36, Pb at 2.38, O at 2.72, O at 2.73, O at 2.78 Å. The tries that converged had saddles at 2.395, 2.395 and 2.395 eV.

| Path (Å) | x | y | z | Energy (eV) |
| --- | --- | --- | --- | --- |
| 0.00 | 0.505 | 0.257 | 0.829 | 0.000 |
| 0.54 | 0.500 | 0.253 | 0.850 | 0.190 |
| 1.10 | 0.486 | 0.252 | 0.886 | 0.945 |
| 1.66 | 0.451 | 0.251 | 0.922 | 1.943 |
| 2.21 | 0.409 | 0.251 | 0.956 | 2.395 |
| 2.70 | 0.366 | 0.249 | 0.981 | 2.054 |
| 3.18 | 0.320 | 0.249 | 0.995 | 1.301 |
| 3.66 | 0.276 | 0.250 | 1.001 | 0.529 |
| 4.15 | 0.245 | 0.254 | 1.002 | 0.336 |

Hop 18 takes the ion from the site of atom 44 in cell [0 0 0] to that of atom 17. At the highest image its neighbours are Mo at 1.82, Sr at 2.36, Ba at 2.48, O at 2.68, O at 2.75, O at 2.77 Å.

| Path (Å) | x | y | z | Energy (eV) |
| --- | --- | --- | --- | --- |
| 0.00 | 0.499 | 0.262 | 0.501 | 1.240 |
| 0.46 | 0.496 | 0.288 | 0.505 | 1.391 |
| 0.92 | 0.481 | 0.334 | 0.508 | 2.077 |
| 1.36 | 0.456 | 0.380 | 0.509 | 2.762 |
| 1.81 | 0.422 | 0.422 | 0.509 | 3.116 |
| 2.27 | 0.378 | 0.457 | 0.507 | 2.734 |
| 2.74 | 0.330 | 0.484 | 0.505 | 1.991 |
| 3.20 | 0.285 | 0.496 | 0.502 | 1.348 |
| 3.64 | 0.265 | 0.499 | 0.502 | 1.232 |

Hop 19 takes the ion from the site of atom 58 in cell [0 0 1] to that of atom 10. At the highest image its neighbours are Mo at 1.88, Pb at 2.35, Pb at 2.38, O at 2.71, O at 2.72, Mo at 2.73 Å. The tries that converged had saddles at 2.458, 2.458 and 2.457 eV.

| Path (Å) | x | y | z | Energy (eV) |
| --- | --- | --- | --- | --- |
| 0.00 | 0.504 | 0.247 | 1.170 | 0.000 |
| 0.53 | 0.500 | 0.252 | 1.147 | 0.207 |
| 1.07 | 0.485 | 0.252 | 1.112 | 0.971 |
| 1.61 | 0.450 | 0.250 | 1.077 | 1.986 |
| 2.15 | 0.409 | 0.249 | 1.044 | 2.457 |
| 2.63 | 0.367 | 0.247 | 1.019 | 2.097 |
| 3.12 | 0.321 | 0.248 | 1.006 | 1.311 |
| 3.61 | 0.275 | 0.250 | 1.000 | 0.557 |
| 4.10 | 0.246 | 0.253 | 0.997 | 0.381 |

Hop 20 takes the ion from the site of atom 44 in cell [0 0 0] to that of atom 9. At the highest image its neighbours are Mo at 1.84, Sr at 2.35, Ba at 2.49, O at 2.68, Mo at 2.69, O at 2.71 Å. The tries that converged had saddles at 2.767, 2.767 and 2.767 eV.

| Path (Å) | x | y | z | Energy (eV) |
| --- | --- | --- | --- | --- |
| 0.00 | 0.500 | 0.252 | 0.509 | 0.683 |
| 0.46 | 0.493 | 0.260 | 0.531 | 0.861 |
| 0.91 | 0.472 | 0.263 | 0.563 | 1.582 |
| 1.36 | 0.441 | 0.264 | 0.592 | 2.392 |
| 1.82 | 0.407 | 0.263 | 0.621 | 2.767 |
| 2.27 | 0.371 | 0.263 | 0.645 | 2.476 |
| 2.72 | 0.328 | 0.260 | 0.656 | 2.006 |
| 3.18 | 0.285 | 0.256 | 0.663 | 1.367 |
| 3.63 | 0.269 | 0.254 | 0.665 | 1.232 |

Hop 21 takes the ion from the site of atom 26 in cell [0 0 0] to that of atom 14. At the highest image its neighbours are Mo at 1.83, Sr at 2.36, Ba at 2.49, O at 2.69, O at 2.72, O at 2.76 Å. The tries that converged had saddles at 2.785, 2.785 and 2.784 eV.

| Path (Å) | x | y | z | Energy (eV) |
| --- | --- | --- | --- | --- |
| 0.00 | 0.237 | 0.757 | 0.335 | 0.730 |
| 0.44 | 0.201 | 0.759 | 0.341 | 0.945 |
| 0.87 | 0.155 | 0.762 | 0.355 | 1.682 |
| 1.32 | 0.112 | 0.764 | 0.375 | 2.437 |
| 1.77 | 0.069 | 0.764 | 0.398 | 2.784 |
| 2.19 | 0.035 | 0.764 | 0.422 | 2.519 |
| 2.63 | 0.016 | 0.763 | 0.450 | 1.988 |
| 3.06 | 0.004 | 0.759 | 0.478 | 1.414 |
| 3.50 | 0.001 | 0.754 | 0.493 | 1.286 |

Hop 22 takes the ion from the site of atom 60 in cell [−1 0 0] to that of atom 57. At the highest image its neighbours are Mo at 1.84, Sr at 2.36, Ba at 2.49, O at 2.68, O at 2.70, Mo at 2.74 Å. The tries that converged had saddles at 2.777, 2.776 and 2.777 eV.

| Path (Å) | x | y | z | Energy (eV) |
| --- | --- | --- | --- | --- |
| 0.00 | -0.238 | 0.500 | 0.503 | 0.730 |
| 0.47 | -0.202 | 0.492 | 0.505 | 0.924 |
| 0.92 | -0.154 | 0.470 | 0.508 | 1.667 |
| 1.37 | -0.110 | 0.439 | 0.509 | 2.430 |
| 1.83 | -0.068 | 0.404 | 0.510 | 2.776 |
| 2.29 | -0.031 | 0.364 | 0.509 | 2.484 |
| 2.75 | -0.013 | 0.320 | 0.508 | 1.905 |
| 3.22 | -0.003 | 0.278 | 0.506 | 1.339 |
| 3.67 | -0.001 | 0.265 | 0.504 | 1.240 |

Hop 23 takes the ion from the site of atom 30 in cell [0 1 0] to that of atom 27. At the highest image its neighbours are Mo at 1.84, Sr at 2.36, Ba at 2.49, O at 2.66, O at 2.70, Mo at 2.72 Å. The tries that converged had saddles at 2.766, 2.766 and 2.766 eV.

| Path (Å) | x | y | z | Energy (eV) |
| --- | --- | --- | --- | --- |
| 0.00 | 0.265 | 0.999 | 0.499 | 1.232 |
| 0.44 | 0.280 | 0.996 | 0.497 | 1.342 |
| 0.89 | 0.321 | 0.987 | 0.494 | 1.930 |
| 1.34 | 0.364 | 0.969 | 0.491 | 2.482 |
| 1.79 | 0.404 | 0.934 | 0.491 | 2.766 |
| 2.25 | 0.438 | 0.891 | 0.491 | 2.420 |
| 2.70 | 0.470 | 0.847 | 0.491 | 1.641 |
| 3.16 | 0.492 | 0.798 | 0.493 | 0.902 |
| 3.63 | 0.500 | 0.763 | 0.499 | 0.710 |

Hop 24 takes the ion from the site of atom 18 in cell [0 0 0] to that of atom 10. At the highest image its neighbours are Mo at 1.87, Pb at 2.35, Pb at 2.37, O at 2.69, O at 2.72, Mo at 2.77 Å. The tries that converged had saddles at 2.388, 2.388 and 2.388 eV.

| Path (Å) | x | y | z | Energy (eV) |
| --- | --- | --- | --- | --- |
| 0.00 | 0.251 | 0.504 | 0.828 | 0.000 |
| 0.58 | 0.253 | 0.500 | 0.852 | 0.211 |
| 1.14 | 0.253 | 0.487 | 0.889 | 0.948 |
| 1.69 | 0.252 | 0.454 | 0.924 | 1.897 |
| 2.23 | 0.251 | 0.411 | 0.957 | 2.388 |
| 2.71 | 0.249 | 0.369 | 0.981 | 2.050 |
| 3.19 | 0.250 | 0.323 | 0.995 | 1.154 |
| 3.67 | 0.251 | 0.278 | 1.000 | 0.353 |
| 4.16 | 0.255 | 0.247 | 1.002 | 0.177 |

Hop 25 takes the ion from the site of atom 19 in cell [0 0 0] to that of atom 10. At the highest image its neighbours are Mo at 1.85, Pb at 2.30, Ba at 2.50, O at 2.71, O at 2.77, O at 2.82 Å. The tries that converged had saddles at 2.126, 2.126 and 2.126 eV.

| Path (Å) | x | y | z | Energy (eV) |
| --- | --- | --- | --- | --- |
| 0.00 | 0.249 | -0.002 | 0.837 | 0.000 |
| 0.37 | 0.255 | 0.003 | 0.851 | 0.100 |
| 0.76 | 0.261 | 0.013 | 0.873 | 0.532 |
| 1.15 | 0.264 | 0.033 | 0.900 | 1.260 |
| 1.54 | 0.265 | 0.061 | 0.924 | 1.892 |
| 1.93 | 0.266 | 0.090 | 0.947 | 2.126 |
| 2.59 | 0.263 | 0.142 | 0.983 | 1.648 |
| 3.25 | 0.257 | 0.204 | 0.996 | 0.845 |
| 3.89 | 0.248 | 0.248 | 1.001 | 0.391 |

Hop 26 takes the ion from the site of atom 50 in cell [−1 0 0] to that of atom 28. At the highest image its neighbours are Mo at 1.85, Pb at 2.32, Ba at 2.49, O at 2.71, O at 2.74, O at 2.77 Å. The tries that converged had saddles at 2.776, 2.776 and 2.776 eV.

| Path (Å) | x | y | z | Energy (eV) |
| --- | --- | --- | --- | --- |
| 0.00 | -0.251 | 0.498 | 0.167 | 0.749 |
| 0.64 | -0.212 | 0.505 | 0.164 | 1.109 |
| 1.26 | -0.150 | 0.528 | 0.160 | 2.263 |
| 1.88 | -0.094 | 0.570 | 0.157 | 2.776 |
| 2.30 | -0.061 | 0.610 | 0.157 | 2.471 |
| 2.72 | -0.032 | 0.649 | 0.157 | 1.773 |
| 3.14 | -0.010 | 0.693 | 0.159 | 1.026 |
| 3.56 | -0.001 | 0.730 | 0.163 | 0.601 |
| 3.99 | 0.002 | 0.750 | 0.168 | 0.500 |

Hop 27 takes the ion from the site of atom 45 in cell [0 0 1] to that of atom 10. At the highest image its neighbours are Mo at 1.87, Pb at 2.30, Ba at 2.50, Mo at 2.70, O at 2.71, O at 2.72 Å. The tries that converged had saddles at 2.418, 2.419 and 2.418 eV.

| Path (Å) | x | y | z | Energy (eV) |
| --- | --- | --- | --- | --- |
| 0.00 | -0.001 | 0.248 | 1.163 | 0.000 |
| 0.54 | 0.005 | 0.258 | 1.141 | 0.231 |
| 1.07 | 0.027 | 0.263 | 1.106 | 1.054 |
| 1.58 | 0.065 | 0.264 | 1.074 | 2.007 |
| 2.11 | 0.104 | 0.264 | 1.042 | 2.418 |
| 2.58 | 0.141 | 0.263 | 1.016 | 2.162 |
| 3.05 | 0.182 | 0.260 | 1.005 | 1.668 |
| 3.52 | 0.225 | 0.254 | 1.000 | 0.923 |
| 3.97 | 0.250 | 0.248 | 0.999 | 0.749 |

Hop 28 takes the ion from the site of atom 19 in cell [0 0 0] to that of atom 9. At the highest image its neighbours are Mo at 1.84, Pb at 2.30, Ba at 2.49, O at 2.69, O at 2.75, Mo at 2.80 Å. The tries that converged had saddles at 2.759, 2.759 and 2.758 eV.

| Path (Å) | x | y | z | Energy (eV) |
| --- | --- | --- | --- | --- |
| 0.00 | 0.254 | -0.001 | 0.833 | 0.683 |
| 0.47 | 0.247 | 0.002 | 0.813 | 0.846 |
| 0.95 | 0.240 | 0.011 | 0.785 | 1.622 |
| 1.42 | 0.237 | 0.032 | 0.754 | 2.407 |
| 1.91 | 0.236 | 0.070 | 0.726 | 2.758 |
| 2.42 | 0.238 | 0.117 | 0.700 | 2.310 |
| 2.93 | 0.240 | 0.167 | 0.678 | 1.380 |
| 3.45 | 0.246 | 0.219 | 0.668 | 0.616 |
| 3.96 | 0.252 | 0.252 | 0.665 | 0.392 |

Hop 29 takes the ion from the site of atom 43 in cell [0 0 0] to that of atom 10. At the highest image its neighbours are Mo at 1.86, Pb at 2.29, Ba at 2.49, O at 2.69, O at 2.73, O at 2.80 Å. The tries that converged had saddles at 2.119, 2.118 and 2.118 eV.

| Path (Å) | x | y | z | Energy (eV) |
| --- | --- | --- | --- | --- |
| 0.00 | -0.001 | 0.251 | 0.836 | 0.000 |
| 0.50 | 0.005 | 0.255 | 0.858 | 0.197 |
| 1.00 | 0.020 | 0.260 | 0.891 | 0.941 |
| 1.48 | 0.049 | 0.263 | 0.922 | 1.749 |
| 1.98 | 0.088 | 0.264 | 0.950 | 2.118 |
| 2.45 | 0.126 | 0.263 | 0.976 | 1.789 |
| 2.94 | 0.170 | 0.260 | 0.990 | 1.225 |
| 3.42 | 0.217 | 0.255 | 0.998 | 0.459 |
| 3.90 | 0.248 | 0.248 | 1.000 | 0.258 |

Hop 30 takes the ion from the site of atom 58 in cell [0 0 0] to that of atom 29. At the highest image its neighbours are Mo at 1.85, Pb at 2.32, Ba at 2.47, O at 2.73, O at 2.76, O at 2.76 Å. The tries that converged had saddles at 2.496, 2.495 and 2.495 eV.

| Path (Å) | x | y | z | Energy (eV) |
| --- | --- | --- | --- | --- |
| 0.00 | 0.502 | 0.248 | 0.167 | 0.499 |
| 0.48 | 0.497 | 0.277 | 0.163 | 0.643 |
| 0.97 | 0.484 | 0.326 | 0.159 | 1.316 |
| 1.48 | 0.458 | 0.375 | 0.159 | 2.109 |
| 1.98 | 0.418 | 0.418 | 0.159 | 2.495 |
| 2.45 | 0.376 | 0.454 | 0.159 | 2.115 |
| 2.92 | 0.331 | 0.482 | 0.160 | 1.272 |
| 3.39 | 0.283 | 0.497 | 0.163 | 0.545 |
| 3.88 | 0.254 | 0.502 | 0.166 | 0.381 |

Hop 31 takes the ion from the site of atom 43 in cell [0 0 0] to that of atom 19. At the highest image its neighbours are Mo at 1.85, Pb at 2.29, Ba at 2.49, O at 2.68, O at 2.77, O at 2.79 Å. The tries that converged had saddles at 2.435, 2.435 and 2.435 eV.

| Path (Å) | x | y | z | Energy (eV) |
| --- | --- | --- | --- | --- |
| 0.00 | -0.002 | 0.252 | 0.834 | 0.392 |
| 0.52 | 0.003 | 0.220 | 0.830 | 0.588 |
| 1.03 | 0.015 | 0.171 | 0.827 | 1.354 |
| 1.54 | 0.040 | 0.123 | 0.824 | 2.052 |
| 2.06 | 0.082 | 0.080 | 0.823 | 2.435 |
| 2.55 | 0.125 | 0.043 | 0.824 | 2.070 |
| 3.05 | 0.173 | 0.016 | 0.825 | 1.206 |
| 3.54 | 0.219 | 0.002 | 0.830 | 0.429 |
| 4.02 | 0.248 | -0.002 | 0.835 | 0.258 |

Hop 32 takes the ion from the site of atom 46 in cell [0 0 0] to that of atom 19. At the highest image its neighbours are Mo at 1.85, Pb at 2.32, Ba at 2.48, O at 2.71, O at 2.75, O at 2.78 Å. The tries that converged had saddles at 2.446, 2.445 and 2.445 eV.

| Path (Å) | x | y | z | Energy (eV) |
| --- | --- | --- | --- | --- |
| 0.00 | 0.502 | 0.253 | 0.830 | 0.392 |
| 0.52 | 0.498 | 0.224 | 0.834 | 0.554 |
| 1.05 | 0.487 | 0.174 | 0.840 | 1.307 |
| 1.58 | 0.462 | 0.123 | 0.841 | 2.044 |
| 2.10 | 0.420 | 0.080 | 0.843 | 2.445 |
| 2.60 | 0.376 | 0.042 | 0.843 | 2.079 |
| 3.09 | 0.328 | 0.015 | 0.841 | 1.243 |
| 3.60 | 0.281 | 0.002 | 0.836 | 0.498 |
| 4.11 | 0.256 | -0.002 | 0.832 | 0.336 |

Hop 33 takes the ion from the site of atom 20 in cell [0 0 1] to that of atom 10. At the highest image its neighbours are Mo at 1.87, Pb at 2.30, Ba at 2.49, Mo at 2.66, O at 2.69, O at 2.70 Å. The tries that converged had saddles at 2.444, 2.444 and 2.444 eV.

| Path (Å) | x | y | z | Energy (eV) |
| --- | --- | --- | --- | --- |
| 0.00 | 0.250 | -0.001 | 1.164 | 0.000 |
| 0.70 | 0.259 | 0.011 | 1.128 | 0.465 |
| 1.38 | 0.262 | 0.050 | 1.083 | 1.741 |
| 2.06 | 0.263 | 0.101 | 1.040 | 2.444 |
| 2.45 | 0.263 | 0.131 | 1.019 | 2.234 |
| 2.84 | 0.261 | 0.163 | 1.008 | 1.864 |
| 3.22 | 0.258 | 0.199 | 1.003 | 1.117 |
| 3.60 | 0.253 | 0.230 | 1.001 | 0.678 |
| 3.98 | 0.249 | 0.243 | 1.000 | 0.586 |

Hop 34 takes the ion from the site of atom 30 in cell [0 0 0] to that of atom 9. At the highest image its neighbours are Mo at 1.86, Pb at 2.30, Ba at 2.48, O at 2.68, O at 2.77, O at 2.77 Å.

| Path (Å) | x | y | z | Energy (eV) |
| --- | --- | --- | --- | --- |
| 0.00 | 0.251 | -0.002 | 0.501 | 0.683 |
| 0.47 | 0.245 | 0.002 | 0.521 | 0.852 |
| 0.95 | 0.240 | 0.014 | 0.552 | 1.597 |
| 1.44 | 0.238 | 0.043 | 0.584 | 2.633 |
| 1.93 | 0.237 | 0.079 | 0.614 | 3.171 |
| 2.40 | 0.238 | 0.123 | 0.638 | 2.671 |
| 2.88 | 0.241 | 0.170 | 0.656 | 1.707 |
| 3.37 | 0.246 | 0.218 | 0.664 | 0.906 |
| 3.88 | 0.251 | 0.252 | 0.667 | 0.710 |

Hop 35 takes the ion from the site of atom 29 in cell [0 0 0] to that of atom 25. At the highest image its neighbours are Mo at 1.82, Ba at 2.44, Ba at 2.44, O at 2.73, O at 2.73, Mo at 2.74 Å. The tries that converged had saddles at 2.852, 2.852 and 2.852 eV.

| Path (Å) | x | y | z | Energy (eV) |
| --- | --- | --- | --- | --- |
| 0.00 | 0.251 | 0.498 | 0.174 | 1.285 |
| 0.58 | 0.250 | 0.494 | 0.194 | 1.595 |
| 1.16 | 0.250 | 0.478 | 0.230 | 2.430 |
| 1.75 | 0.250 | 0.432 | 0.264 | 2.852 |
| 2.15 | 0.250 | 0.395 | 0.284 | 2.585 |
| 2.54 | 0.250 | 0.358 | 0.303 | 1.927 |
| 2.92 | 0.250 | 0.320 | 0.319 | 1.142 |
| 3.29 | 0.250 | 0.282 | 0.328 | 0.615 |
| 3.65 | 0.250 | 0.257 | 0.332 | 0.499 |

Hop 36 takes the ion from the site of atom 25 in cell [0 0 0] to that of atom 17. At the highest image its neighbours are Mo at 1.81, Ba at 2.43, Ba at 2.43, O at 2.71, O at 2.71, O at 2.79 Å.

| Path (Å) | x | y | z | Energy (eV) |
| --- | --- | --- | --- | --- |
| 0.00 | 0.249 | 0.258 | 0.335 | 1.240 |
| 0.45 | 0.250 | 0.283 | 0.338 | 1.414 |
| 0.90 | 0.250 | 0.330 | 0.348 | 2.228 |
| 1.35 | 0.250 | 0.375 | 0.366 | 3.121 |
| 1.80 | 0.251 | 0.417 | 0.388 | 3.560 |
| 2.26 | 0.251 | 0.453 | 0.417 | 3.073 |
| 2.73 | 0.251 | 0.480 | 0.449 | 2.141 |
| 3.20 | 0.251 | 0.495 | 0.480 | 1.416 |
| 3.67 | 0.250 | 0.499 | 0.496 | 1.285 |

A hop's forward barrier is its saddle less its start, and its backward one the saddle less its end. The last column is the furthest that any other atom ends from where it began, which is large when the hop rearranges its surroundings.

| Hop | Length (Å) | Start (eV) | Saddle (eV) | End (eV) | Forward (eV) | Back (eV) | Steps | Others move (Å) |
| --- | --- | --- | --- | --- | --- | --- | --- | --- |
| 1 | 2.77 | 0.683 | 2.476 | 1.240 | 1.793 | 1.236 | 73 | 0.34 |
| 2 | 2.77 | 0.683 | 1.776 | 0.177 | 1.093 | 1.599 | 77 | 0.34 |
| 3 | 2.78 | 0.586 | 2.367 | 1.285 | 1.781 | 1.082 | 61 | 0.32 |
| 4 | 2.78 | 1.286 | 2.472 | 0.709 | 1.186 | 1.762 | 65 | 0.36 |
| 5 | 2.79 | 0.381 | 2.446 | 0.586 | 2.065 | 1.860 | 74 | 0.31 |
| 6 | 2.79 | 0.335 | 2.003 | 0.177 | 1.668 | 1.826 | 79 | 0.30 |
| 7 | 2.79 | 0.258 | 2.092 | 0.177 | 1.834 | 1.916 | 80 | 0.32 |
| 8 | 2.80 | 0.731 | 2.858 | 0.709 | 2.128 | 2.149 | 77 | 0.39 |
| 9 | 2.80 | 0.683 | 2.395 | 0.258 | 1.713 | 2.137 | 64 | 0.38 |
| 10 | 2.80 | 0.683 | 2.837 | 0.732 | 2.155 | 2.105 | 62 | 0.38 |
| 11 | 2.81 | 0.000 | 2.466 | 0.499 | 2.466 | 1.967 | 62 | 0.37 |
| 12 | 2.81 | 0.586 | 2.344 | 0.749 | 1.758 | 1.595 | 64 | 0.32 |
| 13 | 2.81 | 0.683 | 2.118 | 0.336 | 1.435 | 1.782 | 71 | 0.31 |
| 14 | 2.81 | 1.285 | 2.714 | 0.749 | 1.429 | 1.965 | 61 | 0.35 |
| 15 | 2.82 | 0.382 | 2.436 | 1.286 | 2.054 | 1.150 | 61 | 0.29 |
| 16 | 2.82 | 1.284 | 3.141 | 1.232 | 1.857 | 1.910 | 75 | 0.29 |
| 17 | 2.82 | 0.000 | 2.395 | 0.336 | 2.395 | 2.059 | 78 | 0.35 |
| 18 | 2.82 | 1.240 | 3.116 | 1.232 | 1.876 | 1.884 | 53 | 0.33 |
| 19 | 2.82 | 0.000 | 2.457 | 0.381 | 2.457 | 2.076 | 66 | 0.36 |
| 20 | 2.82 | 0.683 | 2.767 | 1.232 | 2.085 | 1.535 | 73 | 0.32 |
| 21 | 2.82 | 0.730 | 2.784 | 1.286 | 2.054 | 1.499 | 64 | 0.34 |
| 22 | 2.83 | 0.730 | 2.776 | 1.240 | 2.046 | 1.536 | 61 | 0.31 |
| 23 | 2.83 | 1.232 | 2.766 | 0.710 | 1.534 | 2.056 | 70 | 0.32 |
| 24 | 2.83 | 0.000 | 2.388 | 0.177 | 2.388 | 2.211 | 67 | 0.34 |
| 25 | 2.83 | 0.000 | 2.126 | 0.391 | 2.126 | 1.734 | 79 | 0.39 |
| 26 | 2.83 | 0.749 | 2.776 | 0.500 | 2.027 | 2.276 | 67 | 0.35 |
| 27 | 2.84 | 0.000 | 2.418 | 0.749 | 2.418 | 1.669 | 78 | 0.39 |
| 28 | 2.84 | 0.683 | 2.758 | 0.392 | 2.076 | 2.366 | 73 | 0.41 |
| 29 | 2.84 | 0.000 | 2.118 | 0.258 | 2.118 | 1.860 | 51 | 0.37 |
| 30 | 2.84 | 0.499 | 2.495 | 0.381 | 1.996 | 2.114 | 53 | 0.29 |
| 31 | 2.84 | 0.392 | 2.435 | 0.258 | 2.044 | 2.177 | 65 | 0.39 |
| 32 | 2.84 | 0.392 | 2.445 | 0.336 | 2.053 | 2.109 | 50 | 0.35 |
| 33 | 2.85 | 0.000 | 2.444 | 0.586 | 2.443 | 1.857 | 63 | 0.34 |
| 34 | 2.85 | 0.683 | 3.171 | 0.710 | 2.488 | 2.461 | 55 | 0.40 |
| 35 | 2.86 | 1.285 | 2.852 | 0.499 | 1.567 | 2.352 | 64 | 0.28 |
| 36 | 2.87 | 1.240 | 3.560 | 1.285 | 2.320 | 2.275 | 76 | 0.30 |

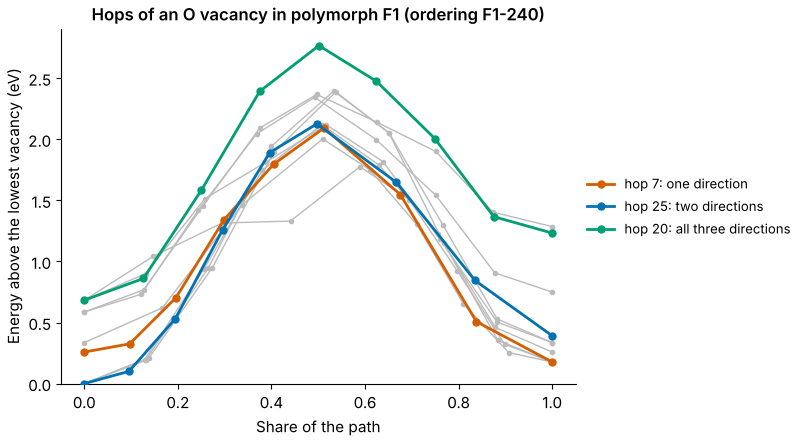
The energy along the ten lowest hops of an O vacancy in polymorph F1 (ordering F1-240), and 1 more that opens a way across, with a point for each image of the band. The coloured ones are those that first open a way across the crystal.

The ends also give a vacancy's energy on each kind of site. Where the lowest and highest differ, the vacancy can relax in more than one way.

| Atoms | Lowest end (eV) | Highest end (eV) |
| --- | --- | --- |
| 10, 11, 40 and 41 | 0.000 | 0.000 |
| 18 and 49 | 0.177 | 0.177 |
| 16 and 43 | 0.258 | 0.258 |
| 13 and 46 | 0.335 | 0.336 |
| 15 and 58 | 0.381 | 0.382 |
| 19 and 48 | 0.391 | 0.392 |
| 29 and 50 | 0.499 | 0.500 |
| 20 and 59 | 0.586 | 0.586 |
| 9, 12, 39 and 42 | 0.683 | 0.683 |
| 30 and 47 | 0.709 | 0.710 |
| 14 and 57 | 0.730 | 0.732 |
| 28 and 45 | 0.749 | 0.749 |
| 27 and 44 | 1.232 | 1.232 |
| 17 and 60 | 1.240 | 1.240 |
| 25, 26, 55 and 56 | 1.284 | 1.286 |

An easy hop may only rattle a vacancy between two sites. So the hops and their copies under the symmetry were added in order of their saddles, until they joined a site to its own image in another cell. That saddle, measured from the lowest vacancy, is the barrier to crossing the crystal.

| Crosses | Barrier (eV) | Set by hop |
| --- | --- | --- |
| along [1 0 0] | 2.092 | 7 |
| within the (0 0 1) planes | 2.126 | 25 |
| in all three directions | 2.767 | 20 |

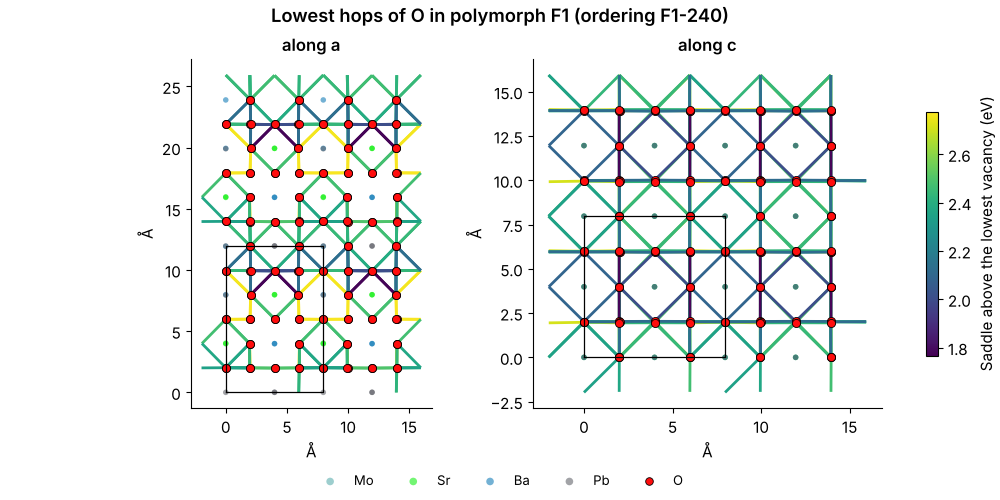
The O sites of polymorph F1 (ordering F1-240) (outlined) and the hops between them whose saddles lie at most 2.77 eV above the lowest vacancy, drawn as straight lines and coloured by that height. They cross the crystal in all three directions. The black outline is the smallest cell (a, b, c = 7.97, 7.97, 11.96 Å; α, β, γ = 90°, 90°, 90°), whose axes needn't be the conventional cell's. Hops that overlap in projection may lie at different depths.

A vacancy's strain and charge reach its images, so the limiting hops were found again in 3×3×2 cells (1080 sites, 23.9 Å wide). The largest of the changes in a hop's forward barrier, its backward barrier and its saddle's height above the band's lowest point is taken as the error, or 0.01 eV if it's less.

| Hop | The band's energies in the larger box (eV) | Forward and back there (eV) | In the first box (eV) |
| --- | --- | --- | --- |
| 7 | 0.000, 0.159, 0.894, 1.451, 1.857, 1.431, 0.822, 0.084, -0.091 | 1.857, 1.949 | 1.834, 1.916 |
| 20 | 0.000, 0.163, 0.910, 1.745, 2.123, 1.805, 1.398, 0.736, 0.598 | 2.123, 1.525 | 2.085, 1.535 |
| 25 | 0.000, 0.188, 0.939, 1.824, 2.183, 1.827, 1.417, 0.662, 0.449 | 2.183, 1.735 | 2.126, 1.734 |

An O vacancy crosses the crystal along [1 0 0] over 2.09 ± 0.03 eV, within the (0 0 1) planes over 2.13 ± 0.06 eV and in all three directions over 2.77 ± 0.04 eV. The error is the change in the limiting hop's own barrier in a larger box,
  though a way in more directions may need an earlier row's hop too, and share its error. It leaves out any change in that hop's height above the lowest vacancy, and the potential's own error.

With no vacancies put in, no diffusion of O through the framework was resolved in 40 ps at up to 1975 K.

#### Hops of a Ba vacancy

Taking out one Ba ion leaves a cell of charge -2, by the nominal charges, and that was given to the potential. The box was 2×2×1 cells, with 240 sites and a width of 12.0 Å. All energies are differences at one charge. In Pmm2 the cell's 4 Ba sites are of 4 kinds, with 4 distinct hops of up to 6.5 Å. All were calculated. A longer hop, or a way through another element's sites, can be easier, so the barriers below are upper bounds in that respect.

For each hop both ends were relaxed, and a band of seven images between them was relaxed with its highest image climbing to the saddle, until no nudged force was over 0.03 eV/Å. Each band follows, with the moving ion's fractional coordinates. Energies are measured from the lowest point of all the bands, which is the vacancy's lowest form and can lie between two sites. A band can settle on a ridge or fail to converge, so those that failed, and those within 0.25 eV of the highest crossing, were tried twice more from other starts. The lowest is kept.

Hop 1 takes the ion from the site of atom 37 in cell [−1 0 0] to that of atom 35. At the highest image its neighbours are O at 2.44, O at 2.45, O at 2.45, O at 2.46, Mo at 2.98, Mo at 2.98 Å. The tries that converged had saddles at 4.023, 4.023 and 4.023 eV.

| Path (Å) | x | y | z | Energy (eV) |
| --- | --- | --- | --- | --- |
| 0.00 | -0.493 | 0.500 | 0.333 | 0.000 |
| 0.61 | -0.454 | 0.500 | 0.332 | 0.312 |
| 1.21 | -0.393 | 0.500 | 0.332 | 1.504 |
| 1.83 | -0.324 | 0.500 | 0.332 | 3.163 |
| 2.44 | -0.249 | 0.500 | 0.332 | 4.023 |
| 3.03 | -0.178 | 0.500 | 0.331 | 3.206 |
| 3.62 | -0.110 | 0.500 | 0.331 | 1.612 |
| 4.23 | -0.048 | 0.500 | 0.332 | 0.363 |
| 4.84 | -0.007 | 0.500 | 0.333 | 0.008 |

Hop 2 takes the ion from the site of atom 24 in cell [0 0 0] to that of atom 6. At the highest image its neighbours are O at 2.30, O at 2.56, O at 2.56, O at 2.70, O at 2.70, Pb at 2.75 Å. The tries that converged had saddles at 8.936, 8.936 and 9.259 eV.

| Path (Å) | x | y | z | Energy (eV) |
| --- | --- | --- | --- | --- |
| 0.00 | 0.000 | 0.000 | 0.998 | 0.050 |
| 1.25 | 0.065 | 0.000 | 0.993 | 1.486 |
| 2.51 | 0.181 | 0.000 | 0.986 | 5.646 |
| 3.77 | 0.317 | 0.000 | 0.969 | 8.185 |
| 5.03 | 0.412 | 0.000 | 0.914 | 8.936 |
| 6.15 | 0.459 | 0.000 | 0.852 | 8.048 |
| 7.26 | 0.480 | 0.000 | 0.773 | 4.696 |
| 8.37 | 0.491 | 0.000 | 0.703 | 1.101 |
| 9.49 | 0.500 | 0.000 | 0.667 | 0.097 |

Hop 3 takes the ion from the site of atom 37 in cell [0 −1 0] to that of atom 6. At the highest image its neighbours are O at 2.25, O at 2.44, O at 2.44, O at 2.60, Sr at 2.66, Mo at 2.80 Å. The tries that converged had saddles at 9.905, 9.905 and 9.905 eV.

| Path (Å) | x | y | z | Energy (eV) |
| --- | --- | --- | --- | --- |
| 0.00 | 0.500 | -0.500 | 0.333 | 0.050 |
| 1.25 | 0.500 | -0.434 | 0.344 | 1.633 |
| 2.50 | 0.500 | -0.311 | 0.357 | 7.078 |
| 3.76 | 0.500 | -0.174 | 0.381 | 9.905 |
| 4.95 | 0.500 | -0.071 | 0.406 | 8.494 |
| 6.16 | 0.500 | -0.007 | 0.446 | 7.827 |
| 7.38 | 0.500 | -0.001 | 0.533 | 6.446 |
| 8.59 | 0.500 | -0.001 | 0.618 | 1.642 |
| 9.80 | 0.500 | 0.000 | 0.667 | 0.008 |

Hop 4 takes the ion from the site of atom 35 in cell [0 −1 1] to that of atom 24. At the highest image its neighbours are O at 2.30, O at 2.52, O at 2.52, O at 2.72, O at 2.72, O at 2.74 Å. The tries that converged had saddles at 9.032, 9.697 and 9.697 eV.

| Path (Å) | x | y | z | Energy (eV) |
| --- | --- | --- | --- | --- |
| 0.00 | 0.000 | -0.501 | 1.333 | 0.097 |
| 1.13 | 0.000 | -0.494 | 1.301 | 1.013 |
| 2.26 | 0.000 | -0.484 | 1.234 | 4.651 |
| 3.39 | 0.000 | -0.465 | 1.153 | 8.233 |
| 4.52 | 0.000 | -0.419 | 1.085 | 9.032 |
| 5.83 | 0.000 | -0.324 | 1.027 | 8.242 |
| 7.13 | 0.000 | -0.185 | 1.008 | 5.670 |
| 8.43 | 0.000 | -0.064 | 1.002 | 1.426 |
| 9.74 | 0.000 | 0.000 | 0.998 | 0.000 |

A hop's forward barrier is its saddle less its start, and its backward one the saddle less its end. The last column is the furthest that any other atom ends from where it began, which is large when the hop rearranges its surroundings.

| Hop | Length (Å) | Start (eV) | Saddle (eV) | End (eV) | Forward (eV) | Back (eV) | Steps | Others move (Å) |
| --- | --- | --- | --- | --- | --- | --- | --- | --- |
| 1 | 3.98 | 0.000 | 4.023 | 0.008 | 4.023 | 4.015 | 63 | 0.21 |
| 2 | 5.61 | 0.050 | 8.936 | 0.097 | 8.885 | 8.838 | 124 | 0.33 |
| 3 | 5.65 | 0.050 | 9.905 | 0.008 | 9.855 | 9.897 | 114 | 0.24 |
| 4 | 5.65 | 0.097 | 9.032 | 0.000 | 8.935 | 9.032 | 163 | 0.31 |

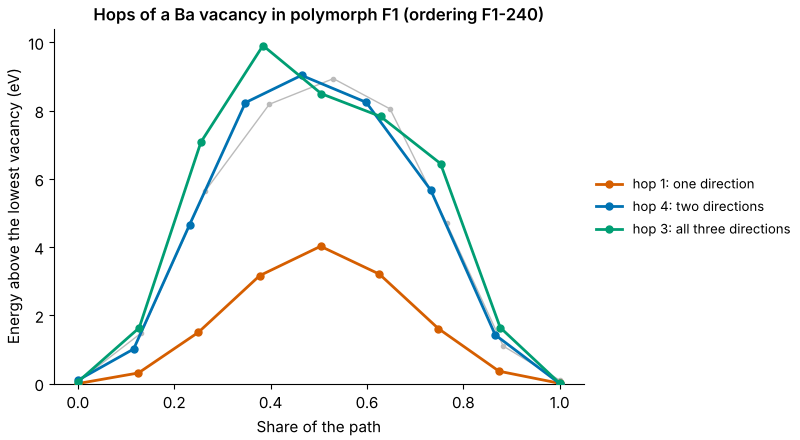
The energy along 4 hops of a Ba vacancy in polymorph F1 (ordering F1-240), with a point for each image of the band. The coloured ones are those that first open a way across the crystal.

The ends also give a vacancy's energy on each kind of site. Where the lowest and highest differ, the vacancy can relax in more than one way.

| Atoms | Lowest end (eV) | Highest end (eV) |
| --- | --- | --- |
| 35 | 0.000 | 0.000 |
| 37 | 0.008 | 0.008 |
| 6 | 0.050 | 0.050 |
| 24 | 0.097 | 0.097 |

An easy hop may only rattle a vacancy between two sites. So the hops and their copies under the symmetry were added in order of their saddles, until they joined a site to its own image in another cell. That saddle, measured from the lowest vacancy, is the barrier to crossing the crystal.

| Crosses | Barrier (eV) | Set by hop |
| --- | --- | --- |
| along [1 0 0] | 4.023 | 1 |
| within the (0 0 1) planes | 9.032 | 4 |
| in all three directions | 9.905 | 3 |

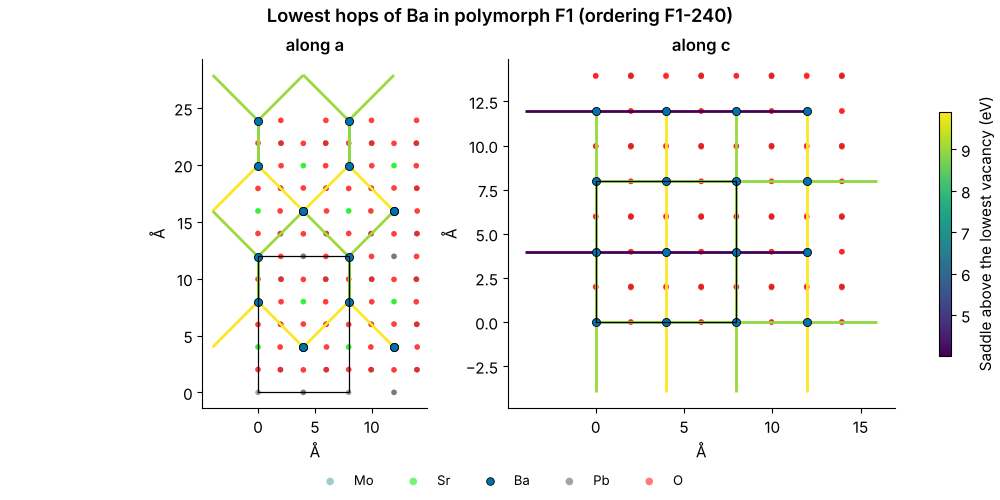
The Ba sites of polymorph F1 (ordering F1-240) (outlined) and the hops between them whose saddles lie at most 9.91 eV above the lowest vacancy, drawn as straight lines and coloured by that height. They cross the crystal in all three directions. The black outline is the smallest cell (a, b, c = 7.97, 7.97, 11.96 Å; α, β, γ = 90°, 90°, 90°), whose axes needn't be the conventional cell's. Hops that overlap in projection may lie at different depths.

A vacancy's strain and charge reach its images, so the limiting hops were found again in 3×3×2 cells (1080 sites, 23.9 Å wide). The largest of the changes in a hop's forward barrier, its backward barrier and its saddle's height above the band's lowest point is taken as the error, or 0.01 eV if it's less.

| Hop | The band's energies in the larger box (eV) | Forward and back there (eV) | In the first box (eV) |
| --- | --- | --- | --- |
| 1 | 0.000, 0.325, 1.526, 3.147, 3.964, 3.067, 1.421, 0.281, 0.008 | 3.964, 3.956 | 4.023, 4.015 |
| 3 | 0.000, 0.828, 4.277, 8.711, 10.011, 8.534, 7.180, 1.835, -0.048 | 10.011, 10.059 | 9.855, 9.897 |
| 4 | 0.000, 0.485, 2.747, 6.322, 8.456, 8.967, 7.633, 2.403, -0.097 | 8.967, 9.064 | 8.935, 9.032 |

A Ba vacancy crosses the crystal along [1 0 0] over 4.02 ± 0.06 eV, within the (0 0 1) planes over 9.03 ± 0.03 eV and in all three directions over 9.91 ± 0.16 eV. The error is the change in the limiting hop's own barrier in a larger box,
  though a way in more directions may need an earlier row's hop too, and share its error. It leaves out any change in that hop's height above the lowest vacancy, and the potential's own error.

With no vacancies put in, no diffusion of Ba through the framework was resolved in 40 ps at up to 1975 K.

#### Hops of an Sr vacancy

Taking out one Sr ion leaves a cell of charge -2, by the nominal charges, and that was given to the potential. The box was 2×2×1 cells, with 240 sites and a width of 12.0 Å. All energies are differences at one charge. In Pmm2 the cell's 4 Sr sites are of 4 kinds, with 4 distinct hops of up to 6.5 Å. All were calculated. A longer hop, or a way through another element's sites, can be easier, so the barriers below are upper bounds in that respect.

For each hop both ends were relaxed, and a band of seven images between them was relaxed with its highest image climbing to the saddle, until no nudged force was over 0.03 eV/Å. Each band follows, with the moving ion's fractional coordinates. Energies are measured from the lowest point of all the bands, which is the vacancy's lowest form and can lie between two sites. A band can settle on a ridge or fail to converge, so those that failed, and those within 0.25 eV of the highest crossing, were tried twice more from other starts. The lowest is kept.

Hop 1 takes the ion from the site of atom 38 in cell [−1 0 0] to that of atom 36. At the highest image its neighbours are O at 2.30, O at 2.32, O at 2.32, O at 2.34, Mo at 2.94, Mo at 2.94 Å. The tries that converged had saddles at 2.998, 2.998 and 2.998 eV.

| Path (Å) | x | y | z | Energy (eV) |
| --- | --- | --- | --- | --- |
| 0.00 | -0.490 | 0.500 | 0.667 | 0.121 |
| 0.47 | -0.453 | 0.500 | 0.670 | 0.263 |
| 0.94 | -0.405 | 0.500 | 0.672 | 0.785 |
| 1.40 | -0.355 | 0.500 | 0.673 | 1.641 |
| 1.86 | -0.302 | 0.500 | 0.673 | 2.573 |
| 2.30 | -0.248 | 0.500 | 0.673 | 2.998 |
| 3.07 | -0.156 | 0.500 | 0.673 | 1.862 |
| 3.82 | -0.073 | 0.500 | 0.671 | 0.415 |
| 4.55 | -0.009 | 0.500 | 0.667 | 0.000 |

Hop 2 takes the ion from the site of atom 7 in cell [0 0 0] to that of atom 5. At the highest image its neighbours are O at 2.29, O at 2.29, O at 2.31, O at 2.32, Mo at 2.97, Mo at 2.97 Å. The tries that converged had saddles at 3.112, 3.112 and 3.112 eV.

| Path (Å) | x | y | z | Energy (eV) |
| --- | --- | --- | --- | --- |
| 0.00 | 0.009 | 0.000 | 0.336 | 0.056 |
| 0.57 | 0.059 | 0.000 | 0.333 | 0.301 |
| 1.15 | 0.119 | 0.000 | 0.331 | 1.175 |
| 1.70 | 0.183 | 0.000 | 0.331 | 2.426 |
| 2.25 | 0.250 | 0.000 | 0.332 | 3.112 |
| 2.83 | 0.320 | 0.000 | 0.333 | 2.380 |
| 3.41 | 0.385 | 0.000 | 0.334 | 1.089 |
| 3.97 | 0.444 | 0.000 | 0.333 | 0.278 |
| 4.53 | 0.491 | 0.000 | 0.333 | 0.065 |

Hop 3 takes the ion from the site of atom 36 in cell [0 −1 0] to that of atom 7. At the highest image its neighbours are O at 2.17, O at 2.46, O at 2.46, O at 2.55, O at 2.55, Pb at 2.66 Å. The tries that converged had saddles at 7.961, 7.961 and 9.969 eV.

| Path (Å) | x | y | z | Energy (eV) |
| --- | --- | --- | --- | --- |
| 0.00 | 0.000 | -0.498 | 0.667 | 0.065 |
| 1.14 | 0.000 | -0.427 | 0.663 | 0.986 |
| 2.28 | 0.000 | -0.313 | 0.658 | 4.550 |
| 3.42 | 0.000 | -0.192 | 0.645 | 7.124 |
| 4.55 | 0.000 | -0.111 | 0.609 | 7.961 |
| 5.76 | 0.000 | -0.030 | 0.546 | 7.031 |
| 6.97 | 0.000 | -0.007 | 0.459 | 4.738 |
| 8.16 | 0.000 | -0.002 | 0.386 | 1.203 |
| 9.35 | 0.000 | -0.001 | 0.337 | 0.121 |

Hop 4 takes the ion from the site of atom 38 in cell [0 −1 0] to that of atom 5. At the highest image its neighbours are O at 2.13, O at 2.42, O at 2.42, O at 2.64, O at 2.64, Ba at 2.65 Å.

| Path (Å) | x | y | z | Energy (eV) |
| --- | --- | --- | --- | --- |
| 0.00 | 0.500 | -0.499 | 0.668 | 0.057 |
| 1.03 | 0.500 | -0.435 | 0.660 | 1.050 |
| 2.05 | 0.500 | -0.343 | 0.652 | 4.577 |
| 3.07 | 0.500 | -0.236 | 0.639 | 8.603 |
| 4.08 | 0.500 | -0.142 | 0.612 | 10.008 |
| 5.30 | 0.500 | -0.042 | 0.556 | 8.662 |
| 6.53 | 0.500 | -0.014 | 0.473 | 6.085 |
| 7.75 | 0.500 | -0.002 | 0.393 | 1.407 |
| 8.95 | 0.500 | -0.001 | 0.333 | 0.000 |

A hop's forward barrier is its saddle less its start, and its backward one the saddle less its end. The last column is the furthest that any other atom ends from where it began, which is large when the hop rearranges its surroundings.

| Hop | Length (Å) | Start (eV) | Saddle (eV) | End (eV) | Forward (eV) | Back (eV) | Steps | Others move (Å) |
| --- | --- | --- | --- | --- | --- | --- | --- | --- |
| 1 | 3.98 | 0.121 | 2.998 | 0.000 | 2.877 | 2.998 | 53 | 0.17 |
| 2 | 3.98 | 0.056 | 3.112 | 0.065 | 3.056 | 3.047 | 64 | 0.20 |
| 3 | 5.62 | 0.065 | 7.961 | 0.121 | 7.896 | 7.840 | 129 | 0.32 |
| 4 | 5.65 | 0.057 | 10.008 | 0.000 | 9.951 | 10.008 | 91 | 0.24 |

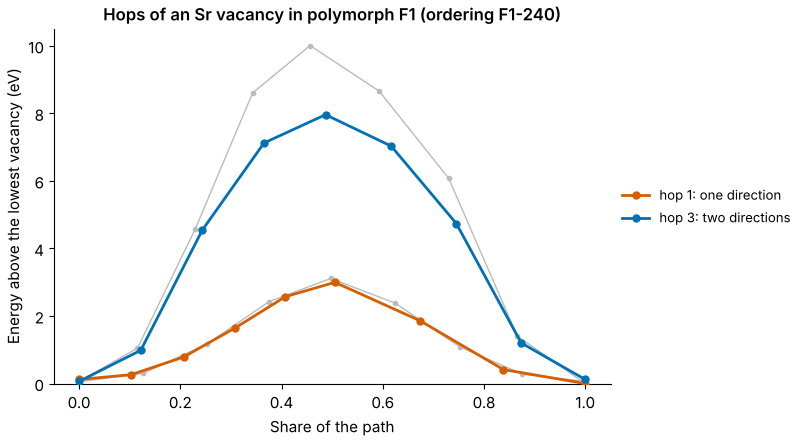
The energy along 4 hops of an Sr vacancy in polymorph F1 (ordering F1-240), with a point for each image of the band. The coloured ones are those that first open a way across the crystal.

The ends also give a vacancy's energy on each kind of site. Where the lowest and highest differ, the vacancy can relax in more than one way.

| Atoms | Lowest end (eV) | Highest end (eV) |
| --- | --- | --- |
| 38 | 0.000 | 0.000 |
| 5 | 0.056 | 0.057 |
| 7 | 0.065 | 0.065 |
| 36 | 0.121 | 0.121 |

An easy hop may only rattle a vacancy between two sites. So the hops and their copies under the symmetry were added in order of their saddles, until they joined a site to its own image in another cell. That saddle, measured from the lowest vacancy, is the barrier to crossing the crystal.

| Crosses | Barrier (eV) | Set by hop |
| --- | --- | --- |
| along [1 0 0] | 2.998 | 1 |
| within the (0 0 1) planes | 7.961 | 3 |

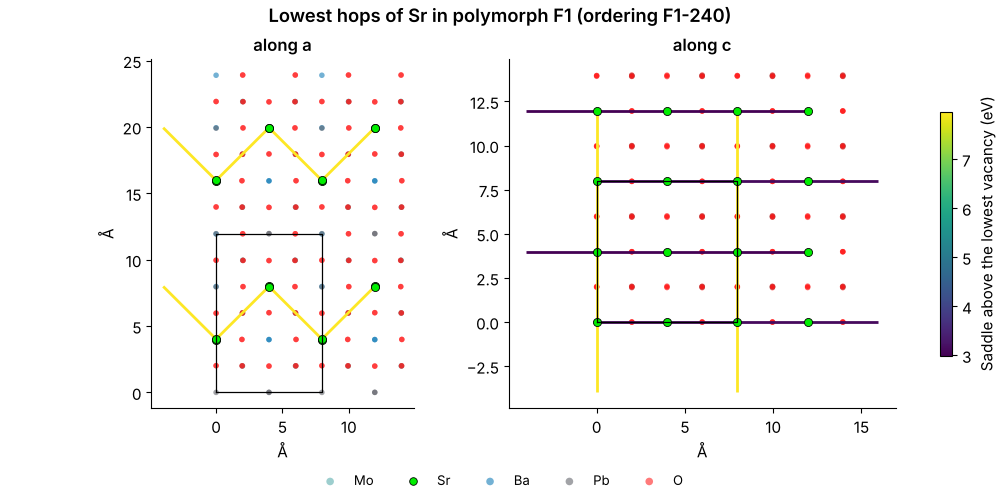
The Sr sites of polymorph F1 (ordering F1-240) (outlined) and the hops between them whose saddles lie at most 7.96 eV above the lowest vacancy, drawn as straight lines and coloured by that height. They cross the crystal within the (0 0 1) planes. The black outline is the smallest cell (a, b, c = 7.97, 7.97, 11.96 Å; α, β, γ = 90°, 90°, 90°), whose axes needn't be the conventional cell's. Hops that overlap in projection may lie at different depths.

A vacancy's strain and charge reach its images, so the limiting hops were found again in 3×3×2 cells (1080 sites, 23.9 Å wide). The largest of the changes in a hop's forward barrier, its backward barrier and its saddle's height above the band's lowest point is taken as the error, or 0.01 eV if it's less.

| Hop | The band's energies in the larger box (eV) | Forward and back there (eV) | In the first box (eV) |
| --- | --- | --- | --- |
| 1 | 0.000, 0.208, 0.958, 2.111, 2.809, 2.153, 0.921, 0.102, -0.121 | 2.809, 2.930 | 2.877, 2.998 |
| 3 | 0.000, 0.877, 4.390, 7.005, 7.908, 6.981, 4.394, 1.015, 0.060 | 7.908, 7.848 | 7.896, 7.840 |

An Sr vacancy crosses the crystal along [1 0 0] over 3.00 ± 0.07 eV and within the (0 0 1) planes over 7.96 ± 0.01 eV. The error is the change in the limiting hop's own barrier in a larger box,
  though a way in more directions may need an earlier row's hop too, and share its error. It leaves out any change in that hop's height above the lowest vacancy, and the potential's own error. No chain of the hops tried crosses it in the third direction.

With no vacancies put in, no diffusion of Sr through the framework was resolved in 40 ps at up to 1975 K.

#### Hops of a Pb vacancy

Taking out one Pb ion leaves a cell of charge -2, by the nominal charges, and that was given to the potential. The box was 2×2×1 cells, with 240 sites and a width of 12.0 Å. All energies are differences at one charge. In Pmm2 the cell's 4 Pb sites are of 4 kinds, with 5 distinct hops of up to 6.5 Å. All were calculated. A longer hop, or a way through another element's sites, can be easier, so the barriers below are upper bounds in that respect.

For each hop both ends were relaxed, and a band of seven images between them was relaxed with its highest image climbing to the saddle, until no nudged force was over 0.03 eV/Å. Each band follows, with the moving ion's fractional coordinates. Energies are measured from the lowest point of all the bands, which is the vacancy's lowest form and can lie between two sites. A band can settle on a ridge or fail to converge, so those that failed, and those within 0.25 eV of the highest crossing, were tried twice more from other starts. The lowest is kept.

Hop 1 takes the ion from the site of atom 54 in cell [−1 0 0] to that of atom 53. At the highest image its neighbours are O at 2.35, O at 2.39, O at 2.41, O at 2.41, Mo at 2.89, Mo at 2.89 Å. The tries that converged had saddles at 2.812, 2.813 and 2.812 eV.

| Path (Å) | x | y | z | Energy (eV) |
| --- | --- | --- | --- | --- |
| 0.00 | -0.477 | 0.500 | 0.001 | 0.041 |
| 0.53 | -0.430 | 0.500 | -0.002 | 0.167 |
| 1.06 | -0.378 | 0.500 | -0.005 | 0.862 |
| 1.61 | -0.320 | 0.500 | -0.008 | 2.108 |
| 2.16 | -0.255 | 0.500 | -0.009 | 2.812 |
| 2.71 | -0.189 | 0.500 | -0.007 | 2.095 |
| 3.26 | -0.130 | 0.500 | -0.005 | 0.951 |
| 3.83 | -0.076 | 0.500 | -0.002 | 0.270 |
| 4.40 | -0.025 | 0.500 | 0.001 | 0.145 |

Hop 2 takes the ion from the site of atom 54 in cell [0 −1 0] to that of atom 23. At the highest image its neighbours are O at 2.37, O at 2.37, O at 2.41, O at 2.41, Mo at 2.95, Mo at 2.95 Å. The tries that converged had saddles at 2.827, 2.827 and 2.828 eV.

| Path (Å) | x | y | z | Energy (eV) |
| --- | --- | --- | --- | --- |
| 0.00 | 0.500 | -0.477 | 0.001 | 0.039 |
| 0.54 | 0.500 | -0.429 | 0.000 | 0.163 |
| 1.08 | 0.500 | -0.376 | 0.000 | 0.876 |
| 1.62 | 0.500 | -0.318 | 0.000 | 2.135 |
| 2.16 | 0.500 | -0.254 | -0.001 | 2.827 |
| 2.72 | 0.500 | -0.188 | -0.001 | 2.098 |
| 3.27 | 0.500 | -0.129 | -0.002 | 0.926 |
| 3.82 | 0.500 | -0.075 | -0.001 | 0.268 |
| 4.35 | 0.500 | -0.025 | 0.002 | 0.145 |

Hop 3 takes the ion from the site of atom 53 in cell [0 −1 0] to that of atom 23. At the highest image its neighbours are O at 2.24, O at 2.40, O at 2.48, O at 2.66, Mo at 2.67, Pb at 2.69 Å.

| Path (Å) | x | y | z | Energy (eV) |
| --- | --- | --- | --- | --- |
| 0.00 | 0.010 | -0.493 | 0.001 | 0.039 |
| 0.99 | 0.070 | -0.487 | -0.001 | 0.471 |
| 1.98 | 0.147 | -0.473 | -0.004 | 2.790 |
| 2.97 | 0.245 | -0.455 | -0.005 | 5.625 |
| 3.96 | 0.343 | -0.426 | -0.004 | 6.521 |
| 5.34 | 0.468 | -0.371 | 0.001 | 5.433 |
| 6.72 | 0.499 | -0.268 | 0.000 | 4.876 |
| 8.10 | 0.500 | -0.120 | -0.001 | 1.208 |
| 9.48 | 0.493 | -0.011 | 0.002 | 0.039 |

Hop 4 takes the ion from the site of atom 23 in cell [−1 0 1] to that of atom 8. At the highest image its neighbours are O at 2.03, O at 2.63, O at 2.63, O at 2.65, O at 2.65, Mo at 2.65 Å.

| Path (Å) | x | y | z | Energy (eV) |
| --- | --- | --- | --- | --- |
| 0.00 | -0.494 | 0.002 | 0.997 | 0.001 |
| 1.00 | -0.469 | 0.000 | 0.948 | 0.834 |
| 2.01 | -0.440 | 0.000 | 0.896 | 3.989 |
| 3.03 | -0.410 | 0.000 | 0.829 | 7.794 |
| 4.04 | -0.372 | 0.000 | 0.762 | 9.333 |
| 5.14 | -0.304 | 0.000 | 0.702 | 8.256 |
| 6.23 | -0.194 | 0.000 | 0.686 | 5.644 |
| 7.33 | -0.093 | 0.000 | 0.677 | 1.168 |
| 8.43 | -0.003 | 0.000 | 0.670 | 0.038 |

Hop 5 takes the ion from the site of atom 53 in cell [0 −1 1] to that of atom 8. At the highest image its neighbours are O at 2.05, O at 2.60, O at 2.60, Mo at 2.60, Mo at 2.60, O at 2.72 Å.

| Path (Å) | x | y | z | Energy (eV) |
| --- | --- | --- | --- | --- |
| 0.00 | 0.000 | -0.495 | 0.998 | 0.000 |
| 1.08 | 0.000 | -0.418 | 0.985 | 0.958 |
| 2.16 | 0.000 | -0.327 | 0.968 | 4.491 |
| 3.25 | 0.000 | -0.217 | 0.948 | 7.692 |
| 4.34 | 0.000 | -0.139 | 0.893 | 8.907 |
| 5.31 | 0.000 | -0.098 | 0.827 | 7.267 |
| 6.30 | 0.000 | -0.067 | 0.763 | 3.600 |
| 7.28 | 0.000 | -0.037 | 0.714 | 0.815 |
| 8.25 | 0.000 | -0.003 | 0.670 | 0.040 |

A hop's forward barrier is its saddle less its start, and its backward one the saddle less its end. The last column is the furthest that any other atom ends from where it began, which is large when the hop rearranges its surroundings.

| Hop | Length (Å) | Start (eV) | Saddle (eV) | End (eV) | Forward (eV) | Back (eV) | Steps | Others move (Å) |
| --- | --- | --- | --- | --- | --- | --- | --- | --- |
| 1 | 3.98 | 0.041 | 2.812 | 0.145 | 2.772 | 2.668 | 63 | 0.21 |
| 2 | 3.99 | 0.039 | 2.827 | 0.145 | 2.788 | 2.682 | 60 | 0.19 |
| 3 | 5.64 | 0.039 | 6.521 | 0.039 | 6.482 | 6.481 | 115 | 0.27 |
| 4 | 5.65 | 0.001 | 9.333 | 0.038 | 9.332 | 9.294 | 124 | 0.17 |
| 5 | 5.66 | 0.000 | 8.907 | 0.040 | 8.907 | 8.868 | 99 | 0.17 |

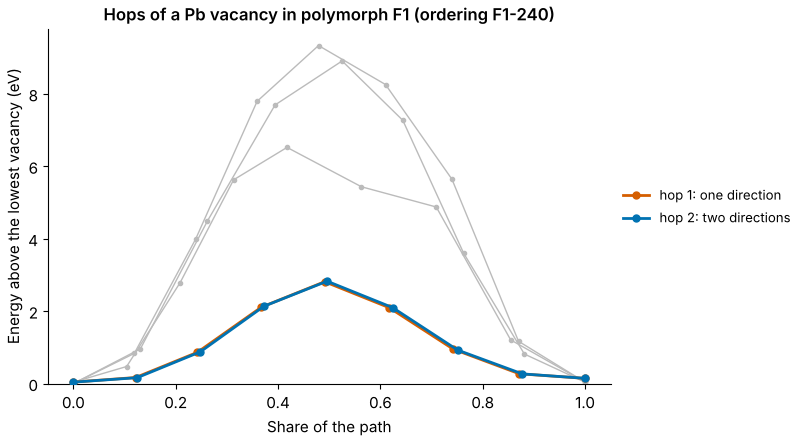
The energy along 5 hops of a Pb vacancy in polymorph F1 (ordering F1-240), with a point for each image of the band. The coloured ones are those that first open a way across the crystal.

The ends also give a vacancy's energy on each kind of site. Where the lowest and highest differ, the vacancy can relax in more than one way.

| Atoms | Lowest end (eV) | Highest end (eV) |
| --- | --- | --- |
| 8 | 0.000 | 0.001 |
| 23 | 0.038 | 0.039 |
| 53 | 0.039 | 0.041 |
| 54 | 0.145 | 0.145 |

An easy hop may only rattle a vacancy between two sites. So the hops and their copies under the symmetry were added in order of their saddles, until they joined a site to its own image in another cell. That saddle, measured from the lowest vacancy, is the barrier to crossing the crystal.

| Crosses | Barrier (eV) | Set by hop |
| --- | --- | --- |
| along [1 0 0] | 2.812 | 1 |
| within the (0 0 1) planes | 2.827 | 2 |

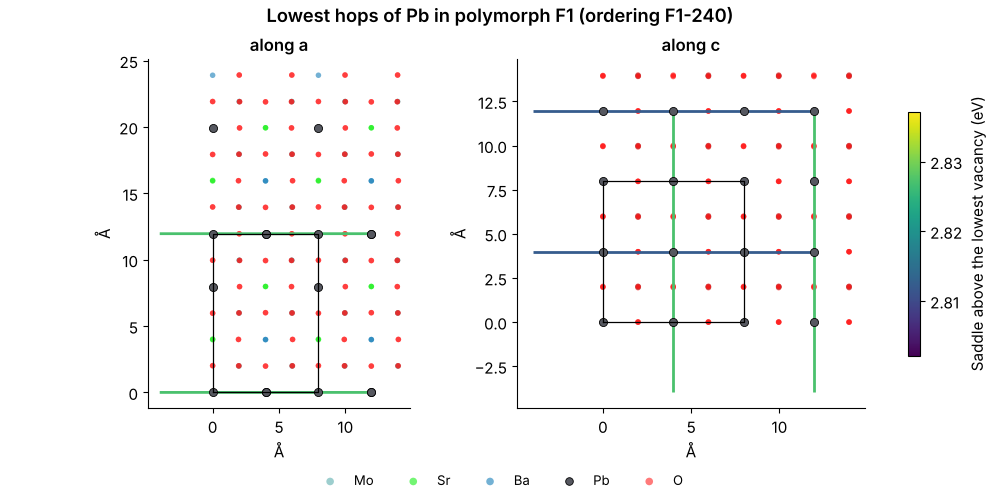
The Pb sites of polymorph F1 (ordering F1-240) (outlined) and the hops between them whose saddles lie at most 2.83 eV above the lowest vacancy, drawn as straight lines and coloured by that height. They cross the crystal within the (0 0 1) planes. The black outline is the smallest cell (a, b, c = 7.97, 7.97, 11.96 Å; α, β, γ = 90°, 90°, 90°), whose axes needn't be the conventional cell's. Hops that overlap in projection may lie at different depths.

A vacancy's strain and charge reach its images, so the limiting hops were found again in 3×3×2 cells (1080 sites, 23.9 Å wide). The largest of the changes in a hop's forward barrier, its backward barrier and its saddle's height above the band's lowest point is taken as the error, or 0.01 eV if it's less.

| Hop | The band's energies in the larger box (eV) | Forward and back there (eV) | In the first box (eV) |
| --- | --- | --- | --- |
| 1 | 0.000, 0.131, 0.802, 2.015, 2.719, 1.962, 0.841, 0.223, 0.106 | 2.719, 2.613 | 2.772, 2.668 |
| 2 | 0.000, 0.097, 0.734, 1.967, 2.731, 2.001, 0.844, 0.225, 0.104 | 2.731, 2.627 | 2.788, 2.682 |

A Pb vacancy crosses the crystal along [1 0 0] over 2.81 ± 0.05 eV and within the (0 0 1) planes over 2.83 ± 0.06 eV. The error is the change in the limiting hop's own barrier in a larger box,
  though a way in more directions may need an earlier row's hop too, and share its error. It leaves out any change in that hop's height above the lowest vacancy, and the potential's own error. No chain of the hops tried crosses it in the third direction.

With no vacancies put in, no diffusion of Pb through the framework was resolved in 40 ps at up to 1975 K.

No run with vacancies was made.

### Ordering F1-34

#### The cell

The hops below are between the numbered atoms of the cell as the potential relaxed it.

Relaxed again in the learned potential, the cell has 60 atoms, with a = 7.969, b = 7.974 and c = 11.955 Å, α = 90.0°, β = 90.0° and γ = 90.0°. Its volume is 12.661 Å³ per atom, 0.8% less than in r²SCAN+rVV10. This is the smallest cell with its shortest edges, and all directions below refer to it.

(This table is printed above, under “Molecular dynamics of BaSrMo3PbO9, polymorph F1”.)

#### Hops of an O vacancy

Taking out one O ion leaves a cell of charge +2, by the nominal charges, and that was given to the potential. The box was 2×2×1 cells, with 240 sites and a width of 12.0 Å. All energies are differences at one charge. In Pmm2 the cell's 36 O sites are of 15 kinds, with 309 distinct hops of up to 6.5 Å. The shortest, and any others needed to join the sites, were calculated, 36 in all. A longer hop, or a way through another element's sites, can be easier, so the barriers below are upper bounds in that respect.

For each hop both ends were relaxed, and a band of seven images between them was relaxed with its highest image climbing to the saddle, until no nudged force was over 0.03 eV/Å. Each band follows, with the moving ion's fractional coordinates. Energies are measured from the lowest point of all the bands, which is the vacancy's lowest form and can lie between two sites. A band can settle on a ridge or fail to converge, so those that failed, and those within 0.25 eV of the highest crossing, were tried twice more from other starts. The lowest is kept.

Hop 1 takes the ion from the site of atom 29 in cell [0 0 0] to that of atom 25. At the highest image its neighbours are Mo at 1.84, Sr at 2.39, Sr at 2.39, O at 2.67, O at 2.68, O at 2.76 Å. The tries that converged had saddles at 1.893, 1.892 and 1.892 eV.

| Path (Å) | x | y | z | Energy (eV) |
| --- | --- | --- | --- | --- |
| 0.00 | 0.497 | 0.752 | 0.808 | 0.073 |
| 0.54 | 0.497 | 0.751 | 0.807 | 0.231 |
| 1.08 | 0.497 | 0.751 | 0.808 | 0.360 |
| 1.64 | 0.489 | 0.750 | 0.779 | 0.903 |
| 2.19 | 0.471 | 0.749 | 0.743 | 1.473 |
| 2.75 | 0.426 | 0.750 | 0.714 | 1.892 |
| 3.33 | 0.380 | 0.751 | 0.684 | 1.443 |
| 3.92 | 0.321 | 0.750 | 0.671 | 0.758 |
| 4.49 | 0.274 | 0.754 | 0.667 | 0.375 |

Hop 2 takes the ion from the site of atom 46 in cell [0 1 0] to that of atom 18. At the highest image its neighbours are Mo at 1.86, Pb at 2.33, Sr at 2.40, O at 2.65, Mo at 2.71, O at 2.74 Å. The tries that converged had saddles at 2.211, 2.211 and 2.210 eV.

| Path (Å) | x | y | z | Energy (eV) |
| --- | --- | --- | --- | --- |
| 0.00 | 0.258 | 1.003 | 0.170 | 0.001 |
| 0.50 | 0.289 | 0.998 | 0.171 | 0.177 |
| 1.00 | 0.340 | 0.983 | 0.170 | 0.950 |
| 1.50 | 0.388 | 0.950 | 0.170 | 1.831 |
| 2.00 | 0.434 | 0.914 | 0.170 | 2.210 |
| 2.51 | 0.474 | 0.870 | 0.169 | 1.894 |
| 3.01 | 0.492 | 0.822 | 0.169 | 1.304 |
| 3.49 | 0.500 | 0.777 | 0.169 | 0.652 |
| 3.98 | 0.502 | 0.753 | 0.169 | 0.528 |

Hop 3 takes the ion from the site of atom 55 in cell [0 0 0] to that of atom 15. At the highest image its neighbours are Mo at 1.85, Sr at 2.39, Sr at 2.39, O at 2.65, O at 2.69, O at 2.76 Å. The tries that converged had saddles at 1.883, 1.883 and 1.883 eV.

| Path (Å) | x | y | z | Energy (eV) |
| --- | --- | --- | --- | --- |
| 0.00 | 0.747 | 0.227 | 0.667 | 0.390 |
| 0.45 | 0.750 | 0.197 | 0.670 | 0.566 |
| 0.91 | 0.751 | 0.148 | 0.678 | 1.181 |
| 1.37 | 0.750 | 0.106 | 0.691 | 1.566 |
| 1.82 | 0.751 | 0.071 | 0.715 | 1.883 |
| 2.46 | 0.752 | 0.023 | 0.750 | 1.399 |
| 3.08 | 0.750 | 0.006 | 0.792 | 0.607 |
| 3.72 | 0.749 | 0.002 | 0.804 | 0.285 |
| 4.36 | 0.749 | 0.002 | 0.807 | 0.073 |

Hop 4 takes the ion from the site of atom 25 in cell [0 0 0] to that of atom 17. At the highest image its neighbours are Mo at 1.84, Sr at 2.38, Sr at 2.39, O at 2.66, O at 2.69, O at 2.73 Å. The tries that converged had saddles at 1.940, 1.939 and 1.940 eV.

| Path (Å) | x | y | z | Energy (eV) |
| --- | --- | --- | --- | --- |
| 0.00 | 0.288 | 0.749 | 0.663 | 0.068 |
| 0.52 | 0.289 | 0.750 | 0.663 | 0.228 |
| 1.05 | 0.288 | 0.749 | 0.663 | 0.335 |
| 1.57 | 0.333 | 0.747 | 0.658 | 0.862 |
| 2.09 | 0.384 | 0.748 | 0.644 | 1.525 |
| 2.61 | 0.428 | 0.748 | 0.617 | 1.939 |
| 3.42 | 0.480 | 0.748 | 0.567 | 1.108 |
| 4.23 | 0.497 | 0.750 | 0.526 | 0.309 |
| 5.02 | 0.497 | 0.749 | 0.524 | 0.073 |

Hop 5 takes the ion from the site of atom 55 in cell [0 0 0] to that of atom 27. At the highest image its neighbours are Mo at 1.84, Sr at 2.39, Sr at 2.40, O at 2.63, Mo at 2.68, O at 2.72 Å. The tries that converged had saddles at 2.167, 2.167 and 2.167 eV.

| Path (Å) | x | y | z | Energy (eV) |
| --- | --- | --- | --- | --- |
| 0.00 | 0.750 | 0.214 | 0.665 | 0.541 |
| 0.70 | 0.749 | 0.212 | 0.665 | 0.771 |
| 1.40 | 0.750 | 0.208 | 0.664 | 0.934 |
| 2.07 | 0.754 | 0.144 | 0.653 | 1.766 |
| 2.75 | 0.755 | 0.084 | 0.624 | 2.167 |
| 3.40 | 0.755 | 0.037 | 0.583 | 1.571 |
| 4.05 | 0.755 | 0.007 | 0.538 | 0.535 |
| 4.70 | 0.753 | 0.002 | 0.526 | 0.271 |
| 5.36 | 0.751 | 0.001 | 0.527 | 0.073 |

Hop 6 takes the ion from the site of atom 60 in cell [0 0 0] to that of atom 44. At the highest image its neighbours are Mo at 1.84, Sr at 2.39, Sr at 2.41, O at 2.64, Mo at 2.68, O at 2.71 Å. The tries that converged had saddles at 2.171, 2.171 and 2.171 eV.

| Path (Å) | x | y | z | Energy (eV) |
| --- | --- | --- | --- | --- |
| 0.00 | 0.498 | 0.216 | 0.500 | 0.542 |
| 0.69 | 0.498 | 0.213 | 0.501 | 0.781 |
| 1.39 | 0.497 | 0.209 | 0.500 | 0.956 |
| 2.08 | 0.481 | 0.146 | 0.498 | 1.783 |
| 2.78 | 0.437 | 0.083 | 0.498 | 2.171 |
| 3.41 | 0.377 | 0.039 | 0.497 | 1.616 |
| 4.03 | 0.313 | 0.008 | 0.498 | 0.582 |
| 4.66 | 0.286 | 0.002 | 0.500 | 0.263 |
| 5.28 | 0.289 | 0.002 | 0.500 | 0.068 |

Hop 7 takes the ion from the site of atom 45 in cell [0 0 0] to that of atom 25. At the highest image its neighbours are Mo at 1.86, Pb at 2.35, Sr at 2.40, O at 2.70, O at 2.71, O at 2.74 Å. The tries that converged had saddles at 2.184, 2.184 and 2.184 eV.

| Path (Å) | x | y | z | Energy (eV) |
| --- | --- | --- | --- | --- |
| 0.00 | 0.249 | 0.501 | 0.815 | 0.073 |
| 0.60 | 0.251 | 0.500 | 0.812 | 0.286 |
| 1.22 | 0.252 | 0.503 | 0.800 | 0.638 |
| 1.83 | 0.252 | 0.522 | 0.760 | 1.721 |
| 2.45 | 0.250 | 0.564 | 0.723 | 2.184 |
| 2.96 | 0.250 | 0.611 | 0.698 | 1.768 |
| 3.48 | 0.250 | 0.661 | 0.676 | 0.923 |
| 4.01 | 0.251 | 0.717 | 0.667 | 0.254 |
| 4.54 | 0.252 | 0.747 | 0.665 | 0.100 |

Hop 8 takes the ion from the site of atom 26 in cell [−1 0 0] to that of atom 20. At the highest image its neighbours are Mo at 1.85, Pb at 2.36, Sr at 2.40, O at 2.70, O at 2.71, O at 2.73 Å. The tries that converged had saddles at 2.191, 2.191 and 2.190 eV.

| Path (Å) | x | y | z | Energy (eV) |
| --- | --- | --- | --- | --- |
| 0.00 | -0.249 | 0.751 | 0.665 | 0.110 |
| 0.52 | -0.217 | 0.752 | 0.668 | 0.269 |
| 1.05 | -0.163 | 0.751 | 0.676 | 0.925 |
| 1.58 | -0.110 | 0.751 | 0.697 | 1.753 |
| 2.10 | -0.063 | 0.752 | 0.723 | 2.190 |
| 2.70 | -0.022 | 0.753 | 0.759 | 1.732 |
| 3.30 | -0.003 | 0.752 | 0.798 | 0.655 |
| 3.88 | 0.000 | 0.751 | 0.811 | 0.279 |
| 4.48 | 0.000 | 0.749 | 0.814 | 0.073 |

Hop 9 takes the ion from the site of atom 17 in cell [0 0 0] to that of atom 9. At the highest image its neighbours are Mo at 1.85, Pb at 2.35, Sr at 2.40, O at 2.68, O at 2.73, O at 2.74 Å. The tries that converged had saddles at 2.543, 2.543 and 2.543 eV.

| Path (Å) | x | y | z | Energy (eV) |
| --- | --- | --- | --- | --- |
| 0.00 | 0.502 | 0.754 | 0.504 | 0.606 |
| 0.50 | 0.498 | 0.756 | 0.482 | 0.766 |
| 1.01 | 0.488 | 0.756 | 0.450 | 1.406 |
| 1.52 | 0.465 | 0.755 | 0.417 | 2.125 |
| 2.02 | 0.426 | 0.754 | 0.386 | 2.543 |
| 2.62 | 0.369 | 0.755 | 0.358 | 1.956 |
| 3.21 | 0.310 | 0.755 | 0.339 | 0.744 |
| 3.79 | 0.282 | 0.755 | 0.334 | 0.269 |
| 4.37 | 0.281 | 0.754 | 0.333 | 0.068 |

Hop 10 takes the ion from the site of atom 57 in cell [0 0 0] to that of atom 17. At the highest image its neighbours are Mo at 1.87, Pb at 2.32, Sr at 2.39, O at 2.71, O at 2.73, O at 2.74 Å. The tries that converged had saddles at 2.303, 2.304 and 2.303 eV.

| Path (Å) | x | y | z | Energy (eV) |
| --- | --- | --- | --- | --- |
| 0.00 | 0.275 | 0.502 | 0.504 | 0.068 |
| 0.60 | 0.278 | 0.501 | 0.503 | 0.267 |
| 1.21 | 0.298 | 0.504 | 0.502 | 0.593 |
| 1.81 | 0.356 | 0.525 | 0.501 | 1.726 |
| 2.42 | 0.410 | 0.566 | 0.501 | 2.303 |
| 2.94 | 0.450 | 0.613 | 0.501 | 1.870 |
| 3.47 | 0.483 | 0.664 | 0.502 | 1.007 |
| 3.98 | 0.497 | 0.717 | 0.503 | 0.339 |
| 4.49 | 0.501 | 0.751 | 0.504 | 0.181 |

Hop 11 takes the ion from the site of atom 18 in cell [0 0 0] to that of atom 9. At the highest image its neighbours are Mo at 1.86, Pb at 2.36, Sr at 2.40, O at 2.65, Mo at 2.71, O at 2.74 Å. The tries that converged had saddles at 2.189, 2.190 and 2.190 eV.

| Path (Å) | x | y | z | Energy (eV) |
| --- | --- | --- | --- | --- |
| 0.00 | 0.502 | 0.755 | 0.166 | 0.606 |
| 0.47 | 0.499 | 0.755 | 0.184 | 0.735 |
| 0.96 | 0.492 | 0.755 | 0.215 | 1.378 |
| 1.46 | 0.474 | 0.754 | 0.247 | 1.908 |
| 1.95 | 0.434 | 0.755 | 0.276 | 2.189 |
| 2.42 | 0.390 | 0.755 | 0.299 | 1.847 |
| 2.89 | 0.346 | 0.755 | 0.320 | 1.037 |
| 3.38 | 0.295 | 0.756 | 0.332 | 0.240 |
| 3.88 | 0.260 | 0.755 | 0.336 | 0.001 |

Hop 12 takes the ion from the site of atom 30 in cell [1 0 0] to that of atom 26. At the highest image its neighbours are Mo at 1.85, Pb at 2.35, Sr at 2.40, O at 2.70, O at 2.73, O at 2.76 Å. The tries that converged had saddles at 2.585, 2.585 and 2.586 eV.

| Path (Å) | x | y | z | Energy (eV) |
| --- | --- | --- | --- | --- |
| 0.00 | 1.002 | 0.752 | 0.520 | 0.073 |
| 0.53 | 1.001 | 0.753 | 0.519 | 0.225 |
| 1.05 | 1.000 | 0.753 | 0.521 | 0.393 |
| 1.57 | 0.989 | 0.754 | 0.552 | 1.107 |
| 2.09 | 0.960 | 0.754 | 0.585 | 2.138 |
| 2.59 | 0.924 | 0.754 | 0.618 | 2.585 |
| 3.24 | 0.863 | 0.754 | 0.649 | 1.965 |
| 3.90 | 0.796 | 0.754 | 0.664 | 1.014 |
| 4.56 | 0.747 | 0.752 | 0.667 | 0.672 |

Hop 13 takes the ion from the site of atom 26 in cell [0 0 0] to that of atom 14. At the highest image its neighbours are Mo at 1.86, Pb at 2.34, Sr at 2.40, O at 2.71, O at 2.74, O at 2.75 Å. The tries that converged had saddles at 2.276, 2.276 and 2.276 eV.

| Path (Å) | x | y | z | Energy (eV) |
| --- | --- | --- | --- | --- |
| 0.00 | 0.745 | 0.748 | 0.667 | 0.181 |
| 0.50 | 0.745 | 0.711 | 0.663 | 0.378 |
| 1.01 | 0.746 | 0.658 | 0.653 | 1.041 |
| 1.51 | 0.746 | 0.609 | 0.631 | 1.862 |
| 2.01 | 0.747 | 0.564 | 0.606 | 2.276 |
| 2.64 | 0.746 | 0.523 | 0.569 | 1.658 |
| 3.27 | 0.745 | 0.502 | 0.528 | 0.536 |
| 3.89 | 0.743 | 0.500 | 0.518 | 0.264 |
| 4.49 | 0.741 | 0.501 | 0.516 | 0.073 |

Hop 14 takes the ion from the site of atom 58 in cell [0 0 0] to that of atom 50. At the highest image its neighbours are Mo at 1.85, Pb at 2.36, Sr at 2.39, O at 2.71, O at 2.71, O at 2.73 Å. The tries that converged had saddles at 2.499, 2.499 and 2.499 eV.

| Path (Å) | x | y | z | Energy (eV) |
| --- | --- | --- | --- | --- |
| 0.00 | 0.256 | -0.001 | 0.829 | 0.375 |
| 0.49 | 0.283 | 0.001 | 0.831 | 0.522 |
| 0.99 | 0.329 | 0.009 | 0.833 | 1.229 |
| 1.49 | 0.378 | 0.034 | 0.833 | 2.070 |
| 2.01 | 0.427 | 0.073 | 0.834 | 2.499 |
| 2.50 | 0.464 | 0.118 | 0.833 | 2.109 |
| 3.01 | 0.490 | 0.168 | 0.833 | 1.307 |
| 3.52 | 0.499 | 0.216 | 0.832 | 0.548 |
| 4.02 | 0.501 | 0.245 | 0.829 | 0.390 |

Hop 15 takes the ion from the site of atom 39 in cell [0 0 0] to that of atom 13. At the highest image its neighbours are Mo at 1.82, Sr at 2.36, Ba at 2.49, O at 2.74, O at 2.75, O at 2.76 Å. The tries that converged had saddles at 2.217, 2.217 and 2.217 eV.

| Path (Å) | x | y | z | Energy (eV) |
| --- | --- | --- | --- | --- |
| 0.00 | 0.744 | 0.235 | 0.334 | 0.528 |
| 0.42 | 0.740 | 0.206 | 0.330 | 0.686 |
| 0.85 | 0.736 | 0.159 | 0.320 | 1.345 |
| 1.28 | 0.735 | 0.118 | 0.302 | 1.957 |
| 1.70 | 0.734 | 0.081 | 0.280 | 2.217 |
| 2.16 | 0.735 | 0.044 | 0.255 | 1.929 |
| 2.60 | 0.736 | 0.019 | 0.227 | 1.396 |
| 3.03 | 0.740 | 0.006 | 0.195 | 0.767 |
| 3.49 | 0.745 | 0.001 | 0.174 | 0.606 |

Hop 16 takes the ion from the site of atom 59 in cell [1 0 0] to that of atom 28. At the highest image its neighbours are Mo at 1.87, Pb at 2.34, Pb at 2.34, O at 2.73, O at 2.73, O at 2.76 Å. The tries that converged had saddles at 2.620, 2.619 and 2.619 eV.

| Path (Å) | x | y | z | Energy (eV) |
| --- | --- | --- | --- | --- |
| 0.00 | 1.004 | 0.240 | 0.829 | 0.099 |
| 0.44 | 1.003 | 0.257 | 0.830 | 0.171 |
| 0.89 | 0.999 | 0.291 | 0.833 | 0.551 |
| 1.33 | 0.986 | 0.336 | 0.834 | 1.379 |
| 1.79 | 0.958 | 0.379 | 0.834 | 2.224 |
| 2.26 | 0.923 | 0.422 | 0.834 | 2.619 |
| 2.97 | 0.856 | 0.472 | 0.834 | 1.821 |
| 3.68 | 0.785 | 0.498 | 0.833 | 0.470 |
| 4.40 | 0.740 | 0.503 | 0.829 | 0.109 |

Hop 17 takes the ion from the site of atom 47 in cell [1 0 0] to that of atom 27. At the highest image its neighbours are Mo at 1.83, Sr at 2.35, Ba at 2.49, O at 2.71, O at 2.74, O at 2.76 Å. The tries that converged had saddles at 2.538, 2.538 and 2.538 eV.

| Path (Å) | x | y | z | Energy (eV) |
| --- | --- | --- | --- | --- |
| 0.00 | 0.997 | 0.221 | 0.505 | 0.542 |
| 0.58 | 0.997 | 0.223 | 0.504 | 0.711 |
| 1.17 | 0.998 | 0.229 | 0.503 | 0.824 |
| 1.77 | 0.993 | 0.203 | 0.507 | 1.155 |
| 2.34 | 0.971 | 0.147 | 0.509 | 2.104 |
| 2.92 | 0.930 | 0.093 | 0.511 | 2.538 |
| 3.53 | 0.874 | 0.047 | 0.511 | 1.978 |
| 4.14 | 0.811 | 0.013 | 0.509 | 0.999 |
| 4.74 | 0.761 | 0.001 | 0.505 | 0.671 |

Hop 18 takes the ion from the site of atom 19 in cell [1 0 0] to that of atom 16. At the highest image its neighbours are Mo at 1.85, Pb at 2.33, Ba at 2.51, O at 2.68, O at 2.69, Mo at 2.74 Å. The tries that converged had saddles at 2.426, 2.426 and 2.426 eV.

| Path (Å) | x | y | z | Energy (eV) |
| --- | --- | --- | --- | --- |
| 0.00 | 1.003 | 0.746 | 0.169 | 0.072 |
| 0.41 | 1.000 | 0.725 | 0.167 | 0.191 |
| 0.82 | 0.990 | 0.690 | 0.163 | 0.693 |
| 1.23 | 0.970 | 0.647 | 0.161 | 1.486 |
| 1.64 | 0.941 | 0.608 | 0.160 | 2.151 |
| 2.06 | 0.910 | 0.569 | 0.159 | 2.426 |
| 2.68 | 0.852 | 0.524 | 0.160 | 1.982 |
| 3.30 | 0.790 | 0.504 | 0.164 | 1.006 |
| 3.94 | 0.748 | 0.498 | 0.169 | 0.613 |

Hop 19 takes the ion from the site of atom 59 in cell [1 0 0] to that of atom 15. At the highest image its neighbours are Mo at 1.83, Sr at 2.34, Ba at 2.49, O at 2.69, O at 2.73, O at 2.79 Å. The tries that converged had saddles at 1.919, 1.919 and 1.919 eV.

| Path (Å) | x | y | z | Energy (eV) |
| --- | --- | --- | --- | --- |
| 0.00 | 0.999 | 0.230 | 0.829 | 0.391 |
| 0.45 | 0.995 | 0.208 | 0.827 | 0.561 |
| 0.91 | 0.983 | 0.163 | 0.824 | 1.233 |
| 1.36 | 0.962 | 0.122 | 0.824 | 1.627 |
| 1.82 | 0.924 | 0.087 | 0.823 | 1.919 |
| 2.26 | 0.886 | 0.052 | 0.823 | 1.607 |
| 2.71 | 0.844 | 0.025 | 0.825 | 0.940 |
| 3.16 | 0.797 | 0.009 | 0.828 | 0.272 |
| 3.62 | 0.769 | 0.001 | 0.829 | 0.110 |

Hop 20 takes the ion from the site of atom 39 in cell [0 0 0] to that of atom 27. At the highest image its neighbours are Mo at 1.83, Sr at 2.36, Ba at 2.49, O at 2.72, O at 2.74, O at 2.76 Å. The tries that converged had saddles at 2.502, 2.502 and 2.502 eV.

| Path (Å) | x | y | z | Energy (eV) |
| --- | --- | --- | --- | --- |
| 0.00 | 0.742 | 0.221 | 0.336 | 0.542 |
| 0.65 | 0.744 | 0.220 | 0.336 | 0.775 |
| 1.32 | 0.742 | 0.217 | 0.337 | 0.938 |
| 1.99 | 0.736 | 0.158 | 0.351 | 1.920 |
| 2.66 | 0.734 | 0.096 | 0.380 | 2.502 |
| 3.14 | 0.734 | 0.059 | 0.410 | 2.145 |
| 3.62 | 0.736 | 0.025 | 0.441 | 1.357 |
| 4.11 | 0.740 | 0.006 | 0.475 | 0.733 |
| 4.60 | 0.746 | 0.001 | 0.495 | 0.607 |

Hop 21 takes the ion from the site of atom 50 in cell [0 0 0] to that of atom 28. At the highest image its neighbours are Mo at 1.83, Sr at 2.35, Ba at 2.49, O at 2.69, O at 2.72, O at 2.78 Å. The tries that converged had saddles at 1.889, 1.888 and 1.888 eV.

| Path (Å) | x | y | z | Energy (eV) |
| --- | --- | --- | --- | --- |
| 0.00 | 0.502 | 0.271 | 0.829 | 0.100 |
| 0.45 | 0.509 | 0.298 | 0.828 | 0.263 |
| 0.90 | 0.524 | 0.345 | 0.825 | 0.936 |
| 1.36 | 0.551 | 0.388 | 0.823 | 1.570 |
| 1.81 | 0.587 | 0.426 | 0.823 | 1.888 |
| 2.27 | 0.622 | 0.464 | 0.824 | 1.580 |
| 2.74 | 0.665 | 0.484 | 0.824 | 1.197 |
| 3.20 | 0.710 | 0.495 | 0.827 | 0.523 |
| 3.65 | 0.729 | 0.499 | 0.829 | 0.374 |

Hop 22 takes the ion from the site of atom 19 in cell [0 0 1] to that of atom 10. At the highest image its neighbours are Mo at 1.85, Pb at 2.31, Ba at 2.51, O at 2.69, O at 2.79, O at 2.81 Å. The tries that converged had saddles at 2.534, 2.534 and 2.534 eV.

| Path (Å) | x | y | z | Energy (eV) |
| --- | --- | --- | --- | --- |
| 0.00 | -0.002 | 0.752 | 1.166 | 0.147 |
| 0.41 | 0.001 | 0.748 | 1.151 | 0.280 |
| 0.81 | 0.011 | 0.743 | 1.127 | 0.800 |
| 1.21 | 0.032 | 0.739 | 1.099 | 1.577 |
| 1.62 | 0.061 | 0.737 | 1.074 | 2.248 |
| 2.04 | 0.094 | 0.736 | 1.048 | 2.534 |
| 2.67 | 0.152 | 0.737 | 1.017 | 2.028 |
| 3.31 | 0.212 | 0.743 | 1.001 | 0.964 |
| 3.94 | 0.247 | 0.751 | 0.997 | 0.612 |

Hop 23 takes the ion from the site of atom 39 in cell [0 0 0] to that of atom 16. At the highest image its neighbours are Mo at 1.85, Pb at 2.31, Ba at 2.49, O at 2.69, O at 2.72, Mo at 2.75 Å. The tries that converged had saddles at 2.539, 2.539 and 2.539 eV.

| Path (Å) | x | y | z | Energy (eV) |
| --- | --- | --- | --- | --- |
| 0.00 | 0.749 | 0.252 | 0.335 | 0.072 |
| 0.49 | 0.747 | 0.286 | 0.331 | 0.317 |
| 0.98 | 0.743 | 0.336 | 0.320 | 1.174 |
| 1.47 | 0.741 | 0.383 | 0.298 | 2.124 |
| 1.97 | 0.740 | 0.430 | 0.273 | 2.539 |
| 2.45 | 0.739 | 0.469 | 0.246 | 2.195 |
| 2.92 | 0.742 | 0.489 | 0.215 | 1.543 |
| 3.40 | 0.747 | 0.498 | 0.185 | 0.787 |
| 3.89 | 0.751 | 0.502 | 0.168 | 0.607 |

Hop 24 takes the ion from the site of atom 18 in cell [0 0 1] to that of atom 10. At the highest image its neighbours are Mo at 1.86, Pb at 2.28, Ba at 2.50, O at 2.67, O at 2.76, O at 2.77 Å. The tries that converged had saddles at 2.254, 2.254 and 2.254 eV.

| Path (Å) | x | y | z | Energy (eV) |
| --- | --- | --- | --- | --- |
| 0.00 | 0.501 | 0.750 | 1.166 | 0.146 |
| 0.49 | 0.497 | 0.754 | 1.144 | 0.352 |
| 0.98 | 0.485 | 0.760 | 1.112 | 1.087 |
| 1.49 | 0.459 | 0.763 | 1.079 | 1.848 |
| 1.98 | 0.419 | 0.765 | 1.052 | 2.254 |
| 2.45 | 0.376 | 0.764 | 1.028 | 1.878 |
| 2.91 | 0.332 | 0.762 | 1.011 | 1.036 |
| 3.38 | 0.286 | 0.755 | 1.002 | 0.227 |
| 3.85 | 0.253 | 0.746 | 0.998 | 0.001 |

Hop 25 takes the ion from the site of atom 46 in cell [0 1 1] to that of atom 10. At the highest image its neighbours are Mo at 1.85, Pb at 2.30, Ba at 2.49, O at 2.67, O at 2.76, O at 2.81 Å. The tries that converged had saddles at 2.532, 2.532 and 2.531 eV.

| Path (Å) | x | y | z | Energy (eV) |
| --- | --- | --- | --- | --- |
| 0.00 | 0.251 | 1.002 | 1.166 | 0.147 |
| 0.52 | 0.252 | 0.997 | 1.143 | 0.385 |
| 1.03 | 0.257 | 0.980 | 1.109 | 1.200 |
| 1.54 | 0.259 | 0.946 | 1.076 | 2.130 |
| 2.03 | 0.261 | 0.908 | 1.046 | 2.531 |
| 2.52 | 0.262 | 0.865 | 1.020 | 2.179 |
| 3.00 | 0.259 | 0.819 | 1.006 | 1.421 |
| 3.46 | 0.253 | 0.776 | 1.000 | 0.682 |
| 3.91 | 0.247 | 0.750 | 0.998 | 0.528 |

Hop 26 takes the ion from the site of atom 40 in cell [0 0 −1] to that of atom 16. At the highest image its neighbours are Mo at 1.85, Pb at 2.29, Ba at 2.50, O at 2.67, O at 2.78, O at 2.80 Å. The tries that converged had saddles at 2.238, 2.238 and 2.238 eV.

| Path (Å) | x | y | z | Energy (eV) |
| --- | --- | --- | --- | --- |
| 0.00 | 0.748 | 0.254 | -0.002 | 0.072 |
| 0.63 | 0.758 | 0.299 | 0.005 | 0.521 |
| 1.25 | 0.764 | 0.361 | 0.024 | 1.675 |
| 1.87 | 0.766 | 0.416 | 0.054 | 2.238 |
| 2.28 | 0.765 | 0.451 | 0.077 | 1.964 |
| 2.69 | 0.763 | 0.476 | 0.102 | 1.408 |
| 3.08 | 0.759 | 0.491 | 0.129 | 0.725 |
| 3.46 | 0.753 | 0.498 | 0.152 | 0.260 |
| 3.85 | 0.746 | 0.501 | 0.167 | 0.147 |

Hop 27 takes the ion from the site of atom 49 in cell [0 0 0] to that of atom 16. At the highest image its neighbours are Mo at 1.85, Pb at 2.29, Ba at 2.50, O at 2.68, O at 2.73, O at 2.77 Å. The tries that converged had saddles at 2.186, 2.186 and 2.186 eV.

| Path (Å) | x | y | z | Energy (eV) |
| --- | --- | --- | --- | --- |
| 0.00 | 0.499 | 0.250 | 0.165 | 0.072 |
| 0.48 | 0.503 | 0.282 | 0.168 | 0.262 |
| 0.97 | 0.514 | 0.331 | 0.172 | 1.039 |
| 1.47 | 0.538 | 0.379 | 0.175 | 1.788 |
| 1.97 | 0.578 | 0.421 | 0.176 | 2.186 |
| 2.45 | 0.620 | 0.459 | 0.176 | 1.791 |
| 2.93 | 0.667 | 0.484 | 0.174 | 0.984 |
| 3.41 | 0.714 | 0.497 | 0.170 | 0.209 |
| 3.90 | 0.744 | 0.501 | 0.165 | 0.000 |

Hop 28 takes the ion from the site of atom 39 in cell [0 0 0] to that of atom 14. At the highest image its neighbours are Mo at 1.85, Pb at 2.30, Ba at 2.49, O at 2.68, O at 2.74, Mo at 2.79 Å. The tries that converged had saddles at 2.598, 2.598 and 2.598 eV.

| Path (Å) | x | y | z | Energy (eV) |
| --- | --- | --- | --- | --- |
| 0.00 | 0.748 | 0.251 | 0.333 | 0.181 |
| 0.66 | 0.744 | 0.301 | 0.342 | 0.664 |
| 1.32 | 0.740 | 0.367 | 0.367 | 1.925 |
| 1.98 | 0.738 | 0.429 | 0.399 | 2.598 |
| 2.38 | 0.738 | 0.462 | 0.421 | 2.337 |
| 2.77 | 0.740 | 0.482 | 0.446 | 1.816 |
| 3.16 | 0.743 | 0.494 | 0.471 | 1.100 |
| 3.53 | 0.746 | 0.500 | 0.492 | 0.693 |
| 3.89 | 0.747 | 0.502 | 0.504 | 0.606 |

Hop 29 takes the ion from the site of atom 40 in cell [0 0 0] to that of atom 28. At the highest image its neighbours are Mo at 1.85, Pb at 2.30, Ba at 2.50, O at 2.71, O at 2.78, O at 2.79 Å. The tries that converged had saddles at 2.213, 2.213 and 2.213 eV.

| Path (Å) | x | y | z | Energy (eV) |
| --- | --- | --- | --- | --- |
| 0.00 | 0.749 | 0.254 | 1.000 | 0.100 |
| 0.49 | 0.757 | 0.282 | 0.996 | 0.280 |
| 0.97 | 0.764 | 0.330 | 0.986 | 1.031 |
| 1.44 | 0.766 | 0.374 | 0.967 | 1.858 |
| 1.90 | 0.766 | 0.416 | 0.944 | 2.213 |
| 2.41 | 0.764 | 0.457 | 0.915 | 1.823 |
| 2.92 | 0.762 | 0.484 | 0.883 | 1.034 |
| 3.41 | 0.756 | 0.497 | 0.851 | 0.335 |
| 3.91 | 0.748 | 0.502 | 0.830 | 0.147 |

Hop 30 takes the ion from the site of atom 20 in cell [0 0 0] to that of atom 10. At the highest image its neighbours are Mo at 1.85, Pb at 2.30, Ba at 2.50, O at 2.71, O at 2.78, O at 2.78 Å. The tries that converged had saddles at 2.217, 2.217 and 2.217 eV.

| Path (Å) | x | y | z | Energy (eV) |
| --- | --- | --- | --- | --- |
| 0.00 | -0.002 | 0.753 | 0.830 | 0.146 |
| 0.51 | 0.003 | 0.744 | 0.851 | 0.348 |
| 1.00 | 0.016 | 0.738 | 0.884 | 1.069 |
| 1.50 | 0.044 | 0.736 | 0.915 | 1.842 |
| 1.99 | 0.083 | 0.734 | 0.943 | 2.217 |
| 2.47 | 0.127 | 0.734 | 0.968 | 1.838 |
| 2.96 | 0.173 | 0.736 | 0.986 | 0.988 |
| 3.44 | 0.220 | 0.743 | 0.996 | 0.273 |
| 3.91 | 0.246 | 0.751 | 1.000 | 0.110 |

Hop 31 takes the ion from the site of atom 48 in cell [1 0 0] to that of atom 13. At the highest image its neighbours are Mo at 1.81, Ba at 2.43, Ba at 2.45, O at 2.71, O at 2.76, O at 2.77 Å. The tries that converged had saddles at 2.543, 2.543 and 2.543 eV.

| Path (Å) | x | y | z | Energy (eV) |
| --- | --- | --- | --- | --- |
| 0.00 | 0.999 | 0.240 | 0.167 | 0.528 |
| 0.35 | 0.996 | 0.222 | 0.167 | 0.606 |
| 0.70 | 0.986 | 0.186 | 0.167 | 1.070 |
| 1.05 | 0.970 | 0.149 | 0.167 | 1.777 |
| 1.42 | 0.946 | 0.114 | 0.167 | 2.309 |
| 1.78 | 0.917 | 0.083 | 0.166 | 2.543 |
| 2.37 | 0.865 | 0.037 | 0.166 | 2.016 |
| 2.96 | 0.804 | 0.011 | 0.165 | 0.990 |
| 3.55 | 0.758 | 0.001 | 0.166 | 0.613 |

Hop 32 takes the ion from the site of atom 29 in cell [0 0 0] to that of atom 10. At the highest image its neighbours are Mo at 1.85, Pb at 2.30, Ba at 2.50, O at 2.69, O at 2.76, O at 2.81 Å. The tries that converged had saddles at 2.489, 2.489 and 2.489 eV.

| Path (Å) | x | y | z | Energy (eV) |
| --- | --- | --- | --- | --- |
| 0.00 | 0.502 | 0.748 | 0.831 | 0.146 |
| 0.54 | 0.497 | 0.754 | 0.852 | 0.337 |
| 1.07 | 0.481 | 0.761 | 0.887 | 1.074 |
| 1.61 | 0.446 | 0.763 | 0.921 | 2.029 |
| 2.14 | 0.405 | 0.764 | 0.953 | 2.489 |
| 2.59 | 0.364 | 0.764 | 0.977 | 2.163 |
| 3.05 | 0.321 | 0.761 | 0.991 | 1.372 |
| 3.51 | 0.279 | 0.755 | 0.998 | 0.568 |
| 3.98 | 0.254 | 0.747 | 1.000 | 0.375 |

Hop 33 takes the ion from the site of atom 19 in cell [1 0 0] to that of atom 12. At the highest image its neighbours are Mo at 1.81, Ba at 2.43, Ba at 2.44, O at 2.71, O at 2.77, O at 2.78 Å. The tries that converged had saddles at 2.592, 2.592 and 2.592 eV.

| Path (Å) | x | y | z | Energy (eV) |
| --- | --- | --- | --- | --- |
| 0.00 | 0.999 | 0.749 | 0.174 | 0.606 |
| 0.46 | 0.993 | 0.748 | 0.193 | 0.779 |
| 0.91 | 0.977 | 0.748 | 0.226 | 1.567 |
| 1.35 | 0.950 | 0.749 | 0.254 | 2.275 |
| 1.78 | 0.915 | 0.749 | 0.279 | 2.592 |
| 2.23 | 0.875 | 0.749 | 0.302 | 2.268 |
| 2.67 | 0.832 | 0.748 | 0.319 | 1.524 |
| 3.10 | 0.786 | 0.748 | 0.330 | 0.786 |
| 3.52 | 0.756 | 0.751 | 0.333 | 0.613 |

Hop 34 takes the ion from the site of atom 58 in cell [0 1 0] to that of atom 10. At the highest image its neighbours are Mo at 1.85, Pb at 2.30, Ba at 2.50, O at 2.69, O at 2.74, O at 2.81 Å. The tries that converged had saddles at 2.489, 2.489 and 2.489 eV.

| Path (Å) | x | y | z | Energy (eV) |
| --- | --- | --- | --- | --- |
| 0.00 | 0.249 | 1.002 | 0.831 | 0.146 |
| 0.54 | 0.254 | 0.997 | 0.853 | 0.340 |
| 1.08 | 0.261 | 0.981 | 0.888 | 1.083 |
| 1.60 | 0.263 | 0.947 | 0.921 | 2.028 |
| 2.12 | 0.264 | 0.906 | 0.953 | 2.489 |
| 2.59 | 0.263 | 0.865 | 0.976 | 2.164 |
| 3.06 | 0.260 | 0.821 | 0.991 | 1.366 |
| 3.52 | 0.254 | 0.779 | 0.998 | 0.578 |
| 3.99 | 0.247 | 0.753 | 1.000 | 0.391 |

Hop 35 takes the ion from the site of atom 30 in cell [1 0 0] to that of atom 12. At the highest image its neighbours are Mo at 1.81, Ba at 2.43, Ba at 2.44, O at 2.70, O at 2.77, O at 2.78 Å. The tries that converged had saddles at 2.670, 2.670 and 2.670 eV.

| Path (Å) | x | y | z | Energy (eV) |
| --- | --- | --- | --- | --- |
| 0.00 | 0.999 | 0.751 | 0.497 | 0.607 |
| 0.44 | 0.993 | 0.748 | 0.478 | 0.751 |
| 0.88 | 0.974 | 0.748 | 0.447 | 1.474 |
| 1.33 | 0.946 | 0.749 | 0.418 | 2.314 |
| 1.78 | 0.912 | 0.749 | 0.391 | 2.670 |
| 2.20 | 0.874 | 0.749 | 0.369 | 2.347 |
| 2.63 | 0.833 | 0.748 | 0.352 | 1.611 |
| 3.06 | 0.787 | 0.749 | 0.341 | 0.861 |
| 3.48 | 0.756 | 0.752 | 0.335 | 0.671 |

Hop 36 takes the ion from the site of atom 30 in cell [1 0 0] to that of atom 14. At the highest image its neighbours are Mo at 1.85, Pb at 2.32, Ba at 2.48, O at 2.66, O at 2.72, Mo at 2.76 Å. The tries that converged had saddles at 2.604, 2.603 and 2.603 eV.

| Path (Å) | x | y | z | Energy (eV) |
| --- | --- | --- | --- | --- |
| 0.00 | 1.002 | 0.748 | 0.501 | 0.181 |
| 0.53 | 0.997 | 0.720 | 0.503 | 0.350 |
| 1.06 | 0.977 | 0.668 | 0.506 | 1.144 |
| 1.58 | 0.940 | 0.618 | 0.507 | 2.143 |
| 2.11 | 0.900 | 0.569 | 0.508 | 2.603 |
| 2.58 | 0.859 | 0.532 | 0.507 | 2.279 |
| 3.05 | 0.814 | 0.512 | 0.505 | 1.640 |
| 3.52 | 0.770 | 0.502 | 0.503 | 0.876 |
| 4.01 | 0.741 | 0.498 | 0.501 | 0.672 |

A hop's forward barrier is its saddle less its start, and its backward one the saddle less its end. The last column is the furthest that any other atom ends from where it began, which is large when the hop rearranges its surroundings.

| Hop | Length (Å) | Start (eV) | Saddle (eV) | End (eV) | Forward (eV) | Back (eV) | Steps | Others move (Å) |
| --- | --- | --- | --- | --- | --- | --- | --- | --- |
| 1 | 2.77 | 0.073 | 1.892 | 0.375 | 1.819 | 1.517 | 74 | 0.78 |
| 2 | 2.77 | 0.001 | 2.210 | 0.528 | 2.210 | 1.683 | 65 | 0.38 |
| 3 | 2.77 | 0.390 | 1.883 | 0.073 | 1.493 | 1.810 | 66 | 0.77 |
| 4 | 2.78 | 0.068 | 1.939 | 0.073 | 1.872 | 1.866 | 79 | 1.06 |
| 5 | 2.78 | 0.541 | 2.167 | 0.073 | 1.625 | 2.093 | 65 | 1.03 |
| 6 | 2.79 | 0.542 | 2.171 | 0.068 | 1.629 | 2.103 | 71 | 1.04 |
| 7 | 2.80 | 0.073 | 2.184 | 0.100 | 2.111 | 2.085 | 64 | 0.74 |
| 8 | 2.80 | 0.110 | 2.190 | 0.073 | 2.080 | 2.117 | 79 | 0.74 |
| 9 | 2.80 | 0.606 | 2.543 | 0.068 | 1.936 | 2.474 | 80 | 0.73 |
| 10 | 2.80 | 0.068 | 2.303 | 0.181 | 2.235 | 2.122 | 63 | 0.73 |
| 11 | 2.80 | 0.606 | 2.189 | 0.001 | 1.583 | 2.189 | 65 | 0.39 |
| 12 | 2.80 | 0.073 | 2.585 | 0.672 | 2.512 | 1.913 | 66 | 0.73 |
| 13 | 2.81 | 0.181 | 2.276 | 0.073 | 2.094 | 2.203 | 73 | 0.72 |
| 14 | 2.81 | 0.375 | 2.499 | 0.390 | 2.124 | 2.108 | 64 | 0.34 |
| 15 | 2.82 | 0.528 | 2.217 | 0.606 | 1.689 | 1.610 | 66 | 0.39 |
| 16 | 2.82 | 0.099 | 2.619 | 0.109 | 2.520 | 2.510 | 66 | 0.35 |
| 17 | 2.82 | 0.542 | 2.538 | 0.671 | 1.996 | 1.867 | 67 | 0.76 |
| 18 | 2.82 | 0.072 | 2.426 | 0.613 | 2.354 | 1.814 | 62 | 0.40 |
| 19 | 2.82 | 0.391 | 1.919 | 0.110 | 1.529 | 1.810 | 67 | 0.32 |
| 20 | 2.82 | 0.542 | 2.502 | 0.607 | 1.960 | 1.894 | 67 | 0.77 |
| 21 | 2.82 | 0.100 | 1.888 | 0.374 | 1.788 | 1.514 | 63 | 0.33 |
| 22 | 2.83 | 0.147 | 2.534 | 0.612 | 2.387 | 1.922 | 66 | 0.43 |
| 23 | 2.83 | 0.072 | 2.539 | 0.607 | 2.466 | 1.932 | 64 | 0.42 |
| 24 | 2.83 | 0.146 | 2.254 | 0.001 | 2.107 | 2.253 | 71 | 0.41 |
| 25 | 2.83 | 0.147 | 2.531 | 0.528 | 2.385 | 2.004 | 65 | 0.42 |
| 26 | 2.83 | 0.072 | 2.238 | 0.147 | 2.166 | 2.091 | 65 | 0.42 |
| 27 | 2.84 | 0.072 | 2.186 | 0.000 | 2.114 | 2.186 | 79 | 0.38 |
| 28 | 2.84 | 0.181 | 2.598 | 0.606 | 2.416 | 1.992 | 78 | 0.42 |
| 29 | 2.84 | 0.100 | 2.213 | 0.147 | 2.113 | 2.066 | 64 | 0.37 |
| 30 | 2.84 | 0.146 | 2.217 | 0.110 | 2.071 | 2.107 | 67 | 0.37 |
| 31 | 2.85 | 0.528 | 2.543 | 0.613 | 2.015 | 1.930 | 72 | 0.40 |
| 32 | 2.85 | 0.146 | 2.489 | 0.375 | 2.343 | 2.114 | 57 | 0.39 |
| 33 | 2.85 | 0.606 | 2.592 | 0.613 | 1.986 | 1.979 | 63 | 0.42 |
| 34 | 2.85 | 0.146 | 2.489 | 0.391 | 2.342 | 2.098 | 61 | 0.39 |
| 35 | 2.86 | 0.607 | 2.670 | 0.671 | 2.063 | 1.999 | 61 | 0.46 |
| 36 | 2.87 | 0.181 | 2.603 | 0.672 | 2.422 | 1.931 | 64 | 0.40 |

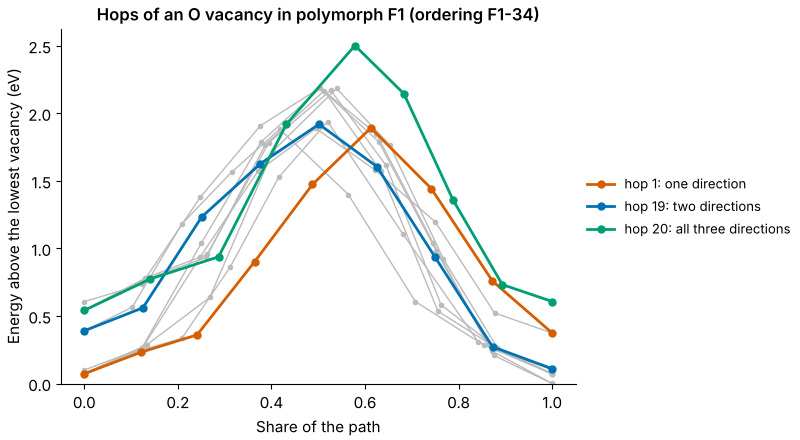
The energy along the ten lowest hops of an O vacancy in polymorph F1 (ordering F1-34), and 1 more that opens a way across, with a point for each image of the band. The coloured ones are those that first open a way across the crystal.

The ends also give a vacancy's energy on each kind of site. Where the lowest and highest differ, the vacancy can relax in more than one way.

| Atoms | Lowest end (eV) | Highest end (eV) |
| --- | --- | --- |
| 18 and 49 | 0.000 | 0.001 |
| 17 and 60 | 0.068 | 0.068 |
| 16 and 43 | 0.072 | 0.072 |
| 25, 26, 55 and 56 | 0.073 | 0.073 |
| 28 and 45 | 0.099 | 0.100 |
| 20 and 59 | 0.109 | 0.110 |
| 10, 11, 40 and 41 | 0.146 | 0.147 |
| 14 and 57 | 0.181 | 0.181 |
| 29 and 50 | 0.374 | 0.375 |
| 15 and 58 | 0.390 | 0.391 |
| 13 and 46 | 0.528 | 0.528 |
| 27 and 44 | 0.541 | 0.542 |
| 9, 12, 39 and 42 | 0.606 | 0.607 |
| 19 and 48 | 0.612 | 0.613 |
| 30 and 47 | 0.671 | 0.672 |

An easy hop may only rattle a vacancy between two sites. So the hops and their copies under the symmetry were added in order of their saddles, until they joined a site to its own image in another cell. That saddle, measured from the lowest vacancy, is the barrier to crossing the crystal.

| Crosses | Barrier (eV) | Set by hop |
| --- | --- | --- |
| along [0 1 0] | 1.892 | 1 |
| within the (0 0 1) planes | 1.919 | 19 |
| in all three directions | 2.502 | 20 |

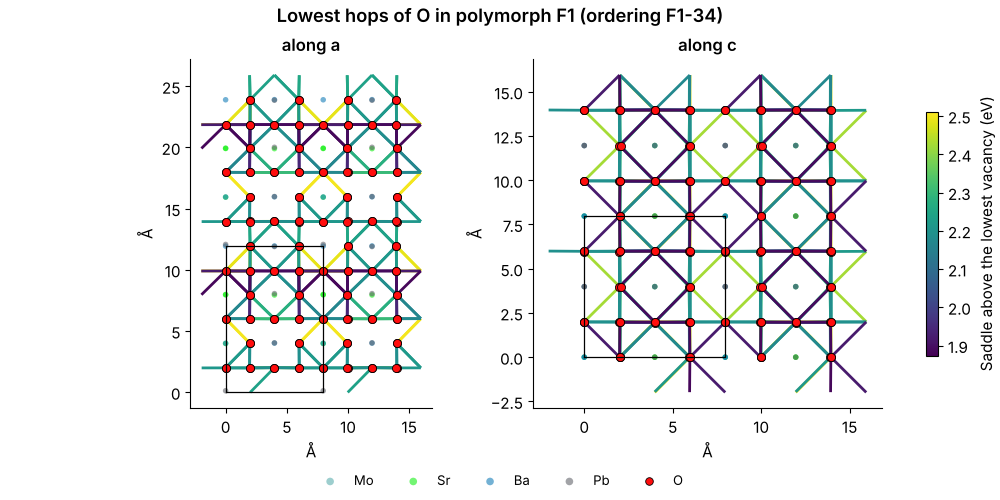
The O sites of polymorph F1 (ordering F1-34) (outlined) and the hops between them whose saddles lie at most 2.50 eV above the lowest vacancy, drawn as straight lines and coloured by that height. They cross the crystal in all three directions. The black outline is the smallest cell (a, b, c = 7.97, 7.97, 11.95 Å; α, β, γ = 90°, 90°, 90°), whose axes needn't be the conventional cell's. Hops that overlap in projection may lie at different depths.

A vacancy's strain and charge reach its images, so the limiting hops were found again in 3×3×2 cells (1080 sites, 23.9 Å wide). The largest of the changes in a hop's forward barrier, its backward barrier and its saddle's height above the band's lowest point is taken as the error, or 0.01 eV if it's less.

| Hop | The band's energies in the larger box (eV) | Forward and back there (eV) | In the first box (eV) |
| --- | --- | --- | --- |
| 1 | 0.000, 0.280, 0.756, 1.442, 1.959, 1.597, 1.247, 0.628, 0.470 | 1.959, 1.490 | 1.819, 1.517 |
| 19 | 0.000, 0.100, 0.632, 0.945, 1.239, 1.513, 0.983, 0.090, -0.279 | 1.513, 1.792 | 1.529, 1.810 |
| 20 | 0.000, 0.281, 0.496, 1.511, 2.053, 1.690, 0.896, 0.256, 0.131 | 2.053, 1.922 | 1.960, 1.894 |

In hop 1 the difference between the ends, or the band's dip below its start, changes by over 0.1 eV, so the vacancy relaxed differently in the larger box.

An O vacancy crosses the crystal along [0 1 0] over 1.89 ± 0.14 eV, within the (0 0 1) planes over 1.92 ± 0.02 eV and in all three directions over 2.50 ± 0.09 eV. The error is the change in the limiting hop's own barrier in a larger box,
  though a way in more directions may need an earlier row's hop too, and share its error. It leaves out any change in that hop's height above the lowest vacancy, and the potential's own error.

With no vacancies put in, no diffusion of O through the framework was resolved in 40 ps at up to 1975 K.

#### Hops of a Ba vacancy

Taking out one Ba ion leaves a cell of charge -2, by the nominal charges, and that was given to the potential. The box was 2×2×1 cells, with 240 sites and a width of 12.0 Å. All energies are differences at one charge. In Pmm2 the cell's 4 Ba sites are of 4 kinds, with 5 distinct hops of up to 6.5 Å. All were calculated. A longer hop, or a way through another element's sites, can be easier, so the barriers below are upper bounds in that respect.

For each hop both ends were relaxed, and a band of seven images between them was relaxed with its highest image climbing to the saddle, until no nudged force was over 0.03 eV/Å. Each band follows, with the moving ion's fractional coordinates. Energies are measured from the lowest point of all the bands, which is the vacancy's lowest form and can lie between two sites. A band can settle on a ridge or fail to converge, so those that failed, and those within 0.25 eV of the highest crossing, were tried twice more from other starts. The lowest is kept.

Hop 1 takes the ion from the site of atom 8 in cell [0 −1 0] to that of atom 6. At the highest image its neighbours are O at 2.44, O at 2.46, O at 2.47, O at 2.47, Mo at 2.99, Mo at 2.99 Å. The tries that converged had saddles at 3.914, 3.914 and 3.913 eV.

| Path (Å) | x | y | z | Energy (eV) |
| --- | --- | --- | --- | --- |
| 0.00 | 0.000 | -0.493 | 0.336 | 0.000 |
| 0.64 | 0.000 | -0.458 | 0.336 | 0.305 |
| 1.26 | 0.000 | -0.396 | 0.336 | 1.481 |
| 1.86 | 0.000 | -0.328 | 0.335 | 3.064 |
| 2.46 | 0.000 | -0.254 | 0.335 | 3.913 |
| 3.09 | 0.000 | -0.178 | 0.335 | 3.089 |
| 3.73 | 0.000 | -0.106 | 0.335 | 1.503 |
| 4.36 | 0.000 | -0.044 | 0.335 | 0.385 |
| 4.97 | 0.000 | -0.008 | 0.334 | 0.111 |

Hop 2 takes the ion from the site of atom 23 in cell [0 0 −1] to that of atom 6. At the highest image its neighbours are O at 2.44, O at 2.44, O at 2.47, O at 2.47, Mo at 3.00, Mo at 3.00 Å. The tries that converged had saddles at 4.003, 4.003 and 4.003 eV.

| Path (Å) | x | y | z | Energy (eV) |
| --- | --- | --- | --- | --- |
| 0.00 | 0.000 | 0.000 | 0.003 | 0.000 |
| 0.62 | 0.000 | 0.000 | 0.025 | 0.276 |
| 1.25 | 0.000 | 0.000 | 0.066 | 1.436 |
| 1.88 | 0.000 | 0.000 | 0.114 | 3.105 |
| 2.50 | 0.000 | 0.000 | 0.164 | 4.003 |
| 3.12 | 0.000 | 0.000 | 0.214 | 3.174 |
| 3.73 | 0.000 | 0.000 | 0.260 | 1.633 |
| 4.34 | 0.000 | 0.000 | 0.301 | 0.477 |
| 4.96 | 0.000 | 0.000 | 0.330 | 0.125 |

Hop 3 takes the ion from the site of atom 53 in cell [−1 −1 0] to that of atom 23. At the highest image its neighbours are O at 2.28, O at 2.56, O at 2.57, O at 2.63, O at 2.67, Pb at 2.72 Å. The tries that converged had saddles at 9.407, 9.404 and 9.259 eV.

| Path (Å) | x | y | z | Energy (eV) |
| --- | --- | --- | --- | --- |
| 0.00 | -0.500 | -0.500 | 0.999 | 0.126 |
| 1.18 | -0.440 | -0.490 | 0.997 | 1.260 |
| 2.37 | -0.321 | -0.477 | 0.996 | 5.361 |
| 3.55 | -0.195 | -0.451 | 0.996 | 8.299 |
| 4.73 | -0.105 | -0.383 | 0.995 | 9.259 |
| 5.88 | -0.047 | -0.290 | 0.994 | 8.291 |
| 7.02 | -0.024 | -0.167 | 0.994 | 4.961 |
| 8.15 | -0.011 | -0.056 | 0.996 | 1.116 |
| 9.28 | 0.000 | 0.000 | 0.999 | 0.142 |

Hop 4 takes the ion from the site of atom 53 in cell [−1 0 −1] to that of atom 8. At the highest image its neighbours are O at 2.31, O at 2.60, O at 2.60, O at 2.61, O at 2.61, Pb at 2.73 Å. The tries that converged had saddles at 9.291 and 9.291 eV.

| Path (Å) | x | y | z | Energy (eV) |
| --- | --- | --- | --- | --- |
| 0.00 | -0.500 | 0.500 | 0.000 | 0.111 |
| 1.18 | -0.493 | 0.500 | 0.041 | 1.297 |
| 2.35 | -0.482 | 0.500 | 0.118 | 5.311 |
| 3.53 | -0.458 | 0.500 | 0.202 | 8.279 |
| 4.71 | -0.404 | 0.500 | 0.259 | 9.291 |
| 5.90 | -0.308 | 0.500 | 0.304 | 8.749 |
| 7.10 | -0.178 | 0.500 | 0.320 | 5.714 |
| 8.30 | -0.065 | 0.500 | 0.328 | 1.455 |
| 9.51 | 0.000 | 0.500 | 0.336 | 0.142 |

Hop 5 takes the ion from the site of atom 23 in cell [0 0 −1] to that of atom 8. At the highest image its neighbours are O at 2.22, O at 2.62, O at 2.62, O at 2.63, O at 2.63, Ba at 2.71 Å.

| Path (Å) | x | y | z | Energy (eV) |
| --- | --- | --- | --- | --- |
| 0.00 | 0.000 | 0.000 | -0.002 | 0.110 |
| 1.12 | 0.000 | 0.015 | 0.041 | 1.613 |
| 2.22 | 0.000 | 0.033 | 0.110 | 6.173 |
| 3.31 | 0.000 | 0.062 | 0.187 | 10.255 |
| 4.42 | 0.000 | 0.129 | 0.248 | 11.710 |
| 5.53 | 0.000 | 0.226 | 0.291 | 10.207 |
| 6.64 | 0.000 | 0.345 | 0.310 | 5.764 |
| 7.75 | 0.000 | 0.445 | 0.323 | 1.383 |
| 8.83 | 0.000 | 0.500 | 0.336 | 0.124 |

A hop's forward barrier is its saddle less its start, and its backward one the saddle less its end. The last column is the furthest that any other atom ends from where it began, which is large when the hop rearranges its surroundings.

| Hop | Length (Å) | Start (eV) | Saddle (eV) | End (eV) | Forward (eV) | Back (eV) | Steps | Others move (Å) |
| --- | --- | --- | --- | --- | --- | --- | --- | --- |
| 1 | 3.99 | 0.000 | 3.913 | 0.111 | 3.913 | 3.802 | 65 | 0.21 |
| 2 | 4.01 | 0.000 | 4.003 | 0.125 | 4.003 | 3.878 | 72 | 0.23 |
| 3 | 5.64 | 0.126 | 9.259 | 0.142 | 9.133 | 9.117 | 92 | 0.37 |
| 4 | 5.66 | 0.111 | 9.291 | 0.142 | 9.180 | 9.149 | 127 | 0.30 |
| 5 | 5.67 | 0.110 | 11.710 | 0.124 | 11.599 | 11.586 | 74 | 0.32 |

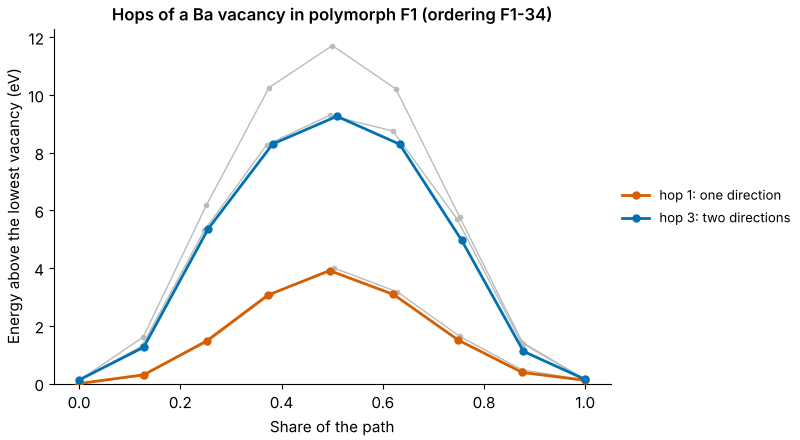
The energy along 5 hops of a Ba vacancy in polymorph F1 (ordering F1-34), with a point for each image of the band. The coloured ones are those that first open a way across the crystal.

The ends also give a vacancy's energy on each kind of site. Where the lowest and highest differ, the vacancy can relax in more than one way.

| Atoms | Lowest end (eV) | Highest end (eV) |
| --- | --- | --- |
| 6 | 0.000 | 0.000 |
| 8 | 0.110 | 0.111 |
| 23 | 0.124 | 0.126 |
| 53 | 0.142 | 0.142 |

An easy hop may only rattle a vacancy between two sites. So the hops and their copies under the symmetry were added in order of their saddles, until they joined a site to its own image in another cell. That saddle, measured from the lowest vacancy, is the barrier to crossing the crystal.

| Crosses | Barrier (eV) | Set by hop |
| --- | --- | --- |
| along [0 1 0] | 3.913 | 1 |
| within the (0 0 1) planes | 9.259 | 3 |

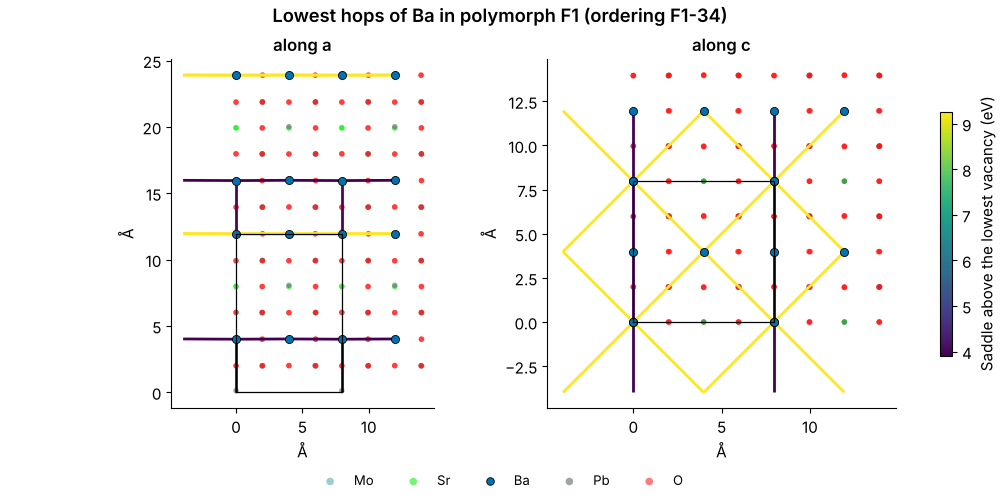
The Ba sites of polymorph F1 (ordering F1-34) (outlined) and the hops between them whose saddles lie at most 9.26 eV above the lowest vacancy, drawn as straight lines and coloured by that height. They cross the crystal within the (0 0 1) planes. The black outline is the smallest cell (a, b, c = 7.97, 7.97, 11.95 Å; α, β, γ = 90°, 90°, 90°), whose axes needn't be the conventional cell's. Hops that overlap in projection may lie at different depths.

A vacancy's strain and charge reach its images, so the limiting hops were found again in 3×3×2 cells (1080 sites, 23.9 Å wide). The largest of the changes in a hop's forward barrier, its backward barrier and its saddle's height above the band's lowest point is taken as the error, or 0.01 eV if it's less.

| Hop | The band's energies in the larger box (eV) | Forward and back there (eV) | In the first box (eV) |
| --- | --- | --- | --- |
| 1 | 0.000, 0.237, 1.290, 2.923, 3.814, 3.003, 1.500, 0.394, 0.093 | 3.814, 3.721 | 3.913, 3.802 |
| 3 | 0.000, 0.949, 4.819, 8.029, 9.056, 8.123, 4.825, 0.952, 0.014 | 9.056, 9.042 | 9.133, 9.117 |

A Ba vacancy crosses the crystal along [0 1 0] over 3.91 ± 0.10 eV and within the (0 0 1) planes over 9.26 ± 0.08 eV. The error is the change in the limiting hop's own barrier in a larger box,
  though a way in more directions may need an earlier row's hop too, and share its error. It leaves out any change in that hop's height above the lowest vacancy, and the potential's own error. No chain of the hops tried crosses it in the third direction.

With no vacancies put in, no diffusion of Ba through the framework was resolved in 40 ps at up to 1975 K.

#### Hops of an Sr vacancy

Taking out one Sr ion leaves a cell of charge -2, by the nominal charges, and that was given to the potential. The box was 2×2×1 cells, with 240 sites and a width of 12.0 Å. All energies are differences at one charge. In Pmm2 the cell's 4 Sr sites are of 4 kinds, with 6 distinct hops of up to 6.5 Å. All were calculated. A longer hop, or a way through another element's sites, can be easier, so the barriers below are upper bounds in that respect.

For each hop both ends were relaxed, and a band of seven images between them was relaxed with its highest image climbing to the saddle, until no nudged force was over 0.03 eV/Å. Each band follows, with the moving ion's fractional coordinates. Energies are measured from the lowest point of all the bands, which is the vacancy's lowest form and can lie between two sites. A band can settle on a ridge or fail to converge, so those that failed, and those within 0.25 eV of the highest crossing, were tried twice more from other starts. The lowest is kept.

Hop 1 takes the ion from the site of atom 37 in cell [−1 0 0] to that of atom 5. At the highest image its neighbours are O at 2.30, O at 2.31, O at 2.34, O at 2.34, Mo at 2.95, Mo at 2.95 Å. The tries that converged had saddles at 3.066, 3.066 and 3.066 eV.

| Path (Å) | x | y | z | Energy (eV) |
| --- | --- | --- | --- | --- |
| 0.00 | -0.492 | 0.000 | 0.667 | 0.000 |
| 0.60 | -0.448 | 0.000 | 0.668 | 0.233 |
| 1.17 | -0.388 | 0.000 | 0.668 | 1.096 |
| 1.75 | -0.322 | 0.000 | 0.668 | 2.379 |
| 2.32 | -0.253 | 0.000 | 0.669 | 3.066 |
| 2.91 | -0.181 | 0.000 | 0.669 | 2.348 |
| 3.50 | -0.115 | 0.000 | 0.668 | 1.116 |
| 4.10 | -0.053 | 0.000 | 0.667 | 0.299 |
| 4.68 | -0.009 | 0.000 | 0.666 | 0.095 |

Hop 2 takes the ion from the site of atom 37 in cell [0 0 0] to that of atom 35. At the highest image its neighbours are O at 2.32, O at 2.33, O at 2.34, O at 2.34, Mo at 2.95, Mo at 2.95 Å. The tries that converged had saddles at 3.036, 3.035 and 3.035 eV.

| Path (Å) | x | y | z | Energy (eV) |
| --- | --- | --- | --- | --- |
| 0.00 | 0.500 | 0.008 | 0.667 | 0.018 |
| 0.57 | 0.500 | 0.053 | 0.666 | 0.264 |
| 1.15 | 0.500 | 0.113 | 0.665 | 1.125 |
| 1.72 | 0.500 | 0.178 | 0.665 | 2.349 |
| 2.30 | 0.500 | 0.248 | 0.666 | 3.035 |
| 2.87 | 0.500 | 0.318 | 0.666 | 2.372 |
| 3.45 | 0.500 | 0.384 | 0.666 | 1.157 |
| 4.03 | 0.500 | 0.443 | 0.666 | 0.329 |
| 4.62 | 0.500 | 0.490 | 0.665 | 0.095 |

Hop 3 takes the ion from the site of atom 38 in cell [0 0 0] to that of atom 37. At the highest image its neighbours are O at 2.31, O at 2.31, O at 2.33, O at 2.33, Mo at 2.96, Mo at 2.96 Å. The tries that converged had saddles at 3.057, 3.057 and 3.057 eV.

| Path (Å) | x | y | z | Energy (eV) |
| --- | --- | --- | --- | --- |
| 0.00 | 0.500 | 0.000 | 0.339 | 0.094 |
| 0.58 | 0.500 | 0.000 | 0.370 | 0.311 |
| 1.15 | 0.500 | 0.000 | 0.410 | 1.112 |
| 1.75 | 0.500 | 0.000 | 0.455 | 2.367 |
| 2.34 | 0.500 | 0.000 | 0.503 | 3.057 |
| 2.89 | 0.500 | 0.000 | 0.548 | 2.402 |
| 3.44 | 0.500 | 0.000 | 0.589 | 1.223 |
| 4.00 | 0.500 | 0.000 | 0.629 | 0.371 |
| 4.57 | 0.500 | 0.000 | 0.662 | 0.121 |

Hop 4 takes the ion from the site of atom 38 in cell [0 0 0] to that of atom 35. At the highest image its neighbours are O at 2.17, O at 2.46, O at 2.46, O at 2.51, O at 2.52, Pb at 2.63 Å.

| Path (Å) | x | y | z | Energy (eV) |
| --- | --- | --- | --- | --- |
| 0.00 | 0.500 | 0.002 | 0.333 | 0.017 |
| 1.08 | 0.500 | 0.078 | 0.339 | 0.942 |
| 2.16 | 0.500 | 0.188 | 0.346 | 4.323 |
| 3.25 | 0.500 | 0.304 | 0.363 | 6.861 |
| 4.32 | 0.500 | 0.386 | 0.408 | 7.886 |
| 5.43 | 0.500 | 0.456 | 0.467 | 6.729 |
| 6.52 | 0.500 | 0.484 | 0.544 | 4.221 |
| 7.60 | 0.500 | 0.495 | 0.617 | 1.013 |
| 8.70 | 0.500 | 0.499 | 0.664 | 0.120 |

Hop 5 takes the ion from the site of atom 38 in cell [−1 0 0] to that of atom 5. At the highest image its neighbours are O at 2.11, O at 2.49, O at 2.49, O at 2.50, O at 2.50, Ba at 2.61 Å.

| Path (Å) | x | y | z | Energy (eV) |
| --- | --- | --- | --- | --- |
| 0.00 | -0.499 | 0.000 | 0.333 | 0.000 |
| 1.04 | -0.427 | 0.000 | 0.343 | 1.138 |
| 2.09 | -0.328 | 0.000 | 0.354 | 5.098 |
| 3.15 | -0.215 | 0.000 | 0.374 | 8.745 |
| 4.20 | -0.126 | 0.000 | 0.420 | 10.245 |
| 5.24 | -0.057 | 0.000 | 0.478 | 8.773 |
| 6.28 | -0.027 | 0.000 | 0.551 | 5.278 |
| 7.32 | -0.011 | 0.000 | 0.616 | 1.331 |
| 8.36 | 0.000 | 0.000 | 0.665 | 0.120 |

Hop 6 takes the ion from the site of atom 35 in cell [−1 −1 0] to that of atom 5. At the highest image its neighbours are O at 2.16, O at 2.45, O at 2.48, O at 2.50, O at 2.52, Pb at 2.63 Å.

| Path (Å) | x | y | z | Energy (eV) |
| --- | --- | --- | --- | --- |
| 0.00 | -0.499 | -0.500 | 0.665 | 0.001 |
| 1.11 | -0.424 | -0.494 | 0.667 | 0.934 |
| 2.21 | -0.311 | -0.482 | 0.667 | 4.213 |
| 3.30 | -0.196 | -0.454 | 0.665 | 6.690 |
| 4.38 | -0.112 | -0.383 | 0.665 | 7.854 |
| 5.47 | -0.043 | -0.297 | 0.668 | 6.726 |
| 6.54 | -0.017 | -0.182 | 0.669 | 4.057 |
| 7.61 | -0.007 | -0.075 | 0.668 | 0.884 |
| 8.67 | 0.000 | -0.001 | 0.666 | 0.018 |

A hop's forward barrier is its saddle less its start, and its backward one the saddle less its end. The last column is the furthest that any other atom ends from where it began, which is large when the hop rearranges its surroundings.

| Hop | Length (Å) | Start (eV) | Saddle (eV) | End (eV) | Forward (eV) | Back (eV) | Steps | Others move (Å) |
| --- | --- | --- | --- | --- | --- | --- | --- | --- |
| 1 | 3.98 | 0.000 | 3.066 | 0.095 | 3.066 | 2.971 | 74 | 0.19 |
| 2 | 3.99 | 0.018 | 3.035 | 0.095 | 3.017 | 2.940 | 64 | 0.15 |
| 3 | 4.00 | 0.094 | 3.057 | 0.121 | 2.963 | 2.936 | 63 | 0.30 |
| 4 | 5.62 | 0.017 | 7.886 | 0.120 | 7.869 | 7.766 | 91 | 0.30 |
| 5 | 5.63 | 0.000 | 10.245 | 0.120 | 10.245 | 10.125 | 80 | 0.22 |
| 6 | 5.64 | 0.001 | 7.854 | 0.018 | 7.853 | 7.836 | 77 | 0.29 |

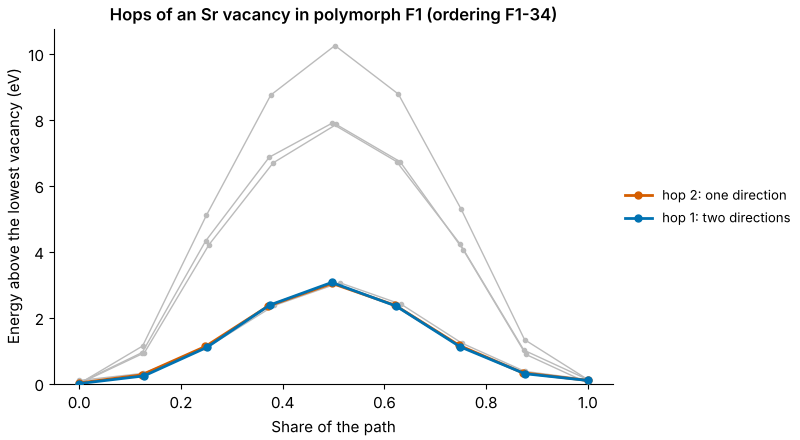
The energy along 6 hops of an Sr vacancy in polymorph F1 (ordering F1-34), with a point for each image of the band. The coloured ones are those that first open a way across the crystal.

The ends also give a vacancy's energy on each kind of site. Where the lowest and highest differ, the vacancy can relax in more than one way.

| Atoms | Lowest end (eV) | Highest end (eV) |
| --- | --- | --- |
| 5 | 0.000 | 0.001 |
| 35 | 0.017 | 0.018 |
| 37 | 0.094 | 0.095 |
| 38 | 0.120 | 0.121 |

An easy hop may only rattle a vacancy between two sites. So the hops and their copies under the symmetry were added in order of their saddles, until they joined a site to its own image in another cell. That saddle, measured from the lowest vacancy, is the barrier to crossing the crystal.

| Crosses | Barrier (eV) | Set by hop |
| --- | --- | --- |
| along [0 1 0] | 3.035 | 2 |
| within the (0 0 1) planes | 3.066 | 1 |

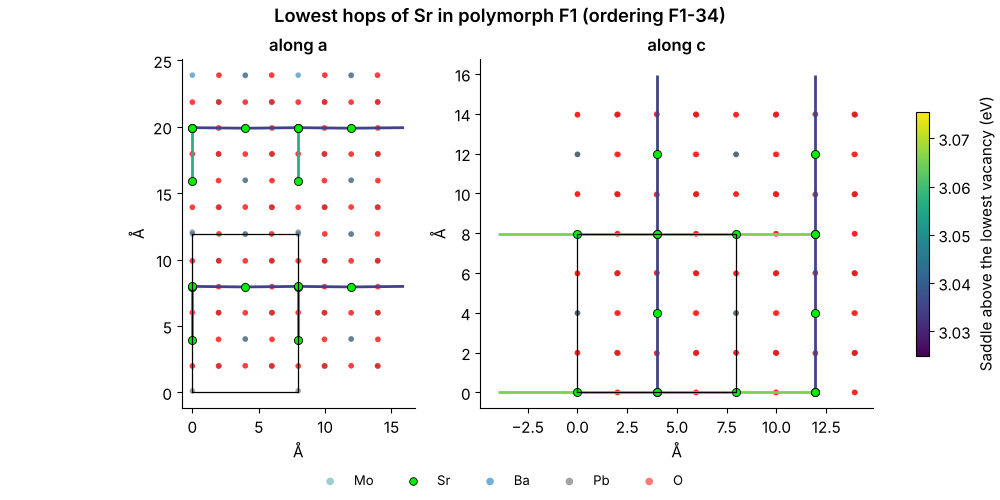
The Sr sites of polymorph F1 (ordering F1-34) (outlined) and the hops between them whose saddles lie at most 3.07 eV above the lowest vacancy, drawn as straight lines and coloured by that height. They cross the crystal within the (0 0 1) planes. The black outline is the smallest cell (a, b, c = 7.97, 7.97, 11.95 Å; α, β, γ = 90°, 90°, 90°), whose axes needn't be the conventional cell's. Hops that overlap in projection may lie at different depths.

A vacancy's strain and charge reach its images, so the limiting hops were found again in 3×3×2 cells (1080 sites, 23.9 Å wide). The largest of the changes in a hop's forward barrier, its backward barrier and its saddle's height above the band's lowest point is taken as the error, or 0.01 eV if it's less.

| Hop | The band's energies in the larger box (eV) | Forward and back there (eV) | In the first box (eV) |
| --- | --- | --- | --- |
| 1 | 0.000, 0.226, 1.066, 2.316, 2.994, 2.262, 1.050, 0.293, 0.090 | 2.994, 2.904 | 3.066, 2.971 |
| 2 | 0.000, 0.223, 1.037, 2.263, 2.940, 2.264, 1.091, 0.301, 0.072 | 2.940, 2.868 | 3.017, 2.940 |

An Sr vacancy crosses the crystal along [0 1 0] over 3.03 ± 0.08 eV and within the (0 0 1) planes over 3.07 ± 0.07 eV. The error is the change in the limiting hop's own barrier in a larger box,
  though a way in more directions may need an earlier row's hop too, and share its error. It leaves out any change in that hop's height above the lowest vacancy, and the potential's own error. No chain of the hops tried crosses it in the third direction.

With no vacancies put in, no diffusion of Sr through the framework was resolved in 40 ps at up to 1975 K.

#### Hops of a Pb vacancy

Taking out one Pb ion leaves a cell of charge -2, by the nominal charges, and that was given to the potential. The box was 2×2×1 cells, with 240 sites and a width of 12.0 Å. All energies are differences at one charge. In Pmm2 the cell's 4 Pb sites are of 4 kinds, with 5 distinct hops of up to 6.5 Å. All were calculated. A longer hop, or a way through another element's sites, can be easier, so the barriers below are upper bounds in that respect.

For each hop both ends were relaxed, and a band of seven images between them was relaxed with its highest image climbing to the saddle, until no nudged force was over 0.03 eV/Å. Each band follows, with the moving ion's fractional coordinates. Energies are measured from the lowest point of all the bands, which is the vacancy's lowest form and can lie between two sites. A band can settle on a ridge or fail to converge, so those that failed, and those within 0.25 eV of the highest crossing, were tried twice more from other starts. The lowest is kept.

Hop 1 takes the ion from the site of atom 24 in cell [0 0 0] to that of atom 7. At the highest image its neighbours are O at 2.37, O at 2.37, O at 2.37, O at 2.37, Mo at 2.97, Mo at 2.97 Å. The tries that converged had saddles at 2.886, 2.886 and 2.886 eV.

| Path (Å) | x | y | z | Energy (eV) |
| --- | --- | --- | --- | --- |
| 0.00 | 0.000 | 0.500 | 0.975 | 0.068 |
| 0.54 | 0.000 | 0.500 | 0.943 | 0.223 |
| 1.08 | 0.000 | 0.500 | 0.907 | 0.936 |
| 1.60 | 0.000 | 0.500 | 0.869 | 2.119 |
| 2.13 | 0.000 | 0.500 | 0.827 | 2.886 |
| 2.63 | 0.000 | 0.500 | 0.788 | 2.202 |
| 3.13 | 0.000 | 0.500 | 0.752 | 0.956 |
| 3.61 | 0.000 | 0.500 | 0.719 | 0.211 |
| 4.11 | 0.000 | 0.499 | 0.689 | 0.037 |

Hop 2 takes the ion from the site of atom 54 in cell [0 0 0] to that of atom 36. At the highest image its neighbours are O at 2.04, O at 2.38, O at 2.38, Sr at 2.65, O at 2.73, Mo at 2.73 Å. The tries that converged had saddles at 9.102, 7.670 and 9.093 eV.

| Path (Å) | x | y | z | Energy (eV) |
| --- | --- | --- | --- | --- |
| 0.00 | 0.499 | 0.008 | 0.013 | 0.068 |
| 0.94 | 0.500 | 0.018 | 0.053 | 0.728 |
| 1.87 | 0.500 | 0.038 | 0.105 | 3.615 |
| 2.79 | 0.500 | 0.059 | 0.172 | 6.961 |
| 3.71 | 0.500 | 0.091 | 0.226 | 7.670 |
| 4.92 | 0.500 | 0.159 | 0.295 | 6.731 |
| 6.14 | 0.500 | 0.281 | 0.312 | 5.799 |
| 7.36 | 0.500 | 0.400 | 0.323 | 1.158 |
| 8.57 | 0.500 | 0.496 | 0.332 | 0.000 |

Hop 3 takes the ion from the site of atom 54 in cell [−1 0 1] to that of atom 24. At the highest image its neighbours are O at 2.04, O at 2.50, O at 2.59, Mo at 2.65, Mo at 2.67, O at 2.67 Å. The tries that converged had saddles at 9.351 and 9.352 eV.

| Path (Å) | x | y | z | Energy (eV) |
| --- | --- | --- | --- | --- |
| 0.00 | -0.492 | 0.009 | 1.009 | 0.037 |
| 1.13 | -0.407 | 0.015 | 1.000 | 1.114 |
| 2.26 | -0.303 | 0.030 | 0.999 | 5.682 |
| 3.38 | -0.191 | 0.056 | 0.999 | 8.212 |
| 4.50 | -0.120 | 0.150 | 0.998 | 9.351 |
| 5.49 | -0.084 | 0.247 | 0.997 | 7.864 |
| 6.48 | -0.056 | 0.347 | 0.998 | 3.877 |
| 7.47 | -0.028 | 0.424 | 1.000 | 0.761 |
| 8.46 | -0.011 | 0.489 | 1.000 | 0.000 |

Hop 4 takes the ion from the site of atom 36 in cell [−1 0 0] to that of atom 7. At the highest image its neighbours are O at 2.12, Mo at 2.47, Mo at 2.48, O at 2.80, O at 2.88, O at 2.93 Å. The tries that converged had saddles at 7.770, 9.158 and 9.158 eV.

| Path (Å) | x | y | z | Energy (eV) |
| --- | --- | --- | --- | --- |
| 0.00 | -0.492 | 0.500 | 0.342 | 0.068 |
| 1.18 | -0.476 | 0.491 | 0.351 | 1.053 |
| 2.37 | -0.438 | 0.479 | 0.361 | 4.110 |
| 3.56 | -0.359 | 0.490 | 0.399 | 5.957 |
| 4.74 | -0.268 | 0.513 | 0.466 | 7.770 |
| 6.19 | -0.164 | 0.522 | 0.556 | 6.574 |
| 7.63 | -0.064 | 0.508 | 0.626 | 3.631 |
| 9.06 | -0.038 | 0.504 | 0.644 | 1.937 |
| 10.49 | -0.007 | 0.500 | 0.668 | 0.068 |

Hop 5 takes the ion from the site of atom 36 in cell [−1 0 1] to that of atom 24. At the highest image its neighbours are O at 2.21, Mo at 2.44, Mo at 2.44, O at 2.83, O at 2.88, Ba at 3.00 Å. The tries that converged had saddles at 9.176, 8.370 and 9.176 eV.

| Path (Å) | x | y | z | Energy (eV) |
| --- | --- | --- | --- | --- |
| 0.00 | -0.494 | 0.500 | 1.334 | 0.037 |
| 1.39 | -0.498 | 0.487 | 1.328 | 2.047 |
| 2.78 | -0.489 | 0.476 | 1.313 | 4.473 |
| 4.17 | -0.414 | 0.486 | 1.238 | 6.243 |
| 5.58 | -0.292 | 0.514 | 1.168 | 8.370 |
| 6.86 | -0.177 | 0.522 | 1.104 | 7.252 |
| 8.16 | -0.089 | 0.509 | 1.052 | 4.584 |
| 9.46 | -0.054 | 0.505 | 1.032 | 1.773 |
| 10.77 | -0.006 | 0.500 | 0.997 | 0.068 |

A hop's forward barrier is its saddle less its start, and its backward one the saddle less its end. The last column is the furthest that any other atom ends from where it began, which is large when the hop rearranges its surroundings.

| Hop | Length (Å) | Start (eV) | Saddle (eV) | End (eV) | Forward (eV) | Back (eV) | Steps | Others move (Å) |
| --- | --- | --- | --- | --- | --- | --- | --- | --- |
| 1 | 3.85 | 0.068 | 2.886 | 0.037 | 2.818 | 2.849 | 62 | 0.09 |
| 2 | 5.59 | 0.068 | 7.670 | 0.000 | 7.602 | 7.670 | 155 | 0.11 |
| 3 | 5.64 | 0.037 | 9.351 | 0.000 | 9.315 | 9.351 | 136 | 0.17 |
| 4 | 5.66 | 0.068 | 7.770 | 0.068 | 7.702 | 7.702 | 246 | 0.25 |
| 5 | 5.71 | 0.037 | 8.370 | 0.068 | 8.333 | 8.301 | 154 | 0.27 |

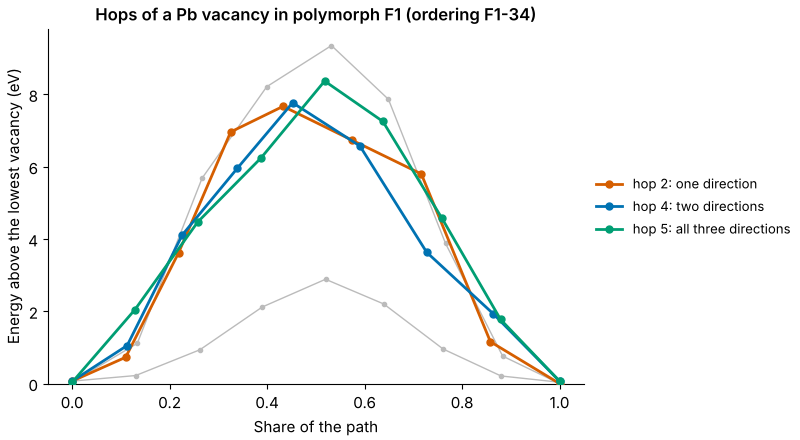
The energy along 5 hops of a Pb vacancy in polymorph F1 (ordering F1-34), with a point for each image of the band. The coloured ones are those that first open a way across the crystal.

The ends also give a vacancy's energy on each kind of site. Where the lowest and highest differ, the vacancy can relax in more than one way.

| Atoms | Lowest end (eV) | Highest end (eV) |
| --- | --- | --- |
| 54 | 0.000 | 0.000 |
| 24 | 0.037 | 0.037 |
| 7 | 0.068 | 0.068 |
| 36 | 0.068 | 0.068 |

An easy hop may only rattle a vacancy between two sites. So the hops and their copies under the symmetry were added in order of their saddles, until they joined a site to its own image in another cell. That saddle, measured from the lowest vacancy, is the barrier to crossing the crystal.

| Crosses | Barrier (eV) | Set by hop |
| --- | --- | --- |
| along [0 1 0] | 7.670 | 2 |
| within the (0 0 1) planes | 7.770 | 4 |
| in all three directions | 8.370 | 5 |

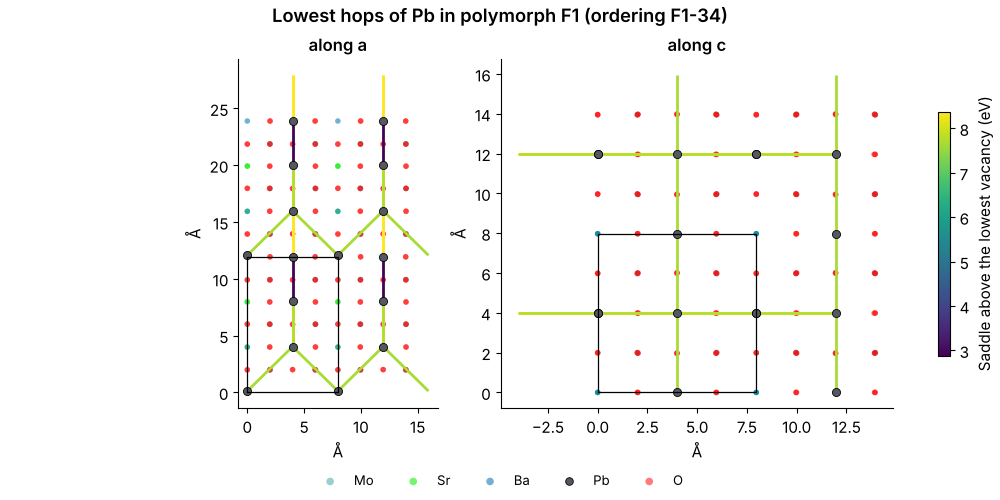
The Pb sites of polymorph F1 (ordering F1-34) (outlined) and the hops between them whose saddles lie at most 8.37 eV above the lowest vacancy, drawn as straight lines and coloured by that height. They cross the crystal in all three directions. The black outline is the smallest cell (a, b, c = 7.97, 7.97, 11.95 Å; α, β, γ = 90°, 90°, 90°), whose axes needn't be the conventional cell's. Hops that overlap in projection may lie at different depths.

A vacancy's strain and charge reach its images, so the limiting hops were found again in 3×3×2 cells (1080 sites, 23.9 Å wide). The largest of the changes in a hop's forward barrier, its backward barrier and its saddle's height above the band's lowest point is taken as the error, or 0.01 eV if it's less.

| Hop | The band's energies in the larger box (eV) | Forward and back there (eV) | In the first box (eV) |
| --- | --- | --- | --- |
| 2 | 0.000, 1.047, 5.810, 7.657, 6.838, 6.241, 4.196, 0.613, -0.061 | 7.657, 7.718 | 7.602, 7.670 |
| 4 | 0.000, 1.879, 3.477, 6.426, 7.649, 5.679, 3.835, 0.894, -0.004 | 7.649, 7.652 | 7.702, 7.702 |
| 5 | 0.000, 0.597, 3.521, 7.684, 9.101, 8.036, 5.807, 0.962, 0.025 | 9.101, 9.076 | 8.333, 8.301 |

A Pb vacancy crosses the crystal along [0 1 0] over 7.67 ± 0.06 eV, within the (0 0 1) planes over 7.77 ± 0.05 eV and in all three directions over 8.37 ± 0.77 eV. The error is the change in the limiting hop's own barrier in a larger box,
  though a way in more directions may need an earlier row's hop too, and share its error. It leaves out any change in that hop's height above the lowest vacancy, and the potential's own error.

With no vacancies put in, no diffusion of Pb through the framework was resolved in 40 ps at up to 1975 K.

No run with vacancies was made.

### Ordering F1-106

#### The cell

The hops below are between the numbered atoms of the cell as the potential relaxed it.

Relaxed again in the learned potential, the cell has 60 atoms, with a = 7.969, b = 7.973 and c = 11.956 Å, α = 90.0°, β = 90.0° and γ = 90.0°. Its volume is 12.659 Å³ per atom, 0.8% less than in r²SCAN+rVV10. This is the smallest cell with its shortest edges, and all directions below refer to it.

(This table is printed above, under “Molecular dynamics of BaSrMo3PbO9, polymorph F1”.)

#### Hops of an O vacancy

Taking out one O ion leaves a cell of charge +2, by the nominal charges, and that was given to the potential. The box was 2×2×1 cells, with 240 sites and a width of 12.0 Å. All energies are differences at one charge. In Pmm2 the cell's 36 O sites are of 15 kinds, with 309 distinct hops of up to 6.5 Å. The shortest, and any others needed to join the sites, were calculated, 36 in all. A longer hop, or a way through another element's sites, can be easier, so the barriers below are upper bounds in that respect.

For each hop both ends were relaxed, and a band of seven images between them was relaxed with its highest image climbing to the saddle, until no nudged force was over 0.03 eV/Å. Each band follows, with the moving ion's fractional coordinates. Energies are measured from the lowest point of all the bands, which is the vacancy's lowest form and can lie between two sites. A band can settle on a ridge or fail to converge, so those that failed, and those within 0.25 eV of the highest crossing, were tried twice more from other starts. The lowest is kept.

Hop 1 takes the ion from the site of atom 39 in cell [0 0 0] to that of atom 13. At the highest image its neighbours are Mo at 1.85, Sr at 2.39, Sr at 2.39, O at 2.66, O at 2.68, Mo at 2.73 Å. The tries that converged had saddles at 1.683, 1.683 and 1.683 eV.

| Path (Å) | x | y | z | Energy (eV) |
| --- | --- | --- | --- | --- |
| 0.00 | 0.222 | 0.749 | 0.669 | 0.000 |
| 0.44 | 0.191 | 0.752 | 0.673 | 0.186 |
| 0.90 | 0.144 | 0.752 | 0.682 | 0.834 |
| 1.34 | 0.103 | 0.751 | 0.697 | 1.364 |
| 1.77 | 0.068 | 0.751 | 0.719 | 1.683 |
| 2.43 | 0.017 | 0.751 | 0.750 | 1.218 |
| 3.08 | 0.005 | 0.750 | 0.791 | 0.613 |
| 3.73 | 0.003 | 0.749 | 0.806 | 0.239 |
| 4.39 | 0.004 | 0.750 | 0.807 | 0.044 |

Hop 2 takes the ion from the site of atom 18 in cell [0 0 0] to that of atom 9. At the highest image its neighbours are Mo at 1.84, Sr at 2.38, Sr at 2.39, O at 2.67, O at 2.69, O at 2.75 Å. The tries that converged had saddles at 1.943, 1.942 and 1.942 eV.

| Path (Å) | x | y | z | Energy (eV) |
| --- | --- | --- | --- | --- |
| 0.00 | 0.749 | 0.497 | 0.807 | 0.045 |
| 0.58 | 0.748 | 0.497 | 0.806 | 0.217 |
| 1.18 | 0.747 | 0.493 | 0.793 | 0.518 |
| 1.79 | 0.746 | 0.470 | 0.751 | 1.453 |
| 2.39 | 0.747 | 0.427 | 0.715 | 1.942 |
| 2.88 | 0.749 | 0.390 | 0.688 | 1.596 |
| 3.35 | 0.749 | 0.347 | 0.675 | 1.213 |
| 3.83 | 0.750 | 0.298 | 0.669 | 0.628 |
| 4.31 | 0.752 | 0.275 | 0.667 | 0.481 |

Hop 3 takes the ion from the site of atom 29 in cell [−1 0 0] to that of atom 15. At the highest image its neighbours are Mo at 1.87, Pb at 2.33, Sr at 2.39, O at 2.69, O at 2.70, O at 2.74 Å. The tries that converged had saddles at 2.004, 2.004 and 2.004 eV.

| Path (Å) | x | y | z | Energy (eV) |
| --- | --- | --- | --- | --- |
| 0.00 | -0.240 | 0.498 | 0.168 | 0.110 |
| 0.48 | -0.209 | 0.503 | 0.167 | 0.293 |
| 0.95 | -0.160 | 0.515 | 0.167 | 0.971 |
| 1.42 | -0.116 | 0.540 | 0.168 | 1.660 |
| 1.87 | -0.077 | 0.576 | 0.169 | 2.004 |
| 2.37 | -0.038 | 0.618 | 0.170 | 1.620 |
| 2.84 | -0.014 | 0.663 | 0.170 | 0.922 |
| 3.31 | -0.003 | 0.710 | 0.171 | 0.246 |
| 3.77 | 0.002 | 0.740 | 0.170 | 0.078 |

Hop 4 takes the ion from the site of atom 17 in cell [0 0 0] to that of atom 9. At the highest image its neighbours are Mo at 1.85, Sr at 2.38, Sr at 2.39, O at 2.65, O at 2.68, O at 2.74 Å. The tries that converged had saddles at 1.924, 1.924 and 1.925 eV.

| Path (Å) | x | y | z | Energy (eV) |
| --- | --- | --- | --- | --- |
| 0.00 | 0.749 | 0.497 | 0.524 | 0.045 |
| 0.77 | 0.750 | 0.497 | 0.527 | 0.276 |
| 1.53 | 0.748 | 0.479 | 0.570 | 1.161 |
| 2.28 | 0.749 | 0.430 | 0.617 | 1.924 |
| 2.80 | 0.748 | 0.389 | 0.644 | 1.516 |
| 3.32 | 0.747 | 0.339 | 0.656 | 0.942 |
| 3.85 | 0.748 | 0.291 | 0.662 | 0.336 |
| 4.37 | 0.750 | 0.290 | 0.663 | 0.211 |
| 4.90 | 0.749 | 0.289 | 0.663 | 0.049 |

Hop 5 takes the ion from the site of atom 44 in cell [1 0 0] to that of atom 9. At the highest image its neighbours are Mo at 1.84, Sr at 2.39, Sr at 2.40, O at 2.64, Mo at 2.67, O at 2.72 Å. The tries that converged had saddles at 2.194, 2.194 and 2.194 eV.

| Path (Å) | x | y | z | Energy (eV) |
| --- | --- | --- | --- | --- |
| 0.00 | 0.998 | 0.249 | 0.527 | 0.044 |
| 0.63 | 0.998 | 0.247 | 0.525 | 0.235 |
| 1.25 | 0.991 | 0.245 | 0.543 | 0.604 |
| 1.88 | 0.959 | 0.245 | 0.586 | 1.638 |
| 2.49 | 0.915 | 0.246 | 0.625 | 2.194 |
| 3.18 | 0.853 | 0.247 | 0.654 | 1.783 |
| 3.86 | 0.791 | 0.249 | 0.664 | 0.943 |
| 4.53 | 0.788 | 0.250 | 0.665 | 0.751 |
| 5.21 | 0.786 | 0.249 | 0.666 | 0.487 |

Hop 6 takes the ion from the site of atom 27 in cell [1 0 0] to that of atom 17. At the highest image its neighbours are Mo at 1.84, Sr at 2.39, Sr at 2.40, O at 2.63, Mo at 2.67, O at 2.72 Å. The tries that converged had saddles at 2.155, 2.155 and 2.155 eV.

| Path (Å) | x | y | z | Energy (eV) |
| --- | --- | --- | --- | --- |
| 0.00 | 0.998 | 0.710 | 0.500 | 0.051 |
| 0.62 | 0.998 | 0.713 | 0.499 | 0.250 |
| 1.23 | 0.991 | 0.683 | 0.497 | 0.613 |
| 1.84 | 0.961 | 0.621 | 0.497 | 1.625 |
| 2.45 | 0.917 | 0.563 | 0.497 | 2.155 |
| 3.15 | 0.854 | 0.519 | 0.498 | 1.771 |
| 3.85 | 0.791 | 0.503 | 0.500 | 0.939 |
| 4.54 | 0.788 | 0.503 | 0.500 | 0.739 |
| 5.22 | 0.784 | 0.502 | 0.500 | 0.485 |

Hop 7 takes the ion from the site of atom 29 in cell [0 0 0] to that of atom 25. At the highest image its neighbours are Mo at 1.86, Pb at 2.35, Sr at 2.41, O at 2.66, Mo at 2.72, O at 2.74 Å. The tries that converged had saddles at 2.299, 2.299 and 2.299 eV.

| Path (Å) | x | y | z | Energy (eV) |
| --- | --- | --- | --- | --- |
| 0.00 | 0.755 | 0.502 | 0.167 | 0.617 |
| 0.61 | 0.752 | 0.496 | 0.198 | 0.957 |
| 1.21 | 0.751 | 0.477 | 0.239 | 1.885 |
| 1.82 | 0.752 | 0.435 | 0.275 | 2.299 |
| 2.22 | 0.753 | 0.397 | 0.295 | 2.031 |
| 2.62 | 0.753 | 0.359 | 0.314 | 1.405 |
| 3.01 | 0.754 | 0.320 | 0.327 | 0.681 |
| 3.39 | 0.754 | 0.283 | 0.334 | 0.195 |
| 3.77 | 0.754 | 0.259 | 0.336 | 0.078 |

Hop 8 takes the ion from the site of atom 48 in cell [0 1 0] to that of atom 13. At the highest image its neighbours are Mo at 1.87, Pb at 2.32, Sr at 2.39, O at 2.70, O at 2.74, O at 2.74 Å. The tries that converged had saddles at 1.980, 1.980 and 1.980 eV.

| Path (Å) | x | y | z | Energy (eV) |
| --- | --- | --- | --- | --- |
| 0.00 | 0.237 | 1.002 | 0.830 | 0.000 |
| 0.46 | 0.208 | 0.997 | 0.832 | 0.163 |
| 0.92 | 0.162 | 0.985 | 0.832 | 0.848 |
| 1.38 | 0.118 | 0.958 | 0.833 | 1.634 |
| 1.84 | 0.078 | 0.924 | 0.833 | 1.980 |
| 2.34 | 0.036 | 0.883 | 0.832 | 1.589 |
| 2.84 | 0.014 | 0.837 | 0.832 | 1.034 |
| 3.34 | 0.003 | 0.787 | 0.830 | 0.354 |
| 3.86 | -0.001 | 0.753 | 0.828 | 0.165 |

Hop 9 takes the ion from the site of atom 30 in cell [0 0 0] to that of atom 9. At the highest image its neighbours are Mo at 1.85, Pb at 2.35, Sr at 2.40, O at 2.69, O at 2.73, O at 2.75 Å. The tries that converged had saddles at 2.599, 2.598 and 2.598 eV.

| Path (Å) | x | y | z | Energy (eV) |
| --- | --- | --- | --- | --- |
| 0.00 | 0.752 | -0.002 | 0.520 | 0.044 |
| 0.47 | 0.753 | -0.001 | 0.520 | 0.192 |
| 0.94 | 0.753 | 0.001 | 0.530 | 0.469 |
| 1.41 | 0.752 | 0.014 | 0.559 | 1.284 |
| 1.87 | 0.752 | 0.042 | 0.588 | 2.201 |
| 2.33 | 0.752 | 0.076 | 0.618 | 2.598 |
| 2.99 | 0.753 | 0.136 | 0.649 | 1.974 |
| 3.65 | 0.753 | 0.204 | 0.664 | 1.000 |
| 4.29 | 0.752 | 0.253 | 0.667 | 0.651 |

Hop 10 takes the ion from the site of atom 57 in cell [0 0 0] to that of atom 9. At the highest image its neighbours are Mo at 1.87, Pb at 2.34, Sr at 2.40, O at 2.71, O at 2.74, O at 2.75 Å. The tries that converged had saddles at 2.300, 2.301 and 2.301 eV.

| Path (Å) | x | y | z | Energy (eV) |
| --- | --- | --- | --- | --- |
| 0.00 | 0.500 | 0.257 | 0.518 | 0.044 |
| 0.56 | 0.500 | 0.256 | 0.521 | 0.235 |
| 1.12 | 0.504 | 0.255 | 0.537 | 0.656 |
| 1.68 | 0.526 | 0.254 | 0.573 | 1.762 |
| 2.24 | 0.564 | 0.253 | 0.607 | 2.300 |
| 2.76 | 0.610 | 0.254 | 0.633 | 1.844 |
| 3.27 | 0.660 | 0.254 | 0.654 | 1.027 |
| 3.77 | 0.712 | 0.256 | 0.663 | 0.374 |
| 4.27 | 0.748 | 0.255 | 0.667 | 0.182 |

Hop 11 takes the ion from the site of atom 43 in cell [0 0 0] to that of atom 9. At the highest image its neighbours are Mo at 1.84, Pb at 2.34, Sr at 2.40, O at 2.68, O at 2.73, O at 2.75 Å. The tries that converged had saddles at 2.580, 2.580 and 2.581 eV.

| Path (Å) | x | y | z | Energy (eV) |
| --- | --- | --- | --- | --- |
| 0.00 | 0.499 | 0.252 | 0.813 | 0.045 |
| 0.58 | 0.500 | 0.252 | 0.810 | 0.248 |
| 1.17 | 0.506 | 0.252 | 0.790 | 0.814 |
| 1.75 | 0.534 | 0.251 | 0.752 | 2.014 |
| 2.34 | 0.575 | 0.251 | 0.714 | 2.580 |
| 2.85 | 0.622 | 0.252 | 0.688 | 2.161 |
| 3.36 | 0.672 | 0.253 | 0.672 | 1.451 |
| 3.87 | 0.721 | 0.253 | 0.666 | 0.781 |
| 4.38 | 0.753 | 0.252 | 0.665 | 0.622 |

Hop 12 takes the ion from the site of atom 25 in cell [0 0 0] to that of atom 17. At the highest image its neighbours are Mo at 1.85, Pb at 2.35, Sr at 2.40, O at 2.69, O at 2.73, O at 2.75 Å. The tries that converged had saddles at 2.551, 2.551 and 2.552 eV.

| Path (Å) | x | y | z | Energy (eV) |
| --- | --- | --- | --- | --- |
| 0.00 | 0.753 | 0.281 | 0.333 | 0.050 |
| 0.56 | 0.753 | 0.283 | 0.334 | 0.250 |
| 1.13 | 0.754 | 0.313 | 0.339 | 0.784 |
| 1.70 | 0.754 | 0.369 | 0.358 | 1.983 |
| 2.28 | 0.754 | 0.425 | 0.385 | 2.551 |
| 2.80 | 0.754 | 0.465 | 0.416 | 2.130 |
| 3.32 | 0.755 | 0.489 | 0.451 | 1.404 |
| 3.83 | 0.755 | 0.498 | 0.483 | 0.770 |
| 4.34 | 0.753 | 0.502 | 0.503 | 0.617 |

Hop 13 takes the ion from the site of atom 19 in cell [0 0 0] to that of atom 9. At the highest image its neighbours are Mo at 1.86, Pb at 2.34, Sr at 2.40, O at 2.70, O at 2.73, O at 2.75 Å. The tries that converged had saddles at 2.288, 2.288 and 2.288 eV.

| Path (Å) | x | y | z | Energy (eV) |
| --- | --- | --- | --- | --- |
| 0.00 | 0.758 | 0.000 | 0.816 | 0.044 |
| 0.57 | 0.755 | 0.000 | 0.811 | 0.243 |
| 1.14 | 0.753 | 0.004 | 0.793 | 0.715 |
| 1.70 | 0.752 | 0.025 | 0.757 | 1.813 |
| 2.26 | 0.752 | 0.063 | 0.724 | 2.288 |
| 2.77 | 0.753 | 0.110 | 0.698 | 1.844 |
| 3.29 | 0.753 | 0.161 | 0.678 | 1.032 |
| 3.80 | 0.755 | 0.213 | 0.669 | 0.362 |
| 4.32 | 0.755 | 0.249 | 0.666 | 0.165 |

Hop 14 takes the ion from the site of atom 49 in cell [0 0 0] to that of atom 13. At the highest image its neighbours are Mo at 1.86, Pb at 2.35, Sr at 2.39, O at 2.65, Mo at 2.69, O at 2.71 Å. The tries that converged had saddles at 2.178, 2.179 and 2.178 eV.

| Path (Å) | x | y | z | Energy (eV) |
| --- | --- | --- | --- | --- |
| 0.00 | 0.240 | 0.499 | 0.830 | 0.000 |
| 0.52 | 0.210 | 0.502 | 0.834 | 0.164 |
| 1.03 | 0.159 | 0.515 | 0.835 | 0.897 |
| 1.53 | 0.111 | 0.548 | 0.835 | 1.775 |
| 2.02 | 0.065 | 0.584 | 0.835 | 2.178 |
| 2.53 | 0.024 | 0.625 | 0.834 | 1.871 |
| 3.04 | 0.007 | 0.672 | 0.833 | 1.338 |
| 3.55 | 0.000 | 0.719 | 0.831 | 0.629 |
| 4.05 | -0.001 | 0.746 | 0.829 | 0.481 |

Hop 15 takes the ion from the site of atom 17 in cell [0 0 0] to that of atom 14. At the highest image its neighbours are Mo at 1.87, Pb at 2.32, Sr at 2.39, O at 2.71, O at 2.73, O at 2.74 Å. The tries that converged had saddles at 2.295, 2.296 and 2.296 eV.

| Path (Å) | x | y | z | Energy (eV) |
| --- | --- | --- | --- | --- |
| 0.00 | 0.750 | 0.498 | 0.504 | 0.181 |
| 0.51 | 0.715 | 0.503 | 0.503 | 0.345 |
| 1.02 | 0.664 | 0.517 | 0.502 | 0.988 |
| 1.53 | 0.614 | 0.549 | 0.502 | 1.829 |
| 2.06 | 0.566 | 0.589 | 0.501 | 2.295 |
| 2.65 | 0.525 | 0.641 | 0.502 | 1.759 |
| 3.26 | 0.504 | 0.700 | 0.502 | 0.598 |
| 3.85 | 0.500 | 0.724 | 0.504 | 0.241 |
| 4.44 | 0.502 | 0.727 | 0.505 | 0.050 |

Hop 16 takes the ion from the site of atom 26 in cell [−1 0 0] to that of atom 15. At the highest image its neighbours are Mo at 1.83, Sr at 2.36, Ba at 2.48, O at 2.71, O at 2.72, O at 2.78 Å. The tries that converged had saddles at 2.045, 2.044 and 2.045 eV.

| Path (Å) | x | y | z | Energy (eV) |
| --- | --- | --- | --- | --- |
| 0.00 | -0.230 | 0.745 | 0.333 | 0.110 |
| 0.41 | -0.200 | 0.740 | 0.326 | 0.309 |
| 0.83 | -0.156 | 0.737 | 0.315 | 1.012 |
| 1.24 | -0.115 | 0.737 | 0.297 | 1.737 |
| 1.66 | -0.077 | 0.736 | 0.277 | 2.044 |
| 2.09 | -0.040 | 0.736 | 0.255 | 1.737 |
| 2.52 | -0.019 | 0.737 | 0.229 | 1.410 |
| 2.95 | -0.008 | 0.740 | 0.200 | 0.823 |
| 3.37 | -0.001 | 0.744 | 0.177 | 0.617 |

Hop 17 takes the ion from the site of atom 18 in cell [0 0 0] to that of atom 16. At the highest image its neighbours are Mo at 1.83, Sr at 2.36, Ba at 2.49, O at 2.71, O at 2.73, O at 2.76 Å. The tries that converged had saddles at 2.237, 2.235 and 2.235 eV.

| Path (Å) | x | y | z | Energy (eV) |
| --- | --- | --- | --- | --- |
| 0.00 | 0.735 | 0.500 | 0.828 | 0.622 |
| 0.46 | 0.706 | 0.506 | 0.826 | 0.785 |
| 0.91 | 0.658 | 0.520 | 0.824 | 1.425 |
| 1.36 | 0.616 | 0.543 | 0.823 | 1.926 |
| 1.82 | 0.579 | 0.580 | 0.823 | 2.235 |
| 2.28 | 0.543 | 0.620 | 0.824 | 1.937 |
| 2.75 | 0.518 | 0.666 | 0.825 | 1.257 |
| 3.20 | 0.505 | 0.712 | 0.828 | 0.602 |
| 3.64 | 0.501 | 0.732 | 0.830 | 0.482 |

Hop 18 takes the ion from the site of atom 40 in cell [0 0 −1] to that of atom 15. At the highest image its neighbours are Mo at 1.86, Pb at 2.36, Pb at 2.37, O at 2.71, O at 2.73, O at 2.74 Å. The tries that converged had saddles at 2.641, 2.641 and 2.641 eV.

| Path (Å) | x | y | z | Energy (eV) |
| --- | --- | --- | --- | --- |
| 0.00 | 0.248 | 0.750 | -0.004 | 0.110 |
| 0.50 | 0.216 | 0.750 | -0.001 | 0.337 |
| 0.98 | 0.168 | 0.751 | 0.008 | 1.207 |
| 1.47 | 0.122 | 0.752 | 0.027 | 2.202 |
| 1.97 | 0.075 | 0.752 | 0.052 | 2.641 |
| 2.48 | 0.036 | 0.753 | 0.084 | 2.177 |
| 3.00 | 0.010 | 0.754 | 0.118 | 1.265 |
| 3.52 | 0.000 | 0.752 | 0.151 | 0.475 |
| 4.02 | -0.003 | 0.745 | 0.172 | 0.268 |

Hop 19 takes the ion from the site of atom 55 in cell [0 0 0] to that of atom 27. At the highest image its neighbours are Mo at 1.82, Sr at 2.35, Ba at 2.49, O at 2.72, O at 2.74, O at 2.77 Å. The tries that converged had saddles at 2.514, 2.514 and 2.514 eV.

| Path (Å) | x | y | z | Energy (eV) |
| --- | --- | --- | --- | --- |
| 0.00 | 0.222 | 0.742 | 0.335 | 0.487 |
| 0.65 | 0.221 | 0.744 | 0.336 | 0.739 |
| 1.31 | 0.218 | 0.743 | 0.337 | 0.922 |
| 1.97 | 0.158 | 0.736 | 0.351 | 1.938 |
| 2.64 | 0.095 | 0.734 | 0.380 | 2.514 |
| 3.13 | 0.057 | 0.734 | 0.409 | 2.144 |
| 3.62 | 0.023 | 0.735 | 0.441 | 1.348 |
| 4.12 | 0.006 | 0.740 | 0.476 | 0.734 |
| 4.60 | 0.000 | 0.746 | 0.494 | 0.617 |

Hop 20 takes the ion from the site of atom 46 in cell [1 0 0] to that of atom 10. At the highest image its neighbours are Mo at 1.86, Pb at 2.37, Pb at 2.37, O at 2.70, O at 2.74, O at 2.75 Å. The tries that converged had saddles at 2.584, 2.583 and 2.583 eV.

| Path (Å) | x | y | z | Energy (eV) |
| --- | --- | --- | --- | --- |
| 0.00 | 1.004 | 0.251 | 0.824 | 0.268 |
| 0.54 | 1.000 | 0.252 | 0.845 | 0.449 |
| 1.09 | 0.991 | 0.251 | 0.878 | 1.186 |
| 1.63 | 0.966 | 0.251 | 0.914 | 2.082 |
| 2.17 | 0.926 | 0.250 | 0.947 | 2.583 |
| 2.66 | 0.878 | 0.250 | 0.971 | 2.146 |
| 3.15 | 0.832 | 0.250 | 0.990 | 1.095 |
| 3.63 | 0.786 | 0.250 | 0.999 | 0.220 |
| 4.12 | 0.753 | 0.250 | 1.002 | 0.000 |

Hop 21 takes the ion from the site of atom 30 in cell [−1 1 0] to that of atom 27. At the highest image its neighbours are Mo at 1.83, Sr at 2.36, Ba at 2.49, O at 2.71, O at 2.73, O at 2.76 Å. The tries that converged had saddles at 2.525, 2.525 and 2.525 eV.

| Path (Å) | x | y | z | Energy (eV) |
| --- | --- | --- | --- | --- |
| 0.00 | -0.223 | 0.997 | 0.505 | 0.487 |
| 0.69 | -0.223 | 0.997 | 0.505 | 0.761 |
| 1.37 | -0.220 | 0.996 | 0.505 | 0.942 |
| 2.04 | -0.157 | 0.975 | 0.509 | 1.981 |
| 2.71 | -0.094 | 0.931 | 0.511 | 2.525 |
| 3.18 | -0.058 | 0.889 | 0.511 | 2.180 |
| 3.66 | -0.025 | 0.843 | 0.510 | 1.415 |
| 4.13 | -0.007 | 0.792 | 0.508 | 0.780 |
| 4.59 | -0.001 | 0.761 | 0.504 | 0.651 |

Hop 22 takes the ion from the site of atom 20 in cell [0 0 1] to that of atom 10. At the highest image its neighbours are Mo at 1.84, Pb at 2.33, Ba at 2.50, O at 2.73, O at 2.76, O at 2.78 Å. The tries that converged had saddles at 2.572, 2.572 and 2.573 eV.

| Path (Å) | x | y | z | Energy (eV) |
| --- | --- | --- | --- | --- |
| 0.00 | 0.752 | -0.002 | 1.165 | 0.268 |
| 0.50 | 0.757 | 0.003 | 1.147 | 0.444 |
| 1.02 | 0.763 | 0.021 | 1.112 | 1.226 |
| 1.53 | 0.764 | 0.056 | 1.078 | 2.170 |
| 2.04 | 0.764 | 0.095 | 1.047 | 2.572 |
| 2.51 | 0.761 | 0.137 | 1.022 | 2.253 |
| 2.97 | 0.759 | 0.181 | 1.006 | 1.584 |
| 3.44 | 0.754 | 0.223 | 0.999 | 0.859 |
| 3.91 | 0.751 | 0.249 | 0.998 | 0.681 |

Hop 23 takes the ion from the site of atom 59 in cell [0 0 0] to that of atom 58. At the highest image its neighbours are Mo at 1.85, Pb at 2.32, Ba at 2.49, O at 2.67, O at 2.71, Mo at 2.71 Å. The tries that converged had saddles at 2.503, 2.503 and 2.503 eV.

| Path (Å) | x | y | z | Energy (eV) |
| --- | --- | --- | --- | --- |
| 0.00 | 0.244 | -0.002 | 0.167 | 0.110 |
| 0.50 | 0.217 | 0.002 | 0.163 | 0.286 |
| 1.01 | 0.166 | 0.019 | 0.159 | 1.085 |
| 1.52 | 0.117 | 0.054 | 0.157 | 2.072 |
| 2.03 | 0.068 | 0.091 | 0.157 | 2.503 |
| 2.52 | 0.029 | 0.133 | 0.158 | 2.177 |
| 3.01 | 0.010 | 0.181 | 0.160 | 1.591 |
| 3.52 | 0.002 | 0.227 | 0.164 | 0.855 |
| 4.03 | -0.001 | 0.255 | 0.168 | 0.681 |

Hop 24 takes the ion from the site of atom 29 in cell [0 0 0] to that of atom 28. At the highest image its neighbours are Mo at 1.85, Pb at 2.30, Ba at 2.49, O at 2.68, O at 2.68, Mo at 2.72 Å. The tries that converged had saddles at 2.548, 2.548 and 2.548 eV.

| Path (Å) | x | y | z | Energy (eV) |
| --- | --- | --- | --- | --- |
| 0.00 | 0.756 | 0.499 | 0.166 | 0.657 |
| 0.48 | 0.728 | 0.502 | 0.169 | 0.820 |
| 0.98 | 0.683 | 0.510 | 0.172 | 1.552 |
| 1.47 | 0.636 | 0.529 | 0.174 | 2.207 |
| 1.96 | 0.593 | 0.568 | 0.175 | 2.548 |
| 2.47 | 0.555 | 0.616 | 0.174 | 2.113 |
| 2.98 | 0.521 | 0.665 | 0.173 | 1.144 |
| 3.48 | 0.503 | 0.715 | 0.170 | 0.300 |
| 4.00 | 0.498 | 0.745 | 0.166 | 0.078 |

Hop 25 takes the ion from the site of atom 45 in cell [0 0 0] to that of atom 25. At the highest image its neighbours are Mo at 1.84, Pb at 2.31, Ba at 2.50, O at 2.71, O at 2.77, O at 2.77 Å.

| Path (Å) | x | y | z | Energy (eV) |
| --- | --- | --- | --- | --- |
| 0.00 | 0.498 | 0.250 | 0.168 | 0.616 |
| 0.49 | 0.502 | 0.255 | 0.187 | 0.826 |
| 0.98 | 0.516 | 0.260 | 0.219 | 1.656 |
| 1.46 | 0.544 | 0.262 | 0.251 | 2.549 |
| 1.94 | 0.580 | 0.262 | 0.281 | 2.957 |
| 2.43 | 0.626 | 0.261 | 0.306 | 2.531 |
| 2.91 | 0.673 | 0.258 | 0.325 | 1.669 |
| 3.39 | 0.719 | 0.254 | 0.333 | 0.865 |
| 3.86 | 0.750 | 0.253 | 0.336 | 0.657 |

Hop 26 takes the ion from the site of atom 28 in cell [0 −1 0] to that of atom 20. At the highest image its neighbours are Mo at 1.81, Ba at 2.45, Ba at 2.46, O at 2.74, O at 2.75, O at 2.77 Å. The tries that converged had saddles at 2.576, 2.577 and 2.576 eV.

| Path (Å) | x | y | z | Energy (eV) |
| --- | --- | --- | --- | --- |
| 0.00 | 0.501 | -0.240 | 0.166 | 0.681 |
| 0.44 | 0.507 | -0.212 | 0.166 | 0.854 |
| 0.88 | 0.522 | -0.166 | 0.166 | 1.587 |
| 1.32 | 0.547 | -0.122 | 0.166 | 2.251 |
| 1.77 | 0.584 | -0.083 | 0.167 | 2.576 |
| 2.20 | 0.622 | -0.050 | 0.168 | 2.273 |
| 2.64 | 0.665 | -0.024 | 0.168 | 1.575 |
| 3.08 | 0.712 | -0.007 | 0.169 | 0.821 |
| 3.51 | 0.740 | -0.001 | 0.168 | 0.656 |

Hop 27 takes the ion from the site of atom 29 in cell [0 0 1] to that of atom 10. At the highest image its neighbours are Mo at 1.86, Pb at 2.30, Ba at 2.48, O at 2.70, O at 2.74, O at 2.78 Å. The tries that converged had saddles at 2.324, 2.324 and 2.324 eV.

| Path (Å) | x | y | z | Energy (eV) |
| --- | --- | --- | --- | --- |
| 0.00 | 0.752 | 0.501 | 1.166 | 0.268 |
| 0.38 | 0.754 | 0.498 | 1.151 | 0.365 |
| 0.77 | 0.757 | 0.491 | 1.126 | 0.803 |
| 1.17 | 0.760 | 0.477 | 1.099 | 1.479 |
| 1.56 | 0.761 | 0.452 | 1.075 | 2.031 |
| 1.95 | 0.761 | 0.420 | 1.054 | 2.324 |
| 2.56 | 0.760 | 0.364 | 1.025 | 1.700 |
| 3.17 | 0.756 | 0.301 | 1.006 | 0.487 |
| 3.77 | 0.750 | 0.256 | 0.998 | 0.078 |

Hop 28 takes the ion from the site of atom 19 in cell [0 0 0] to that of atom 10. At the highest image its neighbours are Mo at 1.85, Pb at 2.31, Ba at 2.49, O at 2.71, O at 2.77, O at 2.78 Å. The tries that converged had saddles at 2.281, 2.282 and 2.281 eV.

| Path (Å) | x | y | z | Energy (eV) |
| --- | --- | --- | --- | --- |
| 0.00 | 0.753 | -0.002 | 0.831 | 0.268 |
| 0.50 | 0.757 | 0.004 | 0.853 | 0.455 |
| 0.99 | 0.761 | 0.018 | 0.886 | 1.176 |
| 1.47 | 0.763 | 0.046 | 0.917 | 1.923 |
| 1.95 | 0.763 | 0.084 | 0.944 | 2.281 |
| 2.41 | 0.761 | 0.126 | 0.967 | 1.926 |
| 2.88 | 0.760 | 0.171 | 0.985 | 1.106 |
| 3.35 | 0.755 | 0.218 | 0.996 | 0.365 |
| 3.82 | 0.751 | 0.247 | 1.000 | 0.165 |

Hop 29 takes the ion from the site of atom 26 in cell [0 0 0] to that of atom 14. At the highest image its neighbours are Mo at 1.85, Pb at 2.30, Ba at 2.49, O at 2.68, O at 2.74, Mo at 2.78 Å. The tries that converged had saddles at 2.588, 2.588 and 2.588 eV.

| Path (Å) | x | y | z | Energy (eV) |
| --- | --- | --- | --- | --- |
| 0.00 | 0.749 | 0.748 | 0.334 | 0.181 |
| 0.51 | 0.715 | 0.746 | 0.339 | 0.425 |
| 1.01 | 0.665 | 0.741 | 0.351 | 1.244 |
| 1.51 | 0.617 | 0.740 | 0.374 | 2.165 |
| 2.00 | 0.571 | 0.738 | 0.399 | 2.588 |
| 2.48 | 0.533 | 0.739 | 0.426 | 2.249 |
| 2.95 | 0.512 | 0.742 | 0.456 | 1.543 |
| 3.42 | 0.502 | 0.745 | 0.485 | 0.807 |
| 3.89 | 0.498 | 0.748 | 0.504 | 0.617 |

Hop 30 takes the ion from the site of atom 18 in cell [0 0 0] to that of atom 10. At the highest image its neighbours are Mo at 1.84, Pb at 2.33, Ba at 2.50, O at 2.74, O at 2.76, O at 2.77 Å. The tries that converged had saddles at 2.519, 2.518 and 2.518 eV.

| Path (Å) | x | y | z | Energy (eV) |
| --- | --- | --- | --- | --- |
| 0.00 | 0.751 | 0.502 | 0.831 | 0.268 |
| 0.54 | 0.757 | 0.497 | 0.850 | 0.422 |
| 1.08 | 0.762 | 0.482 | 0.886 | 1.107 |
| 1.61 | 0.764 | 0.447 | 0.921 | 2.059 |
| 2.14 | 0.764 | 0.406 | 0.953 | 2.518 |
| 2.60 | 0.762 | 0.365 | 0.976 | 2.209 |
| 3.05 | 0.760 | 0.322 | 0.991 | 1.457 |
| 3.50 | 0.755 | 0.281 | 0.998 | 0.676 |
| 3.96 | 0.752 | 0.254 | 1.000 | 0.482 |

Hop 31 takes the ion from the site of atom 43 in cell [0 0 0] to that of atom 19. At the highest image its neighbours are Mo at 1.85, Pb at 2.30, Ba at 2.49, O at 2.67, O at 2.71, Mo at 2.77 Å. The tries that converged had saddles at 2.586, 2.586 and 2.586 eV.

| Path (Å) | x | y | z | Energy (eV) |
| --- | --- | --- | --- | --- |
| 0.00 | 0.498 | 0.248 | 0.832 | 0.165 |
| 0.54 | 0.502 | 0.219 | 0.830 | 0.336 |
| 1.09 | 0.521 | 0.168 | 0.827 | 1.137 |
| 1.62 | 0.558 | 0.118 | 0.826 | 2.132 |
| 2.14 | 0.597 | 0.069 | 0.825 | 2.586 |
| 2.64 | 0.640 | 0.030 | 0.825 | 2.237 |
| 3.13 | 0.688 | 0.010 | 0.828 | 1.537 |
| 3.62 | 0.732 | 0.001 | 0.830 | 0.781 |
| 4.11 | 0.759 | -0.002 | 0.832 | 0.622 |

Hop 32 takes the ion from the site of atom 30 in cell [0 1 0] to that of atom 14. At the highest image its neighbours are Mo at 1.86, Pb at 2.30, Ba at 2.48, O at 2.66, O at 2.72, Mo at 2.76 Å. The tries that converged had saddles at 2.615, 2.614 and 2.614 eV.

| Path (Å) | x | y | z | Energy (eV) |
| --- | --- | --- | --- | --- |
| 0.00 | 0.748 | 1.002 | 0.502 | 0.182 |
| 0.54 | 0.719 | 0.997 | 0.503 | 0.353 |
| 1.07 | 0.667 | 0.978 | 0.506 | 1.156 |
| 1.60 | 0.618 | 0.940 | 0.507 | 2.158 |
| 2.13 | 0.569 | 0.900 | 0.508 | 2.614 |
| 2.59 | 0.532 | 0.860 | 0.507 | 2.289 |
| 3.06 | 0.512 | 0.815 | 0.505 | 1.631 |
| 3.54 | 0.501 | 0.770 | 0.503 | 0.846 |
| 4.02 | 0.498 | 0.740 | 0.501 | 0.651 |

Hop 33 takes the ion from the site of atom 45 in cell [0 0 1] to that of atom 10. At the highest image its neighbours are Mo at 1.82, Ba at 2.44, Ba at 2.44, O at 2.72, O at 2.75, O at 2.78 Å. The tries that converged had saddles at 2.371, 2.370 and 2.371 eV.

| Path (Å) | x | y | z | Energy (eV) |
| --- | --- | --- | --- | --- |
| 0.00 | 0.502 | 0.250 | 1.160 | 0.268 |
| 0.43 | 0.511 | 0.249 | 1.138 | 0.460 |
| 0.86 | 0.531 | 0.249 | 1.107 | 1.244 |
| 1.30 | 0.561 | 0.249 | 1.079 | 2.050 |
| 1.73 | 0.594 | 0.249 | 1.053 | 2.370 |
| 2.16 | 0.627 | 0.250 | 1.029 | 2.089 |
| 2.59 | 0.667 | 0.250 | 1.014 | 1.582 |
| 3.02 | 0.712 | 0.251 | 1.004 | 0.859 |
| 3.46 | 0.741 | 0.251 | 1.000 | 0.657 |

Hop 34 takes the ion from the site of atom 25 in cell [0 0 0] to that of atom 20. At the highest image its neighbours are Mo at 1.81, Ba at 2.43, Ba at 2.44, O at 2.73, O at 2.74, O at 2.79 Å. The tries that converged had saddles at 2.685, 2.685 and 2.685 eV.

| Path (Å) | x | y | z | Energy (eV) |
| --- | --- | --- | --- | --- |
| 0.00 | 0.752 | 0.243 | 0.334 | 0.681 |
| 0.44 | 0.750 | 0.213 | 0.330 | 0.864 |
| 0.88 | 0.749 | 0.166 | 0.319 | 1.627 |
| 1.32 | 0.750 | 0.124 | 0.302 | 2.351 |
| 1.76 | 0.749 | 0.086 | 0.279 | 2.685 |
| 2.18 | 0.748 | 0.052 | 0.254 | 2.363 |
| 2.61 | 0.748 | 0.025 | 0.226 | 1.606 |
| 3.04 | 0.749 | 0.008 | 0.196 | 0.819 |
| 3.48 | 0.750 | 0.001 | 0.174 | 0.617 |

Hop 35 takes the ion from the site of atom 43 in cell [0 0 0] to that of atom 10. At the highest image its neighbours are Mo at 1.81, Ba at 2.44, Ba at 2.44, O at 2.72, O at 2.76, O at 2.78 Å. The tries that converged had saddles at 2.317, 2.316 and 2.316 eV.

| Path (Å) | x | y | z | Energy (eV) |
| --- | --- | --- | --- | --- |
| 0.00 | 0.501 | 0.251 | 0.838 | 0.268 |
| 0.45 | 0.510 | 0.248 | 0.858 | 0.425 |
| 0.89 | 0.531 | 0.248 | 0.889 | 1.169 |
| 1.34 | 0.562 | 0.249 | 0.917 | 1.984 |
| 1.78 | 0.595 | 0.249 | 0.944 | 2.316 |
| 2.23 | 0.630 | 0.249 | 0.969 | 2.030 |
| 2.67 | 0.671 | 0.248 | 0.985 | 1.504 |
| 3.12 | 0.716 | 0.249 | 0.994 | 0.791 |
| 3.55 | 0.741 | 0.250 | 0.998 | 0.622 |

Hop 36 takes the ion from the site of atom 30 in cell [0 0 0] to that of atom 25. At the highest image its neighbours are Mo at 1.81, Ba at 2.43, Ba at 2.44, O at 2.70, O at 2.78, O at 2.78 Å. The tries that converged had saddles at 2.662, 2.662 and 2.663 eV.

| Path (Å) | x | y | z | Energy (eV) |
| --- | --- | --- | --- | --- |
| 0.00 | 0.751 | 0.000 | 0.497 | 0.617 |
| 0.42 | 0.748 | 0.007 | 0.478 | 0.757 |
| 0.86 | 0.747 | 0.025 | 0.447 | 1.468 |
| 1.31 | 0.748 | 0.053 | 0.418 | 2.305 |
| 1.76 | 0.749 | 0.087 | 0.391 | 2.662 |
| 2.18 | 0.748 | 0.124 | 0.369 | 2.337 |
| 2.61 | 0.748 | 0.166 | 0.352 | 1.608 |
| 3.04 | 0.748 | 0.211 | 0.341 | 0.848 |
| 3.48 | 0.751 | 0.244 | 0.335 | 0.651 |

A hop's forward barrier is its saddle less its start, and its backward one the saddle less its end. The last column is the furthest that any other atom ends from where it began, which is large when the hop rearranges its surroundings.

| Hop | Length (Å) | Start (eV) | Saddle (eV) | End (eV) | Forward (eV) | Back (eV) | Steps | Others move (Å) |
| --- | --- | --- | --- | --- | --- | --- | --- | --- |
| 1 | 2.77 | 0.000 | 1.683 | 0.044 | 1.683 | 1.639 | 86 | 0.80 |
| 2 | 2.77 | 0.045 | 1.942 | 0.481 | 1.898 | 1.461 | 65 | 0.75 |
| 3 | 2.78 | 0.110 | 2.004 | 0.078 | 1.894 | 1.926 | 65 | 0.32 |
| 4 | 2.78 | 0.045 | 1.924 | 0.049 | 1.880 | 1.875 | 67 | 1.05 |
| 5 | 2.78 | 0.044 | 2.194 | 0.487 | 2.150 | 1.708 | 65 | 1.04 |
| 6 | 2.79 | 0.051 | 2.155 | 0.485 | 2.104 | 1.669 | 86 | 1.04 |
| 7 | 2.80 | 0.617 | 2.299 | 0.078 | 1.682 | 2.221 | 70 | 0.39 |
| 8 | 2.80 | 0.000 | 1.980 | 0.165 | 1.979 | 1.814 | 70 | 0.34 |
| 9 | 2.80 | 0.044 | 2.598 | 0.651 | 2.553 | 1.947 | 77 | 0.71 |
| 10 | 2.80 | 0.044 | 2.300 | 0.182 | 2.256 | 2.119 | 81 | 0.71 |
| 11 | 2.80 | 0.045 | 2.580 | 0.622 | 2.535 | 1.958 | 58 | 0.71 |
| 12 | 2.80 | 0.050 | 2.551 | 0.617 | 2.501 | 1.934 | 66 | 0.72 |
| 13 | 2.81 | 0.044 | 2.288 | 0.165 | 2.243 | 2.122 | 69 | 0.72 |
| 14 | 2.81 | 0.000 | 2.178 | 0.481 | 2.178 | 1.696 | 64 | 0.33 |
| 15 | 2.81 | 0.181 | 2.295 | 0.050 | 2.114 | 2.245 | 54 | 0.72 |
| 16 | 2.81 | 0.110 | 2.044 | 0.617 | 1.935 | 1.428 | 63 | 0.35 |
| 17 | 2.82 | 0.622 | 2.235 | 0.482 | 1.614 | 1.753 | 63 | 0.36 |
| 18 | 2.82 | 0.110 | 2.641 | 0.268 | 2.531 | 2.373 | 67 | 0.34 |
| 19 | 2.82 | 0.487 | 2.514 | 0.617 | 2.027 | 1.897 | 66 | 0.76 |
| 20 | 2.83 | 0.268 | 2.583 | 0.000 | 2.315 | 2.583 | 76 | 0.32 |
| 21 | 2.83 | 0.487 | 2.525 | 0.651 | 2.038 | 1.874 | 66 | 0.76 |
| 22 | 2.83 | 0.268 | 2.572 | 0.681 | 2.304 | 1.891 | 79 | 0.38 |
| 23 | 2.83 | 0.110 | 2.503 | 0.681 | 2.393 | 1.822 | 65 | 0.35 |
| 24 | 2.83 | 0.657 | 2.548 | 0.078 | 1.891 | 2.470 | 65 | 0.39 |
| 25 | 2.83 | 0.616 | 2.957 | 0.657 | 2.341 | 2.300 | 62 | 0.43 |
| 26 | 2.83 | 0.681 | 2.576 | 0.656 | 1.895 | 1.919 | 71 | 0.39 |
| 27 | 2.83 | 0.268 | 2.324 | 0.078 | 2.056 | 2.246 | 77 | 0.35 |
| 28 | 2.84 | 0.268 | 2.281 | 0.165 | 2.013 | 2.116 | 64 | 0.35 |
| 29 | 2.84 | 0.181 | 2.588 | 0.617 | 2.407 | 1.971 | 67 | 0.41 |
| 30 | 2.84 | 0.268 | 2.518 | 0.482 | 2.250 | 2.036 | 60 | 0.34 |
| 31 | 2.85 | 0.165 | 2.586 | 0.622 | 2.421 | 1.964 | 64 | 0.41 |
| 32 | 2.85 | 0.182 | 2.614 | 0.651 | 2.433 | 1.963 | 66 | 0.41 |
| 33 | 2.85 | 0.268 | 2.370 | 0.657 | 2.102 | 1.713 | 65 | 0.37 |
| 34 | 2.85 | 0.681 | 2.685 | 0.617 | 2.004 | 2.068 | 71 | 0.40 |
| 35 | 2.86 | 0.268 | 2.316 | 0.622 | 2.048 | 1.694 | 67 | 0.38 |
| 36 | 2.87 | 0.617 | 2.662 | 0.651 | 2.045 | 2.012 | 63 | 0.39 |

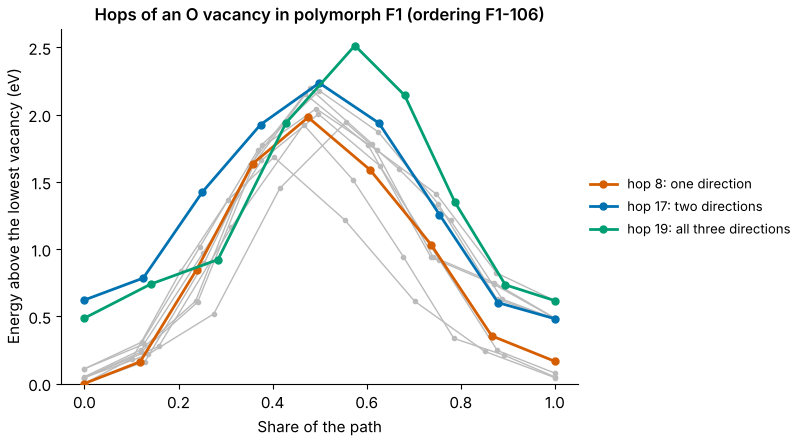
The energy along the ten lowest hops of an O vacancy in polymorph F1 (ordering F1-106), and 1 more that opens a way across, with a point for each image of the band. The coloured ones are those that first open a way across the crystal.

The ends also give a vacancy's energy on each kind of site. Where the lowest and highest differ, the vacancy can relax in more than one way.

| Atoms | Lowest end (eV) | Highest end (eV) |
| --- | --- | --- |
| 13 and 46 | 0.000 | 0.000 |
| 9, 12, 39 and 42 | 0.044 | 0.045 |
| 17 and 60 | 0.049 | 0.051 |
| 29 and 50 | 0.078 | 0.078 |
| 15 and 58 | 0.110 | 0.110 |
| 19 and 48 | 0.165 | 0.165 |
| 14 and 57 | 0.181 | 0.182 |
| 10, 11, 40 and 41 | 0.268 | 0.268 |
| 18 and 49 | 0.481 | 0.482 |
| 27 and 44 | 0.485 | 0.487 |
| 25, 26, 55 and 56 | 0.616 | 0.617 |
| 16 and 43 | 0.622 | 0.622 |
| 30 and 47 | 0.651 | 0.651 |
| 28 and 45 | 0.656 | 0.657 |
| 20 and 59 | 0.681 | 0.681 |

An easy hop may only rattle a vacancy between two sites. So the hops and their copies under the symmetry were added in order of their saddles, until they joined a site to its own image in another cell. That saddle, measured from the lowest vacancy, is the barrier to crossing the crystal.

| Crosses | Barrier (eV) | Set by hop |
| --- | --- | --- |
| along [0 1 0] | 1.980 | 8 |
| within the (0 0 1) planes | 2.235 | 17 |
| in all three directions | 2.514 | 19 |

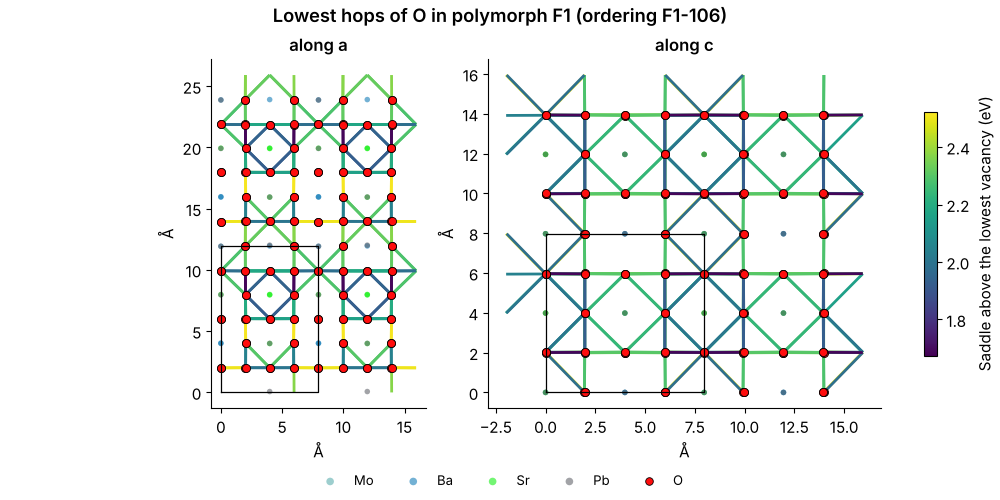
The O sites of polymorph F1 (ordering F1-106) (outlined) and the hops between them whose saddles lie at most 2.51 eV above the lowest vacancy, drawn as straight lines and coloured by that height. They cross the crystal in all three directions. The black outline is the smallest cell (a, b, c = 7.97, 7.97, 11.96 Å; α, β, γ = 90°, 90°, 90°), whose axes needn't be the conventional cell's. Hops that overlap in projection may lie at different depths.

A vacancy's strain and charge reach its images, so the limiting hops were found again in 3×3×2 cells (1080 sites, 23.9 Å wide). The largest of the changes in a hop's forward barrier, its backward barrier and its saddle's height above the band's lowest point is taken as the error, or 0.01 eV if it's less.

| Hop | The band's energies in the larger box (eV) | Forward and back there (eV) | In the first box (eV) |
| --- | --- | --- | --- |
| 8 | 0.000, 0.182, 0.905, 1.669, 2.014, 1.598, 1.070, 0.365, 0.183 | 2.014, 1.831 | 1.979, 1.814 |
| 17 | 0.000, 0.076, 0.509, 1.010, 1.384, 1.611, 1.122, 0.163, -0.150 | 1.611, 1.761 | 1.614, 1.753 |
| 19 | 0.000, 0.290, 0.522, 1.579, 2.118, 1.715, 0.908, 0.298, 0.171 | 2.118, 1.947 | 2.027, 1.897 |

An O vacancy crosses the crystal along [0 1 0] over 1.98 ± 0.03 eV, within the (0 0 1) planes over 2.24 ± 0.01 eV and in all three directions over 2.51 ± 0.09 eV. The error is the change in the limiting hop's own barrier in a larger box,
  though a way in more directions may need an earlier row's hop too, and share its error. It leaves out any change in that hop's height above the lowest vacancy, and the potential's own error.

With no vacancies put in, no diffusion of O through the framework was resolved in 40 ps at up to 1975 K.

#### Hops of a Ba vacancy

Taking out one Ba ion leaves a cell of charge -2, by the nominal charges, and that was given to the potential. The box was 2×2×1 cells, with 240 sites and a width of 12.0 Å. All energies are differences at one charge. In Pmm2 the cell's 4 Ba sites are of 4 kinds, with 5 distinct hops of up to 6.5 Å. All were calculated. A longer hop, or a way through another element's sites, can be easier, so the barriers below are upper bounds in that respect.

For each hop both ends were relaxed, and a band of seven images between them was relaxed with its highest image climbing to the saddle, until no nudged force was over 0.03 eV/Å. Each band follows, with the moving ion's fractional coordinates. Energies are measured from the lowest point of all the bands, which is the vacancy's lowest form and can lie between two sites. A band can settle on a ridge or fail to converge, so those that failed, and those within 0.25 eV of the highest crossing, were tried twice more from other starts. The lowest is kept.

Hop 1 takes the ion from the site of atom 7 in cell [−1 0 0] to that of atom 5. At the highest image its neighbours are O at 2.44, O at 2.46, O at 2.47, O at 2.47, Mo at 3.00, Mo at 3.00 Å. The tries that converged had saddles at 3.835, 3.835 and 3.834 eV.

| Path (Å) | x | y | z | Energy (eV) |
| --- | --- | --- | --- | --- |
| 0.00 | -0.493 | 0.000 | 0.336 | 0.000 |
| 0.60 | -0.454 | 0.000 | 0.334 | 0.304 |
| 1.22 | -0.392 | 0.000 | 0.334 | 1.460 |
| 1.82 | -0.323 | 0.000 | 0.334 | 3.003 |
| 2.43 | -0.249 | 0.000 | 0.334 | 3.834 |
| 3.02 | -0.177 | 0.000 | 0.335 | 3.072 |
| 3.62 | -0.109 | 0.000 | 0.335 | 1.540 |
| 4.21 | -0.049 | 0.000 | 0.335 | 0.382 |
| 4.83 | -0.008 | 0.000 | 0.334 | 0.018 |

Hop 2 takes the ion from the site of atom 53 in cell [0 −1 0] to that of atom 24. At the highest image its neighbours are O at 2.44, O at 2.46, O at 2.48, O at 2.48, Mo at 3.00, Mo at 3.00 Å. The tries that converged had saddles at 3.818, 3.818 and 3.818 eV.

| Path (Å) | x | y | z | Energy (eV) |
| --- | --- | --- | --- | --- |
| 0.00 | 0.500 | -0.492 | 1.000 | 0.038 |
| 0.57 | 0.500 | -0.453 | 0.998 | 0.363 |
| 1.15 | 0.500 | -0.394 | 0.997 | 1.472 |
| 1.75 | 0.500 | -0.326 | 0.997 | 2.995 |
| 2.36 | 0.500 | -0.252 | 0.998 | 3.818 |
| 2.94 | 0.500 | -0.182 | 0.999 | 3.086 |
| 3.53 | 0.500 | -0.114 | 0.999 | 1.607 |
| 4.14 | 0.500 | -0.052 | 0.999 | 0.419 |
| 4.75 | 0.500 | -0.008 | 0.998 | 0.037 |

Hop 3 takes the ion from the site of atom 24 in cell [0 0 −1] to that of atom 7. At the highest image its neighbours are O at 2.44, O at 2.44, O at 2.44, O at 2.44, Mo at 3.01, Mo at 3.01 Å. The tries that converged had saddles at 4.194, 4.195 and 4.194 eV.

| Path (Å) | x | y | z | Energy (eV) |
| --- | --- | --- | --- | --- |
| 0.00 | 0.500 | 0.000 | 0.000 | 0.018 |
| 0.64 | 0.500 | 0.000 | 0.028 | 0.348 |
| 1.28 | 0.500 | 0.000 | 0.069 | 1.577 |
| 1.90 | 0.500 | 0.000 | 0.116 | 3.267 |
| 2.53 | 0.500 | 0.000 | 0.167 | 4.194 |
| 3.16 | 0.500 | 0.000 | 0.218 | 3.278 |
| 3.81 | 0.500 | 0.000 | 0.266 | 1.539 |
| 4.44 | 0.500 | 0.000 | 0.308 | 0.344 |
| 5.08 | 0.500 | 0.000 | 0.333 | 0.037 |

Hop 5 takes the ion from the site of atom 53 in cell [0 −1 −1] to that of atom 7. At the highest image its neighbours are O at 2.28, O at 2.59, O at 2.59, O at 2.64, O at 2.64, Pb at 2.73 Å.

| Path (Å) | x | y | z | Energy (eV) |
| --- | --- | --- | --- | --- |
| 0.00 | 0.500 | -0.500 | 0.000 | 0.017 |
| 1.17 | 0.500 | -0.494 | 0.040 | 1.150 |
| 2.34 | 0.500 | -0.487 | 0.117 | 5.322 |
| 3.52 | 0.500 | -0.466 | 0.202 | 8.479 |
| 4.72 | 0.500 | -0.420 | 0.260 | 9.452 |
| 5.98 | 0.500 | -0.330 | 0.311 | 8.982 |
| 7.24 | 0.500 | -0.196 | 0.327 | 6.315 |
| 8.52 | 0.500 | -0.074 | 0.332 | 1.562 |
| 9.80 | 0.500 | 0.000 | 0.336 | 0.037 |

A hop's forward barrier is its saddle less its start, and its backward one the saddle less its end. The last column is the furthest that any other atom ends from where it began, which is large when the hop rearranges its surroundings.

| Hop | Length (Å) | Start (eV) | Saddle (eV) | End (eV) | Forward (eV) | Back (eV) | Steps | Others move (Å) |
| --- | --- | --- | --- | --- | --- | --- | --- | --- |
| 1 | 3.98 | 0.000 | 3.834 | 0.018 | 3.834 | 3.817 | 68 | 0.22 |
| 2 | 3.99 | 0.038 | 3.818 | 0.037 | 3.780 | 3.781 | 64 | 0.21 |
| 3 | 4.05 | 0.018 | 4.194 | 0.037 | 4.177 | 4.157 | 64 | 0.49 |
| 4 | 5.66 | did not converge |  |  |  |  |  |  |
| 5 | 5.66 | 0.017 | 9.452 | 0.037 | 9.435 | 9.415 | 340 | 0.29 |

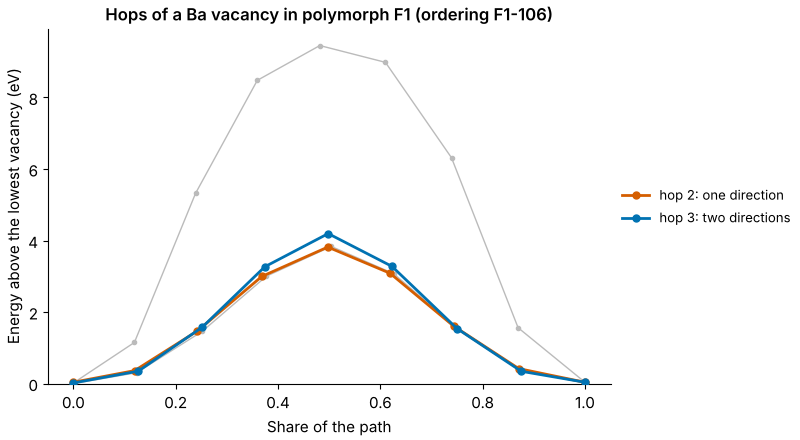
The energy along 4 hops of a Ba vacancy in polymorph F1 (ordering F1-106), with a point for each image of the band. The coloured ones are those that first open a way across the crystal.

The ends also give a vacancy's energy on each kind of site. Where the lowest and highest differ, the vacancy can relax in more than one way.

| Atoms | Lowest end (eV) | Highest end (eV) |
| --- | --- | --- |
| 5 | 0.000 | 0.000 |
| 7 | 0.017 | 0.018 |
| 53 | 0.037 | 0.037 |
| 24 | 0.037 | 0.038 |

An easy hop may only rattle a vacancy between two sites. So the hops and their copies under the symmetry were added in order of their saddles, until they joined a site to its own image in another cell. That saddle, measured from the lowest vacancy, is the barrier to crossing the crystal.

| Crosses | Barrier (eV) | Set by hop |
| --- | --- | --- |
| along [0 1 0] | 3.818 | 2 |
| within the (0 0 1) planes | 4.194 | 3 |

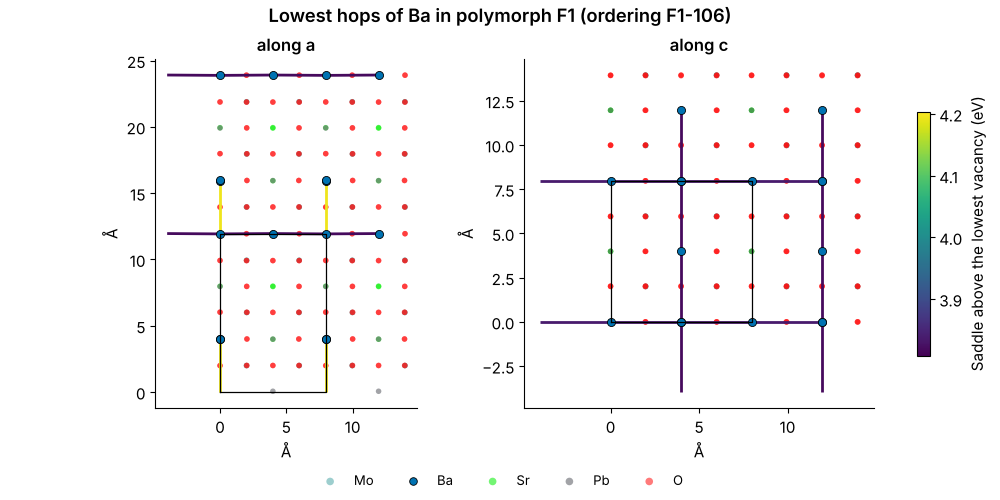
The Ba sites of polymorph F1 (ordering F1-106) (outlined) and the hops between them whose saddles lie at most 4.19 eV above the lowest vacancy, drawn as straight lines and coloured by that height. They cross the crystal within the (0 0 1) planes. The black outline is the smallest cell (a, b, c = 7.97, 7.97, 11.96 Å; α, β, γ = 90°, 90°, 90°), whose axes needn't be the conventional cell's. Hops that overlap in projection may lie at different depths.

A vacancy's strain and charge reach its images, so the limiting hops were found again in 3×3×2 cells (1080 sites, 23.9 Å wide). The largest of the changes in a hop's forward barrier, its backward barrier and its saddle's height above the band's lowest point is taken as the error, or 0.01 eV if it's less.

| Hop | The band's energies in the larger box (eV) | Forward and back there (eV) | In the first box (eV) |
| --- | --- | --- | --- |
| 2 | 0.000, 0.292, 1.355, 2.850, 3.676, 2.890, 1.381, 0.292, -0.002 | 3.676, 3.677 | 3.780, 3.781 |
| 3 | 0.000, 0.262, 1.408, 3.100, 4.056, 3.144, 1.437, 0.303, 0.017 | 4.056, 4.039 | 4.177, 4.157 |

A Ba vacancy crosses the crystal along [0 1 0] over 3.82 ± 0.10 eV and within the (0 0 1) planes over 4.19 ± 0.12 eV. The error is the change in the limiting hop's own barrier in a larger box,
  though a way in more directions may need an earlier row's hop too, and share its error. It leaves out any change in that hop's height above the lowest vacancy, and the potential's own error. No chain of the hops tried crosses it in the third direction. Of the 5 bands, 1 did not converge and is left out, so an easier way may exist.

With no vacancies put in, no diffusion of Ba through the framework was resolved in 40 ps at up to 1975 K.

#### Hops of an Sr vacancy

Taking out one Sr ion leaves a cell of charge -2, by the nominal charges, and that was given to the potential. The box was 2×2×1 cells, with 240 sites and a width of 12.0 Å. All energies are differences at one charge. In Pmm2 the cell's 4 Sr sites are of 4 kinds, with 6 distinct hops of up to 6.5 Å. All were calculated. A longer hop, or a way through another element's sites, can be easier, so the barriers below are upper bounds in that respect.

For each hop both ends were relaxed, and a band of seven images between them was relaxed with its highest image climbing to the saddle, until no nudged force was over 0.03 eV/Å. Each band follows, with the moving ion's fractional coordinates. Energies are measured from the lowest point of all the bands, which is the vacancy's lowest form and can lie between two sites. A band can settle on a ridge or fail to converge, so those that failed, and those within 0.25 eV of the highest crossing, were tried twice more from other starts. The lowest is kept.

Hop 1 takes the ion from the site of atom 38 in cell [0 0 0] to that of atom 36. At the highest image its neighbours are O at 2.31, O at 2.33, O at 2.34, O at 2.34, Mo at 2.95, Mo at 2.95 Å. The tries that converged had saddles at 2.959, 2.959 and 2.959 eV.

| Path (Å) | x | y | z | Energy (eV) |
| --- | --- | --- | --- | --- |
| 0.00 | 0.009 | 0.500 | 0.668 | 0.004 |
| 0.58 | 0.058 | 0.500 | 0.666 | 0.279 |
| 1.13 | 0.117 | 0.500 | 0.665 | 1.142 |
| 1.69 | 0.181 | 0.500 | 0.665 | 2.334 |
| 2.25 | 0.248 | 0.500 | 0.666 | 2.959 |
| 2.83 | 0.318 | 0.500 | 0.666 | 2.277 |
| 3.40 | 0.383 | 0.500 | 0.667 | 1.073 |
| 3.98 | 0.443 | 0.500 | 0.666 | 0.235 |
| 4.54 | 0.490 | 0.500 | 0.665 | 0.000 |

Hop 2 takes the ion from the site of atom 38 in cell [0 −1 0] to that of atom 6. At the highest image its neighbours are O at 2.30, O at 2.34, O at 2.34, O at 2.34, Mo at 2.94, Mo at 2.94 Å. The tries that converged had saddles at 2.978, 2.978 and 2.978 eV.

| Path (Å) | x | y | z | Energy (eV) |
| --- | --- | --- | --- | --- |
| 0.00 | 0.000 | -0.491 | 0.668 | 0.004 |
| 0.55 | 0.000 | -0.444 | 0.669 | 0.256 |
| 1.10 | 0.000 | -0.385 | 0.670 | 1.103 |
| 1.67 | 0.000 | -0.320 | 0.670 | 2.330 |
| 2.24 | 0.000 | -0.252 | 0.670 | 2.978 |
| 2.80 | 0.000 | -0.183 | 0.669 | 2.307 |
| 3.36 | 0.000 | -0.120 | 0.669 | 1.117 |
| 3.94 | 0.000 | -0.060 | 0.668 | 0.256 |
| 4.52 | 0.000 | -0.010 | 0.668 | 0.000 |

Hop 3 takes the ion from the site of atom 38 in cell [0 0 0] to that of atom 37. At the highest image its neighbours are O at 2.31, O at 2.31, O at 2.33, O at 2.33, Mo at 2.96, Mo at 2.96 Å. The tries that converged had saddles at 3.015, 3.015 and 3.015 eV.

| Path (Å) | x | y | z | Energy (eV) |
| --- | --- | --- | --- | --- |
| 0.00 | 0.000 | 0.500 | 0.663 | 0.027 |
| 0.56 | 0.000 | 0.500 | 0.633 | 0.242 |
| 1.13 | 0.000 | 0.500 | 0.593 | 1.074 |
| 1.70 | 0.000 | 0.500 | 0.550 | 2.318 |
| 2.28 | 0.000 | 0.500 | 0.503 | 3.015 |
| 2.87 | 0.000 | 0.500 | 0.455 | 2.298 |
| 3.46 | 0.000 | 0.500 | 0.410 | 1.036 |
| 4.05 | 0.000 | 0.500 | 0.369 | 0.219 |
| 4.66 | 0.000 | 0.500 | 0.338 | 0.000 |

Hop 4 takes the ion from the site of atom 37 in cell [0 0 0] to that of atom 36. At the highest image its neighbours are O at 2.17, O at 2.46, O at 2.46, O at 2.52, O at 2.52, Pb at 2.64 Å.

| Path (Å) | x | y | z | Energy (eV) |
| --- | --- | --- | --- | --- |
| 0.00 | 0.001 | 0.500 | 0.333 | 0.004 |
| 1.10 | 0.078 | 0.500 | 0.338 | 0.958 |
| 2.20 | 0.190 | 0.500 | 0.346 | 4.371 |
| 3.28 | 0.305 | 0.500 | 0.363 | 6.803 |
| 4.34 | 0.386 | 0.500 | 0.409 | 7.796 |
| 5.44 | 0.456 | 0.500 | 0.468 | 6.638 |
| 6.54 | 0.484 | 0.500 | 0.546 | 4.040 |
| 7.62 | 0.494 | 0.500 | 0.619 | 0.870 |
| 8.69 | 0.499 | 0.500 | 0.665 | 0.027 |

Hop 5 takes the ion from the site of atom 36 in cell [−1 −1 0] to that of atom 6. At the highest image its neighbours are O at 2.17, O at 2.46, O at 2.47, O at 2.51, O at 2.51, Pb at 2.63 Å.

| Path (Å) | x | y | z | Energy (eV) |
| --- | --- | --- | --- | --- |
| 0.00 | -0.500 | -0.499 | 0.665 | 0.004 |
| 1.08 | -0.493 | -0.426 | 0.666 | 0.895 |
| 2.17 | -0.483 | -0.315 | 0.665 | 4.214 |
| 3.27 | -0.457 | -0.198 | 0.663 | 6.736 |
| 4.37 | -0.387 | -0.113 | 0.666 | 7.853 |
| 5.45 | -0.302 | -0.044 | 0.669 | 6.754 |
| 6.54 | -0.187 | -0.018 | 0.669 | 4.279 |
| 7.63 | -0.076 | -0.007 | 0.668 | 0.924 |
| 8.72 | -0.001 | -0.001 | 0.668 | 0.003 |

Hop 6 takes the ion from the site of atom 37 in cell [0 −1 0] to that of atom 6. At the highest image its neighbours are O at 2.13, O at 2.44, O at 2.44, O at 2.57, O at 2.57, Ba at 2.64 Å.

| Path (Å) | x | y | z | Energy (eV) |
| --- | --- | --- | --- | --- |
| 0.00 | 0.000 | -0.499 | 0.333 | 0.004 |
| 1.03 | 0.000 | -0.433 | 0.342 | 1.064 |
| 2.04 | 0.000 | -0.339 | 0.352 | 4.712 |
| 3.05 | 0.000 | -0.231 | 0.369 | 8.485 |
| 4.08 | 0.000 | -0.139 | 0.405 | 9.887 |
| 5.21 | 0.000 | -0.053 | 0.461 | 8.520 |
| 6.34 | 0.000 | -0.023 | 0.540 | 5.642 |
| 7.48 | 0.000 | -0.008 | 0.613 | 1.334 |
| 8.60 | 0.000 | -0.001 | 0.668 | 0.027 |

A hop's forward barrier is its saddle less its start, and its backward one the saddle less its end. The last column is the furthest that any other atom ends from where it began, which is large when the hop rearranges its surroundings.

| Hop | Length (Å) | Start (eV) | Saddle (eV) | End (eV) | Forward (eV) | Back (eV) | Steps | Others move (Å) |
| --- | --- | --- | --- | --- | --- | --- | --- | --- |
| 1 | 3.98 | 0.004 | 2.959 | 0.000 | 2.955 | 2.959 | 74 | 0.17 |
| 2 | 3.99 | 0.004 | 2.978 | 0.000 | 2.974 | 2.978 | 65 | 0.17 |
| 3 | 4.00 | 0.027 | 3.015 | 0.000 | 2.988 | 3.015 | 66 | 0.34 |
| 4 | 5.63 | 0.004 | 7.796 | 0.027 | 7.791 | 7.769 | 82 | 0.30 |
| 5 | 5.64 | 0.004 | 7.853 | 0.003 | 7.849 | 7.850 | 83 | 0.29 |
| 6 | 5.65 | 0.004 | 9.887 | 0.027 | 9.883 | 9.860 | 85 | 0.26 |

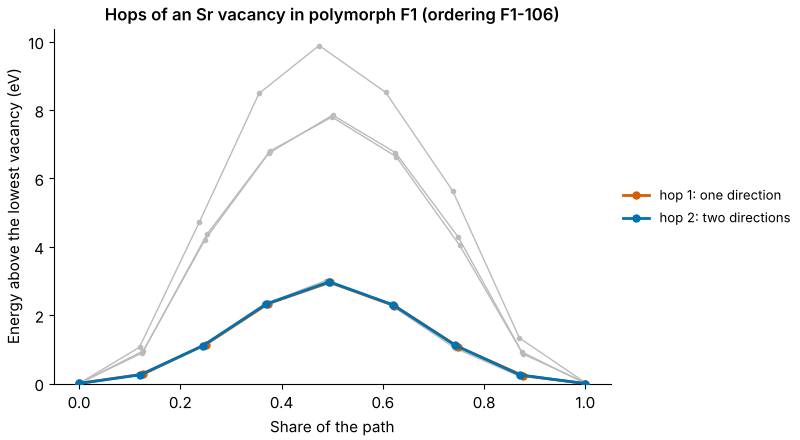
The energy along 6 hops of an Sr vacancy in polymorph F1 (ordering F1-106), with a point for each image of the band. The coloured ones are those that first open a way across the crystal.

The ends also give a vacancy's energy on each kind of site. Where the lowest and highest differ, the vacancy can relax in more than one way.

| Atoms | Lowest end (eV) | Highest end (eV) |
| --- | --- | --- |
| 38 | 0.000 | 0.000 |
| 36 | 0.003 | 0.004 |
| 6 | 0.004 | 0.004 |
| 37 | 0.027 | 0.027 |

An easy hop may only rattle a vacancy between two sites. So the hops and their copies under the symmetry were added in order of their saddles, until they joined a site to its own image in another cell. That saddle, measured from the lowest vacancy, is the barrier to crossing the crystal.

| Crosses | Barrier (eV) | Set by hop |
| --- | --- | --- |
| along [1 0 0] | 2.959 | 1 |
| within the (0 0 1) planes | 2.978 | 2 |

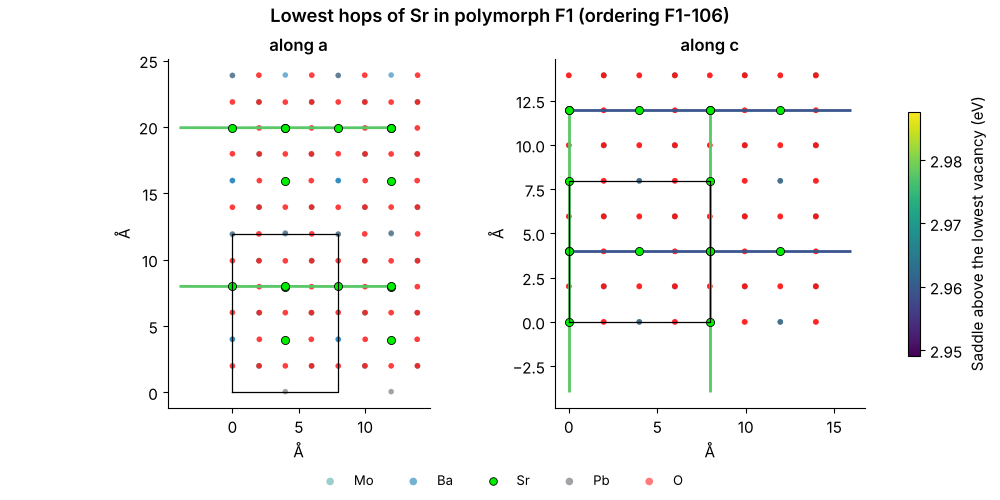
The Sr sites of polymorph F1 (ordering F1-106) (outlined) and the hops between them whose saddles lie at most 2.98 eV above the lowest vacancy, drawn as straight lines and coloured by that height. They cross the crystal within the (0 0 1) planes. The black outline is the smallest cell (a, b, c = 7.97, 7.97, 11.96 Å; α, β, γ = 90°, 90°, 90°), whose axes needn't be the conventional cell's. Hops that overlap in projection may lie at different depths.

A vacancy's strain and charge reach its images, so the limiting hops were found again in 3×3×2 cells (1080 sites, 23.9 Å wide). The largest of the changes in a hop's forward barrier, its backward barrier and its saddle's height above the band's lowest point is taken as the error, or 0.01 eV if it's less.

| Hop | The band's energies in the larger box (eV) | Forward and back there (eV) | In the first box (eV) |
| --- | --- | --- | --- |
| 1 | 0.000, 0.255, 1.070, 2.228, 2.873, 2.232, 1.051, 0.230, -0.008 | 2.873, 2.881 | 2.955, 2.959 |
| 2 | 0.000, 0.254, 1.098, 2.277, 2.895, 2.179, 0.977, 0.204, -0.004 | 2.895, 2.900 | 2.974, 2.978 |

An Sr vacancy crosses the crystal along [1 0 0] over 2.96 ± 0.08 eV and within the (0 0 1) planes over 2.98 ± 0.08 eV. The error is the change in the limiting hop's own barrier in a larger box,
  though a way in more directions may need an earlier row's hop too, and share its error. It leaves out any change in that hop's height above the lowest vacancy, and the potential's own error. No chain of the hops tried crosses it in the third direction.

With no vacancies put in, no diffusion of Sr through the framework was resolved in 40 ps at up to 1975 K.

#### Hops of a Pb vacancy

Taking out one Pb ion leaves a cell of charge -2, by the nominal charges, and that was given to the potential. The box was 2×2×1 cells, with 240 sites and a width of 12.0 Å. All energies are differences at one charge. In Pmm2 the cell's 4 Pb sites are of 4 kinds, with 4 distinct hops of up to 6.5 Å. All were calculated. A longer hop, or a way through another element's sites, can be easier, so the barriers below are upper bounds in that respect.

For each hop both ends were relaxed, and a band of seven images between them was relaxed with its highest image climbing to the saddle, until no nudged force was over 0.03 eV/Å. Each band follows, with the moving ion's fractional coordinates. Energies are measured from the lowest point of all the bands, which is the vacancy's lowest form and can lie between two sites. A band can settle on a ridge or fail to converge, so those that failed, and those within 0.25 eV of the highest crossing, were tried twice more from other starts. The lowest is kept.

Hop 1 takes the ion from the site of atom 54 in cell [0 −1 1] to that of atom 23. At the highest image its neighbours are O at 2.34, O at 2.34, O at 2.37, O at 2.40, Mo at 2.94, Mo at 2.94 Å. The tries that converged had saddles at 3.060, 3.060 and 3.060 eV.

| Path (Å) | x | y | z | Energy (eV) |
| --- | --- | --- | --- | --- |
| 0.00 | 0.000 | -0.477 | 1.005 | 0.088 |
| 0.54 | 0.000 | -0.429 | 1.000 | 0.195 |
| 1.09 | 0.000 | -0.375 | 0.998 | 0.884 |
| 1.63 | 0.000 | -0.317 | 0.997 | 2.200 |
| 2.17 | 0.000 | -0.252 | 0.997 | 3.060 |
| 2.72 | 0.000 | -0.187 | 0.997 | 2.227 |
| 3.27 | 0.000 | -0.127 | 0.998 | 0.901 |
| 3.81 | 0.000 | -0.074 | 0.998 | 0.207 |
| 4.36 | 0.000 | -0.023 | 0.997 | 0.083 |

Hop 2 takes the ion from the site of atom 54 in cell [0 0 0] to that of atom 35. At the highest image its neighbours are O at 2.04, O at 2.44, O at 2.44, Sr at 2.66, Mo at 2.71, Mo at 2.71 Å. The tries that converged had saddles at 7.596, 9.046 and 7.596 eV.

| Path (Å) | x | y | z | Energy (eV) |
| --- | --- | --- | --- | --- |
| 0.00 | 0.008 | 0.500 | 0.010 | 0.046 |
| 0.95 | 0.017 | 0.500 | 0.048 | 0.684 |
| 1.90 | 0.037 | 0.500 | 0.100 | 3.429 |
| 2.84 | 0.060 | 0.500 | 0.167 | 6.729 |
| 3.78 | 0.091 | 0.500 | 0.225 | 7.596 |
| 5.00 | 0.159 | 0.500 | 0.298 | 6.722 |
| 6.21 | 0.277 | 0.500 | 0.315 | 5.926 |
| 7.42 | 0.398 | 0.500 | 0.325 | 1.285 |
| 8.62 | 0.492 | 0.500 | 0.329 | 0.083 |

Hop 3 takes the ion from the site of atom 23 in cell [0 0 0] to that of atom 8. At the highest image its neighbours are O at 2.04, O at 2.53, O at 2.53, Sr at 2.67, Mo at 2.68, Mo at 2.68 Å. The tries that converged had saddles at 9.036, 9.036 and 7.756 eV.

| Path (Å) | x | y | z | Energy (eV) |
| --- | --- | --- | --- | --- |
| 0.00 | 0.009 | 0.001 | 0.991 | 0.000 |
| 0.96 | 0.022 | 0.000 | 0.951 | 0.622 |
| 1.91 | 0.047 | 0.000 | 0.902 | 3.229 |
| 2.87 | 0.073 | 0.000 | 0.837 | 6.602 |
| 3.83 | 0.104 | 0.000 | 0.772 | 7.756 |
| 5.03 | 0.166 | 0.000 | 0.699 | 6.781 |
| 6.22 | 0.281 | 0.000 | 0.683 | 5.763 |
| 7.41 | 0.399 | 0.000 | 0.675 | 1.293 |
| 8.59 | 0.493 | 0.000 | 0.672 | 0.088 |

Hop 4 takes the ion from the site of atom 35 in cell [0 −1 0] to that of atom 8. At the highest image its neighbours are O at 2.12, Mo at 2.46, Mo at 2.47, O at 2.81, O at 2.83, O at 2.96 Å. The tries that converged had saddles at 9.164, 9.164 and 7.821 eV.

| Path (Å) | x | y | z | Energy (eV) |
| --- | --- | --- | --- | --- |
| 0.00 | 0.500 | -0.491 | 0.341 | 0.000 |
| 1.41 | 0.503 | -0.465 | 0.362 | 1.840 |
| 2.81 | 0.508 | -0.436 | 0.380 | 3.486 |
| 4.21 | 0.520 | -0.330 | 0.442 | 6.552 |
| 5.63 | 0.512 | -0.198 | 0.508 | 7.821 |
| 6.80 | 0.491 | -0.098 | 0.568 | 6.026 |
| 7.97 | 0.479 | -0.041 | 0.622 | 4.094 |
| 9.14 | 0.491 | -0.023 | 0.649 | 1.072 |
| 10.30 | 0.500 | -0.009 | 0.659 | 0.046 |

A hop's forward barrier is its saddle less its start, and its backward one the saddle less its end. The last column is the furthest that any other atom ends from where it began, which is large when the hop rearranges its surroundings.

| Hop | Length (Å) | Start (eV) | Saddle (eV) | End (eV) | Forward (eV) | Back (eV) | Steps | Others move (Å) |
| --- | --- | --- | --- | --- | --- | --- | --- | --- |
| 1 | 3.99 | 0.088 | 3.060 | 0.083 | 2.972 | 2.977 | 59 | 0.18 |
| 2 | 5.60 | 0.046 | 7.596 | 0.083 | 7.550 | 7.513 | 123 | 0.14 |
| 3 | 5.62 | 0.000 | 7.756 | 0.088 | 7.756 | 7.668 | 92 | 0.15 |
| 4 | 5.63 | 0.000 | 7.821 | 0.046 | 7.821 | 7.775 | 132 | 0.15 |

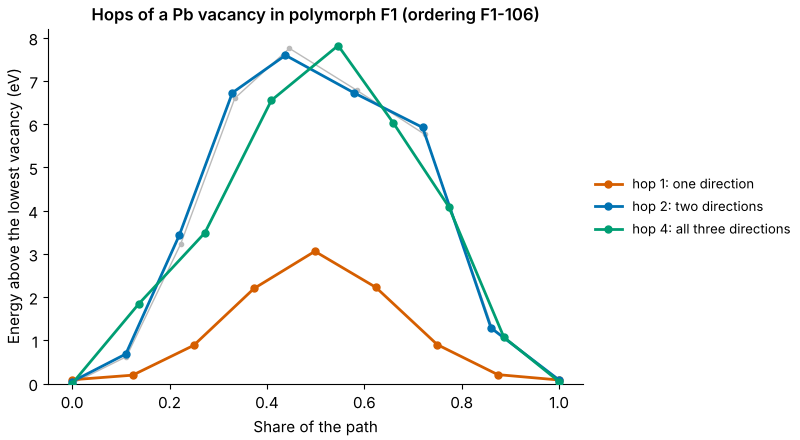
The energy along 4 hops of a Pb vacancy in polymorph F1 (ordering F1-106), with a point for each image of the band. The coloured ones are those that first open a way across the crystal.

The ends also give a vacancy's energy on each kind of site. Where the lowest and highest differ, the vacancy can relax in more than one way.

| Atoms | Lowest end (eV) | Highest end (eV) |
| --- | --- | --- |
| 8 | 0.000 | 0.000 |
| 35 | 0.046 | 0.046 |
| 54 | 0.083 | 0.083 |
| 23 | 0.088 | 0.088 |

An easy hop may only rattle a vacancy between two sites. So the hops and their copies under the symmetry were added in order of their saddles, until they joined a site to its own image in another cell. That saddle, measured from the lowest vacancy, is the barrier to crossing the crystal.

| Crosses | Barrier (eV) | Set by hop |
| --- | --- | --- |
| along [0 1 0] | 3.060 | 1 |
| within the (0 0 1) planes | 7.596 | 2 |
| in all three directions | 7.821 | 4 |

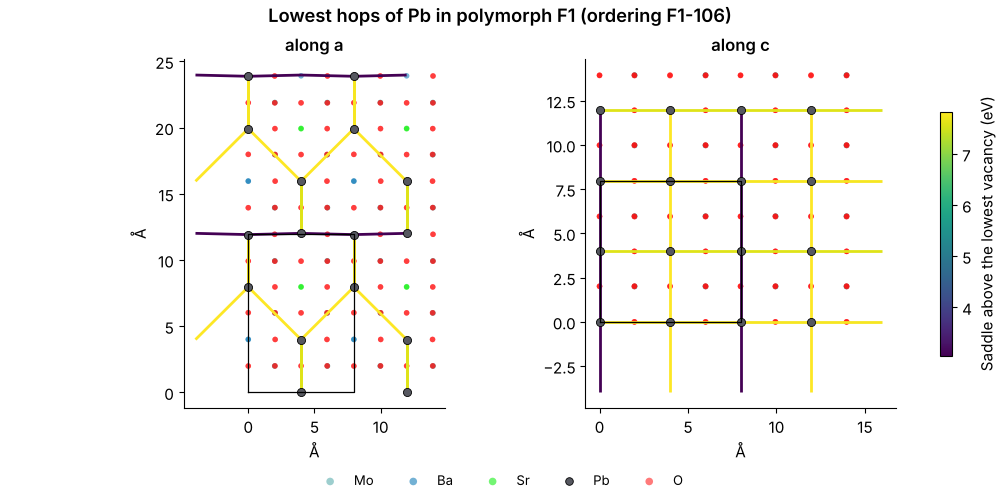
The Pb sites of polymorph F1 (ordering F1-106) (outlined) and the hops between them whose saddles lie at most 7.82 eV above the lowest vacancy, drawn as straight lines and coloured by that height. They cross the crystal in all three directions. The black outline is the smallest cell (a, b, c = 7.97, 7.97, 11.96 Å; α, β, γ = 90°, 90°, 90°), whose axes needn't be the conventional cell's. Hops that overlap in projection may lie at different depths.

A vacancy's strain and charge reach its images, so the limiting hops were found again in 3×3×2 cells (1080 sites, 23.9 Å wide). The largest of the changes in a hop's forward barrier, its backward barrier and its saddle's height above the band's lowest point is taken as the error, or 0.01 eV if it's less.

| Hop | The band's energies in the larger box (eV) | Forward and back there (eV) | In the first box (eV) |
| --- | --- | --- | --- |
| 1 | 0.000, 0.112, 0.770, 2.071, 2.929, 2.028, 0.734, 0.095, -0.003 | 2.929, 2.931 | 2.972, 2.977 |
| 2 | 0.000, 0.761, 3.253, 4.560, 7.016, 8.201, 6.804, 2.123, 0.039 | 8.201, 8.162 | 7.550, 7.513 |
| 4 | 0.000, 1.830, 3.503, 6.523, 7.722, 5.818, 3.926, 0.937, 0.046 | 7.722, 7.676 | 7.821, 7.775 |

A Pb vacancy crosses the crystal along [0 1 0] over 3.06 ± 0.05 eV, within the (0 0 1) planes over 7.60 ± 0.65 eV and in all three directions over 7.82 ± 0.10 eV. The error is the change in the limiting hop's own barrier in a larger box,
  though a way in more directions may need an earlier row's hop too, and share its error. It leaves out any change in that hop's height above the lowest vacancy, and the potential's own error.

With no vacancies put in, no diffusion of Pb through the framework was resolved in 40 ps at up to 1975 K.

No run with vacancies was made.

### Over the orderings

Averaged over these orderings, with their spread and their mean error in quadrature, the easiest crossing takes 2.00 ± 0.11 eV for O, 3.94 ± 0.12 eV for Ba, 3.00 ± 0.08 eV for Sr and 4.31 ± 2.18 eV for Pb.

## Surface energies, cleavage and equilibrium shape of BaSrMo₃PbO₉, polymorph F1

### Set-up

The slabs are cut from F1-240, the ordering of polymorph F1 that stands for the most weight at 300 K, 44%. Some spins start up and the others down. No other order or filling of the orbitals was tried in the slabs. U is 0.6 eV on Mo, as calculated for this crystal. The crystal's cell and atoms were relaxed without U, and are kept. Miller indices refer to the conventional Pmm2 cell with a = 7.985, b = 7.988 and c = 11.994 Å, α = 90.0°, β = 90.0° and γ = 90.0°.

A face's energy γ is what it costs to make a unit of its area, found from a slab with two faces: γ = (E_slab − N e_crystal)/2A, where the slab has N atoms and A is the area of one side. It sets which faces a crystal shows, where it cleaves, and how much small particles or thin films pay for their surface.

The many faces and cuts are ranked first in PET-OMat, an open machine-learned potential trained on PBE and PBE+U, with the D3 dispersion correction added. D3 alone treats Mo as Ag. The faces tried are the lattice's densest planes and those whose planes of atoms lie furthest apart. Each is cut between every two planes of atoms, through a plane whose atoms can be shared between the two sides, and along the path that breaks the weakest bonds, which needn't be flat. Every slab has the crystal's own composition. The lowest cuts are relaxed with their middle held, first in their own symmetry and then after a random shake of 0.1 Å.

### The ranking in PET-OMat

| Face | Spacing of lattice planes (Å) | Widest empty space between planes of atoms (Å) | Faces of its kind, with their opposites |
| --- | --- | --- | --- |
| (001) | 11.99 | 2.00 | 2 |
| (010) | 7.99 | 1.95 | 2 |
| (100) | 7.99 | 1.98 | 2 |
| (011) | 6.65 | 0.57 | 4 |
| (101) | 6.65 | 0.55 | 4 |
| (110) | 5.65 | 1.35 | 4 |
| (111) | 5.11 | 0.41 | 8 |
| (012) | 4.80 | 0.40 | 4 |
| (102) | 4.79 | 0.39 | 4 |
| (112) | 4.11 | 0.34 | 8 |
| (203) | 2.83 | 1.35 | 4 |

(203) gave no usable slab, being too large or rejected as below.

For the cuts that were relaxed the program returned the following, with energies in J/m². Each relaxation has at most 90 steps, and a shake is kept only if it gains over 0.02 J/m² and 4%. A result is rejected if an atom moves over 3 Å, atoms come too close, the slab swells by 2.4 Å or its surface energy falls below −0.03 J/m², which may also drop a real reconstruction. Broken bonds are counted for one surface cell, whose area is given. A bond's cutoff is put in the widest gap among that pair's distances in the crystal, between 1.15 and 1.4 times the shortest, which gives 2.52 Å for Mo–O, 3.58 Å for Ba–O, 3.54 Å for Pb–O and 3.52 Å for Sr–O.

| Face | Atoms | Area (Å²) | Like sides | Broken bonds | Largest move (Å) | As cut | Relaxed | Shaken |
| --- | --- | --- | --- | --- | --- | --- | --- | --- |
| (001) | 60 | 63.8 | no | 12 Pb–O, 4 Mo–O, 4 Ba–O | 0.53 | 1.096 | 0.847 | 0.827 |
| (001) | 60 | 63.8 | no | 12 Pb–O, 4 Ba–O, 4 Mo–O | 0.59 | 1.112 | 0.847 | 0.824 |
| (001) | 60 | 63.8 | no | 4 Mo–O, 8 Sr–O, 4 Ba–O, 4 Pb–O | 0.57 | 1.225 | 0.953 | 0.950 |
| (100) | 120 | 95.8 | no | 8 Sr–O, 8 Ba–O, 8 Pb–O, 6 Mo–O | 0.80 | 1.201 | 0.958 | 0.958 |
| (001) | 60 | 63.8 | no | 8 Sr–O, 4 Ba–O, 4 Mo–O, 4 Pb–O | 0.54 | 1.241 | 0.968 | 0.965 |
| (010) | 120 | 95.8 | no | 8 Sr–O, 8 Ba–O, 8 Pb–O, 6 Mo–O | 0.56 | 1.191 | 0.983 | 0.981 |
| (100) | 120 | 95.8 | no | 8 Sr–O, 8 Ba–O, 6 Mo–O, 8 Pb–O | 0.60 | 1.200 | 0.985 | 0.984 |
| (010) | 120 | 95.8 | no | 8 Pb–O, 6 Mo–O, 8 Sr–O, 8 Ba–O | 0.54 | 1.204 | 1.017 | 1.014 |
| (101) | 120 | 115.1 | no | 16 Pb–O, 6 Ba–O, 10 Mo–O, 10 Sr–O | 1.68 | 2.027 | 1.109 | 1.109 |
| (011) | 120 | 115.1 | no | 17 Pb–O, 8 Sr–O, 7 Ba–O, 10 Mo–O | 1.00 | 2.017 | 1.170 | 1.147 |
| (101) | 120 | 115.1 | no | 6 Ba–O, 10 Mo–O, 10 Sr–O, 16 Pb–O | 1.00 | 2.064 | 1.215 | 1.215 |
| (011) | 120 | 115.1 | no | 11 Pb–O, 15 Ba–O, 10 Mo–O, 6 Sr–O | 1.47 | 1.987 | 1.225 | 1.212 |
| (011) | 120 | 115.1 | no | 8 Sr–O, 7 Ba–O, 10 Mo–O, 17 Pb–O | 1.00 | 2.019 | 1.227 | 1.196 |
| (112) | 180 | 186.1 | no | 14 Ba–O, 20 Mo–O, 16 Pb–O, 14 Sr–O | 1.76 | 2.162 | 1.244 | 1.227 |
| (112) | 180 | 186.1 | no | 14 Ba–O, 20 Mo–O, 16 Pb–O, 14 Sr–O | 1.57 | 2.159 | 1.253 | 1.240 |
| (111) | 120 | 149.7 | no | 13 Ba–O, 16 Mo–O, 12 Sr–O, 11 Pb–O | 1.69 | 2.149 | 1.264 | 1.264 |
| (111) | 120 | 149.7 | no | 13 Ba–O, 16 Mo–O, 12 Sr–O, 11 Pb–O | 1.55 | 2.146 | 1.269 | 1.269 |
| (101) | 120 | 115.1 | no | 15 Ba–O, 10 Mo–O, 7 Pb–O, 10 Sr–O | 1.37 | 2.169 | 1.345 | 1.276 |
| (011) | 120 | 115.1 | no | 20 Ba–O, 10 Pb–O, 10 Mo–O, 2 Sr–O | 1.06 | 2.149 | 1.313 | 1.313 |
| (102) | 120 | 159.5 | no | 25 Pb–O, 14 Mo–O, 10 Sr–O, 9 Ba–O | 0.99 | 2.019 | 1.322 | 1.316 |
| (112) | 180 | 186.1 | no | 20 Mo–O, 18 Pb–O, 12 Sr–O, 14 Ba–O | 2.42 | 2.210 | 1.326 | 1.281 |
| (012) | 120 | 159.5 | no | 14 Mo–O, 25 Pb–O, 8 Sr–O, 11 Ba–O | 1.00 | 2.010 | 1.340 | 1.332 |
| (110) | 120 | 135.5 | no | 14 Pb–O, 12 Mo–O, 13 Sr–O, 9 Ba–O | 1.12 | 2.227 | 1.341 | 1.341 |
| (101) | 120 | 115.1 | no | 16 Pb–O, 10 Mo–O, 8 Sr–O, 12 Ba–O | 0.79 | 1.750 | 1.351 | 1.345 |
| (111) | 120 | 149.7 | no | 16 Mo–O, 12 Sr–O, 10 Pb–O, 14 Ba–O | 2.54 | 2.334 | 1.354 | 1.347 |
| (102) | 120 | 159.5 | no | 21 Pb–O, 14 Mo–O, 11 Ba–O, 12 Sr–O | 1.23 | 2.195 | 1.374 | 1.365 |
| (012) | 120 | 159.5 | no | 14 Mo–O, 21 Pb–O, 19 Ba–O, 4 Sr–O | 0.98 | 2.184 | 1.391 | 1.385 |
| (110) | 120 | 135.5 | no | 12 Ba–O, 12 Sr–O, 12 Mo–O, 12 Pb–O | 1.04 | 2.394 | 1.407 | 1.407 |
| (110) | 120 | 135.5 | no | 14 Ba–O, 12 Mo–O, 10 Pb–O, 12 Sr–O | 0.92 | 2.313 | 1.426 | 1.421 |
| (111) | 120 | 149.7 | no | 16 Mo–O, 14 Sr–O, 11 Pb–O, 15 Ba–O | 1.92 | 2.297 | 1.502 | 1.502 |
| (102) | 120 | 159.5 | no | 29 Pb–O, 14 Mo–O, 9 Ba–O, 10 Sr–O | 0.86 | 1.933 | 1.547 | 1.547 |
| (012) | 120 | 159.5 | no | 14 Mo–O, 24 Pb–O, 18 Sr–O, 6 Ba–O | 0.99 | 1.948 | 1.576 | 1.575 |
| (012) | 120 | 159.5 | no | 23 Pb–O, 19 Ba–O, 14 Mo–O, 6 Sr–O | 0.74 | 1.833 | 1.582 | 1.575 |
| (112) | 180 | 186.1 | no | 20 Mo–O, 23 Pb–O, 18 Ba–O, 13 Sr–O | 2.26 | 2.196 | 1.639 | 1.633 |

A face's best cut is its lowest, though a tie within 5% goes to one with like sides, and then to the one with fewest atoms. The whole ranking took 9 minutes on a machine with 16 CPU cores.

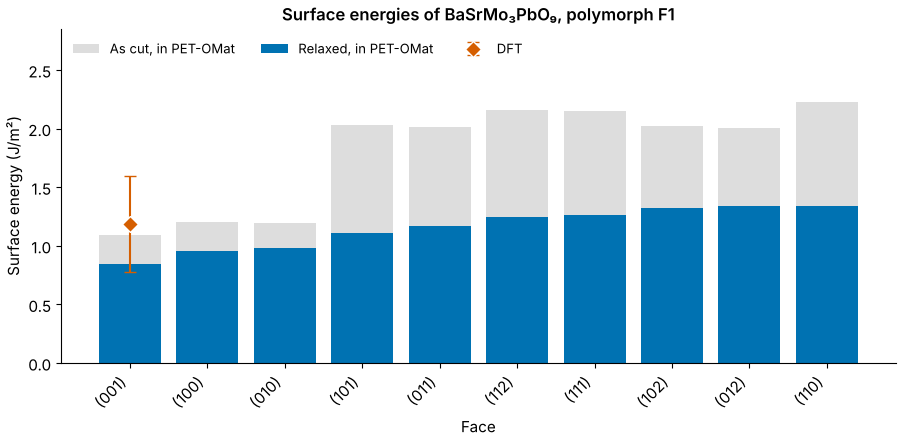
The energy of each face's best cut, before and after relaxing in PET-OMat, and in DFT for the faces that were run there, with their numerical errors where those are larger than the markers.

### The equilibrium shape

By Wulff's construction, the shape of least surface energy for its volume has each face at a distance from the centre in proportion to its γ. A face whose plane lies outside the others' doesn't appear. Where a slab's sides differ, both get their mean energy.

| Face | γ (J/m²) | Share of the area |
| --- | --- | --- |
| (001) | 0.847 | 27% |
| (100) | 0.958 | 21% |
| (010) | 0.983 | 22% |
| (101) | 1.109 | 9% |
| (011) | 1.170 | 6% |
| (112) | 1.244 | 5% |
| (111) | 1.264 | 8% |
| (102) | 1.322 | none |
| (012) | 1.340 | none |
| (110) | 1.341 | under 1% |

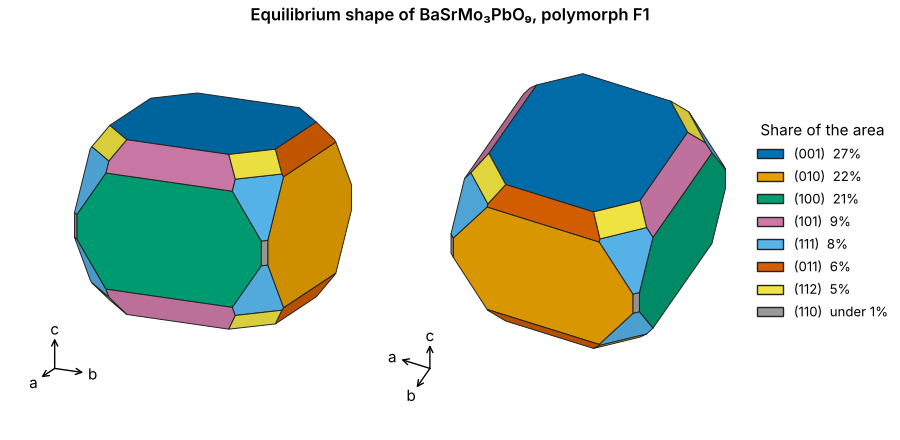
The equilibrium shape by Wulff's construction from PET-OMat's surface energies, seen from two directions. Faces that symmetry makes equal share a colour with their opposites, and the arrows are the cell's edges. It lacks (203), which gave no usable slab.

The mean over the area is Σ share × γ = 1.002 J/m², and the faces' spread about it is 14% of that. With the distances in units of γ, the shape has an area of 17.56 and a volume of 5.868, so its shape factor A/V^(2/3) is 5.40, against (36π)^(1/3) = 4.84 for a sphere. The crystal has 12.75 Å³ an atom, so a particle whose volume is that of a cube of side L has a surface energy per atom of 62.56 meV/Å² × 5.40 × 12.75 Å³/L, which is 86 meV for 5 nm, 22 meV for 20 nm and 4 meV for 100 nm.

### Slabs in DFT

The face (001) is calculated in r²SCAN+rVV10+U, in VASP with a 600 eV cutoff. As it is calculated here the crystal is a metal, so its levels are smeared by a Gaussian of 0.1 eV, and the energies used are energy(sigma->0). Each run starts from PET-OMat's slab. After each DFT point, the next geometry is the least of PET-OMat's energy with its slope corrected to DFT's forces, within 0.2 Å.

#### The (001) face

The slab has 60 atoms in 1 repeat of the crystal, and as cut is 10.0 Å thick between its outermost atoms, with 15.8 Å of vacuum. Its surface cell is 7.985 by 7.988 Å at 90.0°, with an area of 63.79 Å², and its k-mesh is 4×4×1. The cut breaks 12 Pb–O bonds, 4 Mo–O bonds and 4 Ba–O bonds in each surface cell. For speed the projectors are applied in real space, here and in the crystal's run. Its two sides differ, so a dipole correction is applied, and the energy is the mean of the two. The 20 atoms nearest the middle are held.

The crystal itself is calculated first, in a cell with the same surface vectors and a 4×4×3 mesh, so that errors of the mesh cancel. VASP printed:

```
  FREE ENERGIE OF THE ION-ELECTRON SYSTEM (eV)
  ---------------------------------------------------
  free  energy   TOTEN  =     -1072.88196837 eV

  energy  without entropy=    -1072.79753866  energy(sigma->0) =    -1072.83975351

 POSITION                                       TOTAL-FORCE (eV/Angst)
 -----------------------------------------------------------------------------------
      5.98235      1.96577      2.99206        -0.000500     -0.017750      0.118263
      6.00597      1.97761     10.99145         0.009823     -0.001551     -0.144356
      6.00597      6.01082     10.99145         0.009823      0.001551     -0.144356
      5.98235      6.02266      2.99206        -0.000500      0.017750      0.118263
      0.00000      6.03861      1.01663        -0.000000     -0.001753     -0.063976
      3.99241      5.97723      4.95520        -0.000000      0.012181      0.028474
      0.00000      5.93236      8.97350        -0.000000      0.038290     -0.014852
      3.99241      6.02178      1.01888        -0.000000     -0.028698     -0.043736
      5.98895      0.00000      4.94195        -0.005814     -0.000000      0.024518
      5.97833      0.00000      1.03993         0.017135     -0.000000     -0.075250
      5.99389      3.99422      0.99738        -0.000229     -0.000000     -0.053620
      5.98281      3.99422      8.94247        -0.023297     -0.000000      0.062933
      5.98472      2.04234      6.96120         0.007154     -0.006353      0.079027
      5.98472      5.94609      6.96120         0.007154      0.006353      0.079027
      0.00000      5.98978      4.98024        -0.000000     -0.000624     -0.004208
      3.99241      5.98841      8.96311        -0.000000     -0.017758      0.055232
      6.00538      0.00000      8.99886        -0.008690     -0.000000     -0.019567
      5.97178      3.99422      4.99131         0.009402     -0.000000      0.012555
      2.00247      6.02266      2.99206         0.000500      0.017750      0.118263
      1.97885      6.01082     10.99145        -0.009823      0.001551     -0.144356
      1.97885      1.97761     10.99145        -0.009823     -0.001551     -0.144356
      2.00247      1.96577      2.99206         0.000500     -0.017750      0.118263
      3.99241      1.96666      1.01888        -0.000000      0.028698     -0.043736
      0.00000      1.99865      4.98024        -0.000000      0.000624     -0.004208
      3.99241      2.00002      8.96311        -0.000000      0.017758      0.055232
      0.00000      1.94982      1.01663        -0.000000      0.001753     -0.063976
      2.01305      3.99422      4.99131        -0.009402     -0.000000      0.012555
      1.99093      3.99422      0.99738         0.000229     -0.000000     -0.053620
      2.00649      0.00000      1.03993        -0.017135     -0.000000     -0.075250
      1.97944      0.00000      8.99886         0.008690     -0.000000     -0.019567
      2.00010      5.94609      6.96120        -0.007154      0.006353      0.079027
      2.00010      2.04234      6.96120        -0.007154     -0.006353      0.079027
      3.99241      2.01120      4.95520        -0.000000     -0.012181      0.028474
      0.00000      2.05607      8.97350        -0.000000     -0.038290     -0.014852
      2.00201      3.99422      8.94247         0.023297     -0.000000      0.062933
      1.99587      0.00000      4.94195         0.005814     -0.000000      0.024518
      0.00000      3.99422      6.99720        -0.000000     -0.000000     -0.049525
      3.99241      3.99422      6.94889        -0.000000     -0.000000     -0.034745
      3.99241      0.00000      2.97118        -0.000000     -0.000000      0.032269
      0.00000      0.00000      2.97512        -0.000000     -0.000000      0.036212
      5.98940      1.99753      4.97258        -0.005718      0.006652      0.007913
      5.98920      1.97522      1.00374        -0.004889      0.039968      0.170796
      5.98940      5.99090      4.97258        -0.005718     -0.006652      0.007913
      5.98920      6.01321      1.00374        -0.004889     -0.039968      0.170796
      5.98814      2.01551      8.97201        -0.014698      0.016691     -0.210536
      5.98814      5.97292      8.97201        -0.014698     -0.016691     -0.210536
      1.99542      5.99090      4.97258         0.005718     -0.006652      0.007913
      1.99562      6.01321      1.00374         0.004889     -0.039968      0.170796
      1.99542      1.99753      4.97258         0.005718      0.006652      0.007913
      1.99562      1.97522      1.00374         0.004889      0.039968      0.170796
      1.99668      5.97292      8.97201         0.014698     -0.016691     -0.210536
      1.99668      2.01551      8.97201         0.014698      0.016691     -0.210536
      0.00000      3.99422      2.97474        -0.000000     -0.000000      0.016673
      3.99241      3.99422     10.99640        -0.000000     -0.000000      0.032611
      3.99241      0.00000      6.98270        -0.000000     -0.000000     -0.041679
      0.00000      0.00000      6.99396        -0.000000     -0.000000     -0.069808
      3.99241      3.99422      3.00351        -0.000000     -0.000000      0.006764
      0.00000      3.99422     10.95782        -0.000000     -0.000000      0.064792
      3.99241      0.00000     10.92957        -0.000000     -0.000000      0.053796
      0.00000      0.00000     10.94227        -0.000000     -0.000000      0.051215
 -----------------------------------------------------------------------------------
    total drift:                                0.000000     -0.000000      0.071011
```

Its 60 atoms have −1072.8398 eV, or −17.88066 eV each, and its largest force is 0.212 eV/Å. Those leftover forces are taken off the slab's, and the work that they do is added back to its energy, so that only the face moves the atoms.

The slab's point 1:

```
       N       E                     dE             d eps       ncg     rms          rms(c)
DAV:   1    -0.106266363640E+04   -0.10627E+04   -0.31616E-03 14355   0.684E-02    0.110E-01
DAV:   2    -0.106266386547E+04   -0.22908E-03   -0.71190E-04 17685   0.746E-02    0.991E-02
DAV:   3    -0.106266397464E+04   -0.10917E-03   -0.62270E-04 11850   0.661E-02    0.685E-02
DAV:   4    -0.106266438265E+04   -0.40801E-03   -0.28083E-04 16380   0.444E-02    0.444E-02
DAV:   5    -0.106266501636E+04   -0.63371E-03   -0.28259E-04 14445   0.345E-02    0.312E-02
DAV:   6    -0.106266552278E+04   -0.50642E-03   -0.26601E-04 14250   0.309E-02    0.259E-02
DAV:   7    -0.106266573982E+04   -0.21704E-03   -0.12115E-04 12075   0.254E-02    0.238E-02
DAV:   8    -0.106266611425E+04   -0.37443E-03   -0.33874E-04 13740   0.288E-02    0.234E-02
DAV:   9    -0.106266611408E+04    0.16729E-06   -0.26443E-05 10455   0.215E-02
   1 F= -.10626661E+04 E0= -.10626301E+04  d E =-.721028E-01  mag=     3.1050

  FREE ENERGIE OF THE ION-ELECTRON SYSTEM (eV)
  ---------------------------------------------------
  free  energy   TOTEN  =     -1062.66611408 eV

  energy  without entropy=    -1062.59401132  energy(sigma->0) =    -1062.63006270

 dipolmoment           0.000000      0.000000     -0.228453 electrons x Angstroem

 POSITION                                       TOTAL-FORCE (eV/Angst)
 -----------------------------------------------------------------------------------
      5.86676      3.99422      7.96236         0.057298      0.000000     -0.480031
      2.11806      3.99422      7.96236        -0.057298      0.000000     -0.480031
      0.00000      5.88211      7.59541        -0.000000      0.442102      0.333582
      0.00000      2.10633      7.59541        -0.000000     -0.442102      0.333582
      3.99241      6.09051      7.99669        -0.000000     -0.100773     -0.677122
      3.99241      1.89792      7.99669        -0.000000      0.100773     -0.677122
      6.06973      0.00000      7.53876        -0.075912      0.000000      0.756519
      1.91509      0.00000      7.53876         0.075912      0.000000      0.756519
      6.13094      1.79682      9.78902        -0.120092      0.072975     -0.237215
      6.13094      6.19161      9.78902        -0.120092     -0.072975     -0.237215
      1.85388      6.19161      9.78902         0.120092     -0.072975     -0.237215
      1.85388      1.79682      9.78902         0.120092      0.072975     -0.237215
      5.98895      0.00000     11.84456        -0.036588      0.000000      0.214836
      1.99587      0.00000     11.84456         0.036588      0.000000      0.214836
      3.99241      5.97723     11.85782        -0.000000      0.276710     -0.227473
      3.99241      2.01120     11.85782        -0.000000     -0.276710     -0.227473
      0.00000      5.98978     11.88286        -0.000000     -0.004063      0.048802
      0.00000      1.99865     11.88286        -0.000000      0.004063      0.048802
      5.97178      3.99422     11.89393         0.310851      0.000000     -0.286259
      2.01305      3.99422     11.89393        -0.310851      0.000000     -0.286259
      5.98472      2.04234     13.86381        -0.079083     -0.152869      0.518396
      5.98472      5.94609     13.86381        -0.079083      0.152869      0.518396
      2.00010      5.94609     13.86381         0.079083      0.152869      0.518396
      2.00010      2.04234     13.86381         0.079083     -0.152869      0.518396
      5.45779      3.99422     15.86188         0.300542      0.000000      0.105018
      2.52703      3.99422     15.86188        -0.300542      0.000000      0.105018
      3.99241      6.46104     16.07731        -0.000000     -0.177753     -0.065485
      3.99241      1.52740     16.07731        -0.000000      0.177753     -0.065485
      0.00000      5.41979     15.93364        -0.000000      0.166934      0.012279
      0.00000      2.56864     15.93364        -0.000000     -0.166934      0.012279
      6.44628      0.00000     16.09172        -0.027011      0.000000      0.006086
      1.53854      0.00000     16.09172         0.027011      0.000000      0.006086
      6.05659      2.11134     17.94438        -0.055869      0.030233     -0.498397
      6.05659      5.87710     17.94438        -0.055869     -0.030233     -0.498397
      1.92824      5.87710     17.94438         0.055869     -0.030233     -0.498397
      1.92824      2.11134     17.94438         0.055869      0.030233     -0.498397
      3.99241      0.00000      9.80700        -0.000000      0.000000     -0.070415
      0.00000      0.00000      9.86415        -0.000000      0.000000     -0.166505
      3.99241      3.99422     13.85151        -0.000000      0.000000     -0.402782
      0.00000      3.99422     13.89982        -0.000000      0.000000     -0.418237
      6.01867      1.94158      7.79120         0.410320     -0.150223      0.972225
      6.01867      6.04685      7.79120         0.410320      0.150223      0.972225
      1.96615      6.04685      7.79120        -0.410320      0.150223      0.972225
      1.96615      1.94158      7.79120        -0.410320     -0.150223      0.972225
      5.98940      1.99753     11.87519        -0.229618      0.382369     -0.370425
      5.98940      5.99090     11.87519        -0.229618     -0.382369     -0.370425
      1.99542      5.99090     11.87519         0.229618     -0.382369     -0.370425
      1.99542      1.99753     11.87519         0.229618      0.382369     -0.370425
      5.99846      2.06088     15.98432        -0.040078     -0.079319      0.318133
      5.99846      5.92756     15.98432        -0.040078      0.079319      0.318133
      1.98636      5.92756     15.98432         0.040078      0.079319      0.318133
      1.98636      2.06088     15.98432         0.040078     -0.079319      0.318133
      0.00000      3.99422      9.77381        -0.000000      0.000000     -0.139344
      3.99241      0.00000     13.88532        -0.000000      0.000000      0.020799
      0.00000      0.00000     13.89658        -0.000000      0.000000      0.060593
      3.99241      3.99422     18.12151        -0.000000      0.000000     -0.345983
      3.99241      3.99422      9.49462        -0.000000      0.000000     -0.155129
      3.99241      0.00000     17.81310        -0.000000      0.000000     -0.230590
      0.00000      0.00000     17.90718        -0.000000      0.000000     -0.282432
      0.00000      3.99422     17.92707        -0.000000      0.000000     -0.162352
 -----------------------------------------------------------------------------------
    total drift:                                0.000000      0.000000      0.056570
```

The slab's point 2, which is its lowest:

```
       N       E                     dE             d eps       ncg     rms          rms(c)
DAV:   1    -0.102148792949E+04   -0.10215E+04   -0.67115E+03 16440   0.260E+02    0.175E+01
DAV:   2    -0.106401689043E+04   -0.42529E+02   -0.40387E+02 21480   0.604E+01    0.102E+01
DAV:   3    -0.106452894414E+04   -0.51205E+00   -0.24676E+01 21450   0.146E+01    0.101E+01
DAV:   4    -0.106371943857E+04    0.80951E+00   -0.39764E+00 20730   0.538E+00    0.678E+00
DAV:   5    -0.106356893877E+04    0.15050E+00   -0.56049E-01 21525   0.289E+00    0.540E+00
DAV:   6    -0.106320366580E+04    0.36527E+00   -0.15370E+00 20910   0.401E+00    0.226E+00
DAV:   7    -0.106322496540E+04   -0.21300E-01   -0.45558E-01 20505   0.199E+00    0.180E+00
DAV:   8    -0.106322082615E+04    0.41393E-02   -0.14004E-01 21180   0.164E+00    0.812E-01
DAV:   9    -0.106323264766E+04   -0.11822E-01   -0.43530E-02 20115   0.645E-01    0.571E-01
DAV:  10    -0.106323713008E+04   -0.44824E-02   -0.12636E-02 22515   0.398E-01    0.424E-01
DAV:  11    -0.106323987417E+04   -0.27441E-02   -0.43624E-03 20595   0.197E-01    0.340E-01
DAV:  12    -0.106324357395E+04   -0.36998E-02   -0.72493E-03 21315   0.230E-01    0.252E-01
DAV:  13    -0.106324721966E+04   -0.36457E-02   -0.62608E-03 20550   0.156E-01    0.203E-01
DAV:  14    -0.106324740149E+04   -0.18183E-03   -0.77468E-04 17265   0.740E-02    0.203E-01
DAV:  15    -0.106324741966E+04   -0.18171E-04   -0.97279E-05 14280   0.333E-02    0.204E-01
DAV:  16    -0.106324747137E+04   -0.51702E-04   -0.25211E-05  9510   0.210E-02    0.204E-01
DAV:  17    -0.106324864912E+04   -0.11778E-02   -0.52707E-03 15600   0.140E-01    0.524E-01
DAV:  18    -0.106324966454E+04   -0.10154E-02   -0.31937E-03 20160   0.991E-02    0.729E-01
DAV:  19    -0.106325018300E+04   -0.51846E-03   -0.15678E-03 18675   0.831E-02    0.972E-01
DAV:  20    -0.106324967892E+04    0.50408E-03   -0.39352E-04 18180   0.581E-02    0.116E+00
DAV:  21    -0.106325114193E+04   -0.14630E-02   -0.13172E-03 14310   0.695E-02    0.966E-01
DAV:  22    -0.106325365874E+04   -0.25168E-02   -0.68616E-03 16530   0.139E-01    0.432E-01
DAV:  23    -0.106325556324E+04   -0.19045E-02   -0.93943E-03 19905   0.131E-01    0.269E-01
DAV:  24    -0.106325626174E+04   -0.69850E-03   -0.17685E-03 19380   0.913E-02    0.180E-01
DAV:  25    -0.106325691964E+04   -0.65789E-03   -0.55198E-03 17655   0.105E-01    0.119E-01
DAV:  26    -0.106325699024E+04   -0.70602E-04   -0.13155E-03 18255   0.984E-02    0.622E-02
DAV:  27    -0.106325749950E+04   -0.50926E-03   -0.34769E-03 16680   0.878E-02    0.496E-02
DAV:  28    -0.106325777959E+04   -0.28009E-03   -0.97952E-04 18180   0.576E-02    0.429E-02
DAV:  29    -0.106325779301E+04   -0.13421E-04   -0.50523E-04 16140   0.452E-02    0.118E-01
DAV:  30    -0.106325796665E+04   -0.17364E-03   -0.74958E-04 14715   0.428E-02    0.160E-01
DAV:  31    -0.106325801566E+04   -0.49008E-04   -0.80692E-04 15060   0.433E-02    0.816E-02
DAV:  32    -0.106325810403E+04   -0.88375E-04   -0.59588E-04 15165   0.358E-02    0.383E-02
DAV:  33    -0.106325815221E+04   -0.48173E-04   -0.54356E-04 14115   0.313E-02    0.238E-02
DAV:  34    -0.106325815383E+04   -0.16216E-05   -0.14878E-04 12975   0.255E-02
   1 F= -.10632582E+04 E0= -.10632244E+04  d E =-.674106E-01  mag=     1.9010

  FREE ENERGIE OF THE ION-ELECTRON SYSTEM (eV)
  ---------------------------------------------------
  free  energy   TOTEN  =     -1063.25815383 eV

  energy  without entropy=    -1063.19074327  energy(sigma->0) =    -1063.22444855

 dipolmoment           0.000000      0.000000     -0.192829 electrons x Angstroem

 POSITION                                       TOTAL-FORCE (eV/Angst)
 -----------------------------------------------------------------------------------
      6.04670      3.99422      7.76236        -0.052786     -0.000000      0.262054
      1.93813      3.99422      7.76236         0.052786     -0.000000      0.262054
      0.00000      6.08211      7.79541         0.000000      0.077255     -0.254446
      0.00000      1.90633      7.79541         0.000000     -0.077255     -0.254446
      3.99241      5.90956      7.79669         0.000000      0.220644     -0.029416
      3.99241      2.07887      7.79669         0.000000     -0.220644     -0.029416
      5.89341      0.00000      7.73876         0.354795     -0.000000      0.084100
      2.09141      0.00000      7.73876        -0.354795     -0.000000      0.084100
      5.99969      1.90136      9.79134         0.061007     -0.022988      0.194558
      5.99969      6.08708      9.79134         0.061007      0.022988      0.194558
      1.98513      6.08708      9.79134        -0.061007      0.022988      0.194558
      1.98513      1.90136      9.79134        -0.061007     -0.022988      0.194558
      5.98895      0.00000     11.84456         0.052148     -0.000000     -0.058979
      1.99587      0.00000     11.84456        -0.052148     -0.000000     -0.058979
      3.99241      5.97723     11.85782         0.000000      0.245698     -0.081028
      3.99241      2.01120     11.85782         0.000000     -0.245698     -0.081028
      0.00000      5.98978     11.88286         0.000000      0.024138     -0.225305
      0.00000      1.99865     11.88286         0.000000     -0.024138     -0.225305
      5.97178      3.99422     11.89393         0.322445     -0.000000     -0.235522
      2.01305      3.99422     11.89393        -0.322445     -0.000000     -0.235522
      5.98472      2.04234     13.86381        -0.003834     -0.219816      0.388132
      5.98472      5.94609     13.86381        -0.003834      0.219816      0.388132
      2.00010      5.94609     13.86381         0.003834      0.219816      0.388132
      2.00010      2.04234     13.86381         0.003834     -0.219816      0.388132
      5.53992      3.99422     15.83925        -0.092146     -0.000000      0.073567
      2.44490      3.99422     15.83925         0.092146     -0.000000      0.073567
      3.99241      6.41030     16.02793         0.000000     -0.000185      0.047812
      3.99241      1.57814     16.02793         0.000000      0.000185      0.047812
      0.00000      5.47650     15.92745         0.000000     -0.003916      0.015321
      0.00000      2.51193     15.92745         0.000000      0.003916      0.015321
      6.41044      0.00000     16.07614        -0.001380     -0.000000     -0.001113
      1.57438      0.00000     16.07614         0.001380     -0.000000     -0.001113
      6.03196      2.10690     17.91260         0.015839      0.005385     -0.119367
      6.03196      5.88153     17.91260         0.015839     -0.005385     -0.119367
      1.95286      5.88153     17.91260        -0.015839     -0.005385     -0.119367
      1.95286      2.10690     17.91260        -0.015839      0.005385     -0.119367
      3.99241      0.00000      9.72716         0.000000     -0.000000      0.019876
      0.00000      0.00000      9.74686         0.000000     -0.000000      0.071877
      3.99241      3.99422     13.85151         0.000000     -0.000000     -0.399273
      0.00000      3.99422     13.89982         0.000000     -0.000000     -0.355982
      6.01396      1.96080      7.82380        -0.201112      0.191134      0.396054
      6.01396      6.02763      7.82380        -0.201112     -0.191134      0.396054
      1.97086      6.02763      7.82380         0.201112     -0.191134      0.396054
      1.97086      1.96080      7.82380         0.201112      0.191134      0.396054
      5.98940      1.99753     11.87519        -0.494975      0.461693     -0.231092
      5.98940      5.99090     11.87519        -0.494975     -0.461693     -0.231092
      1.99542      5.99090     11.87519         0.494975     -0.461693     -0.231092
      1.99542      1.99753     11.87519         0.494975      0.461693     -0.231092
      5.99833      2.05087     15.98055         0.020356     -0.024034     -0.264802
      5.99833      5.93757     15.98055         0.020356      0.024034     -0.264802
      1.98649      5.93757     15.98055        -0.020356      0.024034     -0.264802
      1.98649      2.05087     15.98055        -0.020356     -0.024034     -0.264802
      0.00000      3.99422      9.77477         0.000000     -0.000000     -0.008631
      3.99241      0.00000     13.88532         0.000000     -0.000000     -0.222704
      0.00000      0.00000     13.89658         0.000000     -0.000000     -0.082359
      3.99241      3.99422     18.02022         0.000000     -0.000000      0.072018
      3.99241      3.99422      9.40940         0.000000     -0.000000     -0.020715
      3.99241      0.00000     17.73926         0.000000     -0.000000      0.090680
      0.00000      0.00000     17.83790         0.000000     -0.000000      0.086220
      0.00000      3.99422     17.85266         0.000000     -0.000000      0.100972
 -----------------------------------------------------------------------------------
    total drift:                                0.000000      0.000000      0.019162

 magnetization (x)

# of ion       s       p       d       f       tot
--------------------------------------------------
    1       -0.000  -0.007  -0.001   0.000  -0.009
    2       -0.000  -0.007  -0.001   0.000  -0.009
    3        0.000   0.013  -0.002   0.000   0.011
    4        0.000   0.013  -0.002   0.000   0.011
    5       -0.001  -0.014  -0.001   0.000  -0.016
    6       -0.001  -0.014  -0.001   0.000  -0.016
    7        0.000   0.006  -0.002   0.000   0.005
    8        0.000   0.006  -0.002   0.000   0.005
    9       -0.002  -0.068  -0.001   0.000  -0.072
   10       -0.002  -0.068  -0.001   0.000  -0.072
   11       -0.002  -0.068  -0.001   0.000  -0.072
   12       -0.002  -0.068  -0.001   0.000  -0.072
   13        0.000   0.004  -0.003   0.000   0.000
   14        0.000   0.004  -0.003   0.000   0.000
   15        0.000   0.011  -0.004   0.000   0.008
   16        0.000   0.011  -0.004   0.000   0.008
   17        0.000   0.005  -0.004   0.000   0.002
   18        0.000   0.005  -0.004   0.000   0.002
   19        0.000   0.013  -0.004   0.000   0.010
   20        0.000   0.013  -0.004   0.000   0.010
   21       -0.001  -0.036   0.000   0.000  -0.036
   22       -0.001  -0.036   0.000   0.000  -0.036
   23       -0.001  -0.036   0.000   0.000  -0.036
   24       -0.001  -0.036   0.000   0.000  -0.036
   25        0.002   0.037   0.008   0.000   0.046
   26        0.002   0.037   0.008   0.000   0.046
   27        0.002   0.027   0.006   0.000   0.035
   28        0.002   0.027   0.006   0.000   0.035
   29        0.002   0.038   0.007   0.000   0.046
   30        0.002   0.038   0.007   0.000   0.046
   31        0.002   0.030   0.005   0.000   0.038
   32        0.002   0.030   0.005   0.000   0.038
   33        0.002   0.044   0.002   0.000   0.048
   34        0.002   0.044   0.002   0.000   0.048
   35        0.002   0.044   0.002   0.000   0.048
   36        0.002   0.044   0.002   0.000   0.048
   37        0.000   0.001  -0.000  -0.000   0.000
   38        0.001   0.001   0.000  -0.001   0.001
   39        0.000  -0.000   0.003   0.001   0.003
   40       -0.000  -0.000   0.002   0.000   0.002
   41       -0.002   0.001  -0.365  -0.001  -0.367
   42       -0.002   0.001  -0.365  -0.001  -0.367
   43       -0.002   0.001  -0.365  -0.001  -0.367
   44       -0.002   0.001  -0.365  -0.001  -0.367
   45       -0.004   0.002  -0.777  -0.002  -0.780
   46       -0.004   0.002  -0.777  -0.002  -0.780
   47       -0.004   0.002  -0.777  -0.002  -0.780
   48       -0.004   0.002  -0.777  -0.002  -0.780
   49        0.008  -0.003   1.457   0.003   1.465
   50        0.008  -0.003   1.457   0.003   1.465
   51        0.008  -0.003   1.457   0.003   1.465
   52        0.008  -0.003   1.457   0.003   1.465
   53        0.000   0.001   0.000  -0.000   0.001
   54       -0.000  -0.000   0.001   0.001   0.001
   55       -0.000   0.000   0.001   0.000   0.001
   56       -0.000  -0.002   0.005   0.002   0.004
   57        0.002  -0.007   0.000  -0.000  -0.005
   58       -0.003   0.022   0.001   0.001   0.022
   59       -0.003   0.023   0.001   0.001   0.022
   60       -0.005   0.016   0.000   0.002   0.013
--------------------------------------------------
tot          0.014   0.143   1.288   0.006   1.451
```

The slab's point 3:

```
       N       E                     dE             d eps       ncg     rms          rms(c)
DAV:   1    -0.103063579209E+04   -0.10306E+04   -0.52608E+03 16770   0.214E+02    0.163E+01
DAV:   2    -0.106380345682E+04   -0.33168E+02   -0.31347E+02 21165   0.492E+01    0.103E+01
DAV:   3    -0.106405621815E+04   -0.25276E+00   -0.28235E+01 21315   0.136E+01    0.847E+00
DAV:   4    -0.106336104375E+04    0.69517E+00   -0.34355E+00 21060   0.488E+00    0.550E+00
DAV:   5    -0.106324800303E+04    0.11304E+00   -0.55328E-01 21345   0.269E+00    0.407E+00
DAV:   6    -0.106311043656E+04    0.13757E+00   -0.61705E-01 21150   0.248E+00    0.210E+00
DAV:   7    -0.106311899563E+04   -0.85591E-02   -0.19057E-01 21060   0.128E+00    0.136E+00
DAV:   8    -0.106313027594E+04   -0.11280E-01   -0.85449E-02 21330   0.959E-01    0.628E-01
DAV:   9    -0.106313890650E+04   -0.86306E-02   -0.31514E-02 20745   0.442E-01    0.455E-01
DAV:  10    -0.106314069568E+04   -0.17892E-02   -0.73965E-03 22305   0.293E-01    0.288E-01
DAV:  11    -0.106314267848E+04   -0.19828E-02   -0.69163E-03 20055   0.204E-01    0.154E-01
DAV:  12    -0.106314396623E+04   -0.12877E-02   -0.28857E-03 20145   0.108E-01    0.126E-01
DAV:  13    -0.106314486474E+04   -0.89851E-03   -0.18463E-03 19020   0.740E-02    0.109E-01
DAV:  14    -0.106314600649E+04   -0.11417E-02   -0.25794E-03 19455   0.678E-02    0.104E-01
DAV:  15    -0.106314749172E+04   -0.14852E-02   -0.47097E-03 16020   0.748E-02    0.985E-02
DAV:  16    -0.106314913170E+04   -0.16400E-02   -0.84170E-03 17130   0.102E-01    0.919E-02
DAV:  17    -0.106315073617E+04   -0.16045E-02   -0.13186E-02 16905   0.123E-01    0.855E-02
DAV:  18    -0.106315198014E+04   -0.12440E-02   -0.20900E-02 17730   0.164E-01    0.742E-02
DAV:  19    -0.106315289244E+04   -0.91230E-03   -0.27449E-02 18360   0.204E-01    0.684E-02
DAV:  20    -0.106315300670E+04   -0.11427E-03   -0.23438E-03 18735   0.126E-01    0.726E-02
DAV:  21    -0.106315303581E+04   -0.29109E-04   -0.24979E-04 16950   0.459E-02    0.719E-02
DAV:  22    -0.106315305802E+04   -0.22208E-04   -0.42801E-05  9975   0.208E-02    0.728E-02
DAV:  23    -0.106315279491E+04    0.26310E-03   -0.47864E-03 13680   0.874E-02    0.934E-02
DAV:  24    -0.106315279114E+04    0.37734E-05   -0.29957E-04 16965   0.547E-02    0.973E-02
DAV:  25    -0.106315306720E+04   -0.27606E-03   -0.43144E-03 13980   0.841E-02    0.711E-02
DAV:  26    -0.106315358406E+04   -0.51686E-03   -0.41818E-03 17895   0.102E-01    0.998E-02
DAV:  27    -0.106315347631E+04    0.10775E-03   -0.11841E-03 15420   0.704E-02    0.100E-01
DAV:  28    -0.106315331991E+04    0.15640E-03   -0.14538E-03 15570   0.534E-02    0.814E-02
DAV:  29    -0.106315386218E+04   -0.54227E-03   -0.33247E-03 13890   0.863E-02    0.824E-02
DAV:  30    -0.106315369426E+04    0.16791E-03   -0.48445E-04 15060   0.496E-02    0.797E-02
DAV:  31    -0.106315365495E+04    0.39311E-04   -0.60353E-04 14205   0.354E-02    0.635E-02
DAV:  32    -0.106315399629E+04   -0.34134E-03   -0.10897E-03 13080   0.526E-02    0.777E-02
DAV:  33    -0.106315384192E+04    0.15437E-03   -0.21702E-04 12675   0.356E-02    0.710E-02
DAV:  34    -0.106315383189E+04    0.10031E-04   -0.14039E-04 12405   0.217E-02
   1 F= -.10631538E+04 E0= -.10631154E+04  d E =-.768808E-01  mag=     1.8546

  FREE ENERGIE OF THE ION-ELECTRON SYSTEM (eV)
  ---------------------------------------------------
  free  energy   TOTEN  =     -1063.15383189 eV

  energy  without entropy=    -1063.07695111  energy(sigma->0) =    -1063.11539150

 dipolmoment           0.000000      0.000000     -0.223585 electrons x Angstroem
```

The whole job in r²SCAN+rVV10+U, with the crystal's run, took 268 minutes on a machine with 60 CPU cores. For each point the relaxation's driver returned the following. Its force is the largest on a free atom, after the crystal's are taken off.

| Point | Energy (eV) | Work added back (eV) | Largest force (eV/Å) | Surface energy (J/m²) | Expected further fall (J/m²) | Electronic cycles |
| --- | --- | --- | --- | --- | --- | --- |
| 1 | −1062.6301 | −0.1766 | 0.933 | 1.2600 | 0.1499 | 9 |
| 2 | −1063.2244 | −0.1585 | 0.364 | 1.1877 | 0.0482 | 34 |
| 3 | −1063.1154 | −0.1246 | 0.862 | 1.2056 | 0.0768 | 34 |

At the lowest point, γ = (E_slab + W − N e_crystal)/2A = (−1063.2244 + (−0.1585) − 60 × (−17.88066))/(2 × 63.79) = 0.07413 eV/Å², or 1.188 J/m². The later steps didn't lower it. PET-OMat gave 0.847. The largest force on a held atom is 0.72 eV/Å. The relaxation was stopped before it finished, and a further step is expected to gain 0.048 J/m², so this is an upper bound.

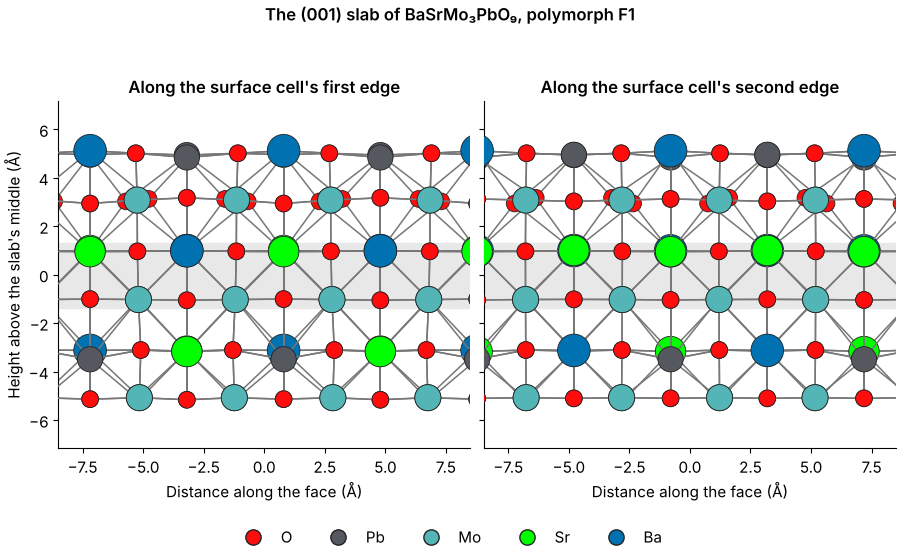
The (001) slab at its lowest point in DFT, seen edge on from two directions, with vacuum above and below. The grey band spans the atoms that were held where the crystal has them.

To test the thickness, the same cut is relaxed in PET-OMat with more repeats and a deeper skin of free atoms, in the cut's own symmetry. It returned:

| Atoms | Thickness (Å) | Energy (eV) | Crystal's energy per atom (eV) | γ (J/m²) |
| --- | --- | --- | --- | --- |
| 60 | 10.00 | −417.9776 | −7.078642 | 0.8466 |
| 120 | 21.99 | −843.9214 | −7.078642 | 0.6927 |
| 180 | 33.99 | −1270.2696 | −7.078642 | 0.4880 |

The last repeat changes γ about as much as the one before, or more, so this test hasn't settled. The freed atoms may be relaxing as they would in the crystal, and not because of the face.

To test the mesh, the first point is run again on 6×6×1, with the crystal on 6×6×4. The crystal's energy and then the slab's:

```
  FREE ENERGIE OF THE ION-ELECTRON SYSTEM (eV)
  ---------------------------------------------------
  free  energy   TOTEN  =     -1072.52390715 eV

  energy  without entropy=    -1072.39708781  energy(sigma->0) =    -1072.46049748

  FREE ENERGIE OF THE ION-ELECTRON SYSTEM (eV)
  ---------------------------------------------------
  free  energy   TOTEN  =     -1061.00718912 eV

  energy  without entropy=    -1060.88117080  energy(sigma->0) =    -1060.94417996
```

With 0.0584 eV of work added back, they give 1.4537 J/m² against 1.2600, a change of +0.1937.

Once relaxed it has Ba, O and Pb outermost on top and O and Mo below. The atom that moved most is Pb 57, by 0.50 Å. The atoms are numbered in the order of VASP's output. In the table x and y lie in the face and z is the height above the slab's middle, all in Å. The move is from the atom's place in the crystal, and a positive outward move is away from the middle. Neighbours are counted out to the bonds' cutoffs.

| Atom | x | y | z | Move | Outward | Neighbours in the crystal, as cut and relaxed |
| --- | --- | --- | --- | --- | --- | --- |
| O 1 | 6.047 | 3.994 | −5.137 | 0.147 | +0.138 | 6, 4, 4 |
| O 2 | 1.938 | 3.994 | −5.137 | 0.147 | +0.138 | 6, 4, 4 |
| O 3 | 0.000 | 6.082 | −5.104 | 0.131 | +0.124 | 6, 4, 4 |
| O 4 | 0.000 | 1.906 | −5.104 | 0.131 | +0.124 | 6, 4, 4 |
| O 5 | 3.992 | 5.910 | −5.103 | 0.168 | +0.125 | 6, 4, 4 |
| O 6 | 3.992 | 2.079 | −5.103 | 0.168 | +0.125 | 6, 4, 4 |
| O 7 | 5.893 | 0.000 | −5.161 | 0.221 | +0.204 | 6, 4, 4 |
| O 8 | 2.091 | 0.000 | −5.161 | 0.221 | +0.204 | 6, 4, 4 |
| O 9 | 6.000 | 1.901 | −3.108 | 0.123 | +0.103 | 6, 6, 6 |
| O 10 | 6.000 | 6.087 | −3.108 | 0.123 | +0.103 | 6, 6, 6 |
| O 11 | 1.985 | 6.087 | −3.108 | 0.123 | +0.103 | 6, 6, 6 |
| O 12 | 1.985 | 1.901 | −3.108 | 0.123 | +0.103 | 6, 6, 6 |
| O 13 | 5.989 | 0.000 | −1.055 | held |  | 6, 6, 6 |
| O 14 | 1.996 | 0.000 | −1.055 | held |  | 6, 6, 6 |
| O 15 | 3.992 | 5.977 | −1.042 | held |  | 6, 6, 6 |
| O 16 | 3.992 | 2.011 | −1.042 | held |  | 6, 6, 6 |
| O 17 | 0.000 | 5.990 | −1.017 | held |  | 6, 6, 6 |
| O 18 | 0.000 | 1.999 | −1.017 | held |  | 6, 6, 6 |
| O 19 | 5.972 | 3.994 | −1.006 | held |  | 6, 6, 6 |
| O 20 | 2.013 | 3.994 | −1.006 | held |  | 6, 6, 6 |
| O 21 | 5.985 | 2.042 | 0.964 | held |  | 6, 6, 6 |
| O 22 | 5.985 | 5.946 | 0.964 | held |  | 6, 6, 6 |
| O 23 | 2.000 | 5.946 | 0.964 | held |  | 6, 6, 6 |
| O 24 | 2.000 | 2.042 | 0.964 | held |  | 6, 6, 6 |
| O 25 | 5.540 | 3.994 | 2.940 | 0.443 | −0.006 | 6, 6, 6 |
| O 26 | 2.445 | 3.994 | 2.940 | 0.443 | −0.006 | 6, 6, 6 |
| O 27 | 3.992 | 6.410 | 3.128 | 0.452 | +0.162 | 6, 6, 6 |
| O 28 | 3.992 | 1.578 | 3.128 | 0.452 | +0.162 | 6, 6, 6 |
| O 29 | 0.000 | 5.476 | 3.028 | 0.459 | +0.051 | 6, 6, 6 |
| O 30 | 0.000 | 2.512 | 3.028 | 0.459 | +0.051 | 6, 6, 6 |
| O 31 | 6.410 | 0.000 | 3.177 | 0.441 | +0.175 | 6, 6, 6 |
| O 32 | 1.574 | 0.000 | 3.177 | 0.441 | +0.175 | 6, 6, 6 |
| O 33 | 6.032 | 2.107 | 5.013 | 0.133 | +0.019 | 6, 5, 5 |
| O 34 | 6.032 | 5.882 | 5.013 | 0.133 | +0.019 | 6, 5, 5 |
| O 35 | 1.953 | 5.882 | 5.013 | 0.133 | +0.019 | 6, 5, 5 |
| O 36 | 1.953 | 2.107 | 5.013 | 0.133 | +0.019 | 6, 5, 5 |
| Sr 37 | 3.992 | 0.000 | −3.172 | 0.147 | +0.147 | 12, 12, 12 |
| Sr 38 | 0.000 | 0.000 | −3.153 | 0.131 | +0.131 | 12, 12, 12 |
| Sr 39 | 3.992 | 3.994 | 0.952 | held |  | 12, 12, 12 |
| Sr 40 | 0.000 | 3.994 | 1.000 | held |  | 12, 12, 12 |
| Mo 41 | 6.014 | 1.961 | −5.076 | 0.087 | +0.083 | 6, 5, 5 |
| Mo 42 | 6.014 | 6.028 | −5.076 | 0.087 | +0.083 | 6, 5, 5 |
| Mo 43 | 1.971 | 6.028 | −5.076 | 0.087 | +0.083 | 6, 5, 5 |
| Mo 44 | 1.971 | 1.961 | −5.076 | 0.087 | +0.083 | 6, 5, 5 |
| Mo 45 | 5.989 | 1.998 | −1.024 | held |  | 6, 6, 6 |
| Mo 46 | 5.989 | 5.991 | −1.024 | held |  | 6, 6, 6 |
| Mo 47 | 1.995 | 5.991 | −1.024 | held |  | 6, 6, 6 |
| Mo 48 | 1.995 | 1.998 | −1.024 | held |  | 6, 6, 6 |
| Mo 49 | 5.998 | 2.051 | 3.081 | 0.112 | +0.106 | 6, 6, 6 |
| Mo 50 | 5.998 | 5.938 | 3.081 | 0.112 | +0.106 | 6, 6, 6 |
| Mo 51 | 1.986 | 5.938 | 3.081 | 0.112 | +0.106 | 6, 6, 6 |
| Mo 52 | 1.986 | 2.051 | 3.081 | 0.112 | +0.106 | 6, 6, 6 |
| Ba 53 | 0.000 | 3.994 | −3.125 | 0.103 | +0.103 | 12, 12, 12 |
| Ba 54 | 3.992 | 0.000 | 0.986 | held |  | 12, 12, 12 |
| Ba 55 | 0.000 | 0.000 | 0.997 | held |  | 12, 12, 12 |
| Ba 56 | 3.992 | 3.994 | 5.121 | 0.121 | +0.121 | 12, 8, 8 |
| Pb 57 | 3.992 | 3.994 | −3.490 | 0.497 | +0.497 | 12, 12, 12 |
| Pb 58 | 3.992 | 0.000 | 4.840 | 0.093 | −0.093 | 12, 8, 8 |
| Pb 59 | 0.000 | 0.000 | 4.938 | 0.007 | −0.007 | 12, 8, 8 |
| Pb 60 | 0.000 | 3.994 | 4.953 | 0.008 | −0.008 | 12, 8, 8 |

These are the cut slab's bonds that have an atom within 2 Å of the outermost ones, with the same pairs of atoms after relaxing.

| Bond | Count | Mean and range as cut (Å) | Relaxed (Å) |
| --- | --- | --- | --- |
| Mo–O | 32 | 2.001 (1.98 to 2.02) | 2.007 (1.93 to 2.09) |
| Ba–O | 18 | 2.836 (2.81 to 2.86) | 2.850 (2.66 to 3.26) |
| Pb–O | 36 | 2.815 (2.77 to 2.85) | 2.819 (2.33 to 3.18) |
| Sr–O | 18 | 2.795 (2.76 to 2.83) | 2.871 (2.73 to 3.25) |

No surface stress is taken from this slab, since a held atom is under more than 0.5 eV/Å or has lost a neighbour.

### What the slabs give

| Face | DFT (J/m²) | PET-OMat (J/m²) | Ratio | 2γ in DFT (meV/Å²) |
| --- | --- | --- | --- | --- |
| (001) | 1.188 | 0.847 | 1.40 | 148.3 |

The errors of (001) in J/m² are 0.048 for further relaxation, 0.359 for the thickness and 0.194 for the mesh, which combine as √(0.048² + 0.359² + 0.194²) = 0.411. The error bars cover further relaxation, the thickness and the mesh. They don't cover any difference between the slab's and the crystal's filling of the orbitals or the functional's own error.

The least work that parts the crystal along (001) is that of making two faces, 2γ = 2.375 J/m², or less once the slab is fully relaxed.

### Other orderings of this polymorph

Each of these is ranked in the same way, and the faces below are calculated in DFT. Its indices refer to its own conventional cell, so they needn't name the same plane.

#### F1-34

It stands for 29% of the weight, and its Pmm2 cell has a = 7.990, b = 8.004 and c = 11.972 Å, α = 90.0°, β = 90.0° and γ = 90.0°. In PET-OMat its faces have (001) 0.864, (010) 0.920, (100) 0.967, (011) 1.179, (111) 1.232, (112) 1.242, (101) 1.257, (110) 1.312, (102) 1.334 and (012) 1.371 J/m².

##### The (001) face of F1-34

The slab has 60 atoms in 1 repeat of the crystal, and as cut is 10.1 Å thick between its outermost atoms, with 15.8 Å of vacuum. Its surface cell is 7.990 by 8.004 Å at 90.0°, with an area of 63.95 Å², and its k-mesh is 4×4×1. The cut breaks 8 Ba–O bonds, 4 Mo–O bonds and 8 Pb–O bonds in each surface cell. For speed the projectors are applied in real space, here and in the crystal's run. Its two sides differ, so a dipole correction is applied, and the energy is the mean of the two. The 20 atoms nearest the middle are held.

The crystal itself is calculated first, in a cell with the same surface vectors and a 4×4×3 mesh, so that errors of the mesh cancel. VASP printed:

```
  FREE ENERGIE OF THE ION-ELECTRON SYSTEM (eV)
  ---------------------------------------------------
  free  energy   TOTEN  =     -1072.73313691 eV

  energy  without entropy=    -1072.63662084  energy(sigma->0) =    -1072.68487887

 POSITION                                       TOTAL-FORCE (eV/Angst)
 -----------------------------------------------------------------------------------
      6.03198      6.01518      5.05182        -0.008131      0.007637     -0.238636
      5.98666      5.99937      1.00331        -0.003114     -0.020099      0.107340
      2.00294      5.99937      1.00331         0.003114     -0.020099      0.107340
      1.95762      6.01518      5.05182         0.008131      0.007637     -0.238636
      1.96411      0.00000      3.03197         0.008691     -0.000000     -0.010982
      1.93563      4.00195      7.05763         0.014674     -0.000000     -0.040565
      1.99255      0.00000     10.94159        -0.029585     -0.000000      0.031187
      1.98563      4.00195      3.04070        -0.006352     -0.000000     -0.008776
      0.00000      6.04222      7.05597         0.000000     -0.030178     -0.035461
      0.00000      6.04065      3.04169         0.000000     -0.006549     -0.048860
      3.99480      5.98339      3.02697         0.000000      0.034642      0.008898
      3.99480      6.00364     10.92803         0.000000      0.020660      0.037126
      6.02027      6.02965      8.99754        -0.011779     -0.011935      0.139354
      1.96932      6.02965      8.99754         0.011779     -0.011935      0.139354
      1.98478      0.00000      7.04861        -0.000948     -0.000000      0.003402
      2.00413      4.00195     10.93109        -0.025690     -0.000000      0.033438
      0.00000      6.00675     10.94882         0.000000      0.021297      0.000110
      3.99480      6.01905      7.05901         0.000000     -0.029296     -0.008495
      1.95762      1.98872      5.05182         0.008131     -0.007637     -0.238636
      2.00294      2.00453      1.00331         0.003114      0.020099      0.107340
      5.98666      2.00453      1.00331        -0.003114      0.020099      0.107340
      6.03198      1.98872      5.05182        -0.008131     -0.007637     -0.238636
      6.00397      4.00195      3.04070         0.006352     -0.000000     -0.008776
      6.00481      0.00000      7.04861         0.000948     -0.000000      0.003402
      5.98547      4.00195     10.93109         0.025690     -0.000000      0.033438
      6.02548      0.00000      3.03197        -0.008691     -0.000000     -0.010982
      3.99480      1.98485      7.05901         0.000000      0.029296     -0.008495
      3.99480      2.02051      3.02697         0.000000     -0.034642      0.008898
      0.00000      1.96325      3.04169         0.000000      0.006549     -0.048860
      0.00000      1.99715     10.94882         0.000000     -0.021297      0.000110
      1.96932      1.97425      8.99754         0.011779      0.011935      0.139354
      6.02027      1.97425      8.99754        -0.011779      0.011935      0.139354
      6.05397      4.00195      7.05763        -0.014674     -0.000000     -0.040565
      5.99705      0.00000     10.94159         0.029585     -0.000000      0.031187
      3.99480      2.00026     10.92803         0.000000     -0.020660      0.037126
      0.00000      1.96168      7.05597         0.000000      0.030178     -0.035461
      3.99480      0.00000      9.00045         0.000000     -0.000000     -0.048066
      0.00000      4.00195      8.98616         0.000000     -0.000000     -0.030457
      0.00000      0.00000      9.02629         0.000000     -0.000000     -0.022467
      0.00000      0.00000      5.01764         0.000000     -0.000000      0.064032
      6.00664      6.01042      7.04120        -0.032454      0.042650      0.008791
      5.99208      5.99835      3.03269        -0.002768     -0.002554      0.007281
      1.98295      6.01042      7.04120         0.032454      0.042650      0.008791
      1.99752      5.99835      3.03269         0.002768     -0.002554      0.007281
      6.01058      6.02063     10.96906        -0.023203     -0.002487     -0.006134
      1.97902      6.02063     10.96906         0.023203     -0.002487     -0.006134
      1.98295      1.99348      7.04120         0.032454     -0.042650      0.008791
      1.99752      2.00555      3.03269         0.002768      0.002554      0.007281
      6.00664      1.99348      7.04120        -0.032454     -0.042650      0.008791
      5.99208      2.00555      3.03269        -0.002768      0.002554      0.007281
      1.97902      1.98327     10.96906         0.023203      0.002487     -0.006134
      6.01058      1.98327     10.96906        -0.023203      0.002487     -0.006134
      3.99480      0.00000      5.02608         0.000000     -0.000000      0.071083
      3.99480      4.00195      5.05544         0.000000     -0.000000      0.082012
      3.99480      0.00000      1.01219         0.000000     -0.000000     -0.020026
      0.00000      4.00195      1.02330         0.000000     -0.000000     -0.035434
      3.99480      4.00195      9.14643         0.000000     -0.000000     -0.051172
      3.99480      4.00195      1.02248         0.000000     -0.000000     -0.042615
      0.00000      4.00195      5.01615         0.000000     -0.000000      0.087624
      0.00000      0.00000      1.16747         0.000000     -0.000000     -0.048544
 -----------------------------------------------------------------------------------
    total drift:                                0.000000      0.000000      0.051672
```

Its 60 atoms have −1072.6849 eV, or −17.87808 eV each, and its largest force is 0.239 eV/Å. Those leftover forces are taken off the slab's, and the work that they do is added back to its energy, so that only the face moves the atoms.

The slab's point 1:

```
       N       E                     dE             d eps       ncg     rms          rms(c)
DAV:   1    -0.167897240921E+04   -0.16790E+04   -0.66217E+02 21750   0.122E+02    0.103E+02
DAV:   2    -0.218970712415E+04   -0.51073E+03   -0.12904E+04 22335   0.171E+02    0.202E+02
DAV:   3    -0.105360133040E+04    0.11361E+04   -0.36534E+03 21270   0.253E+02    0.701E+01
DAV:   4    -0.103141691815E+04    0.22184E+02   -0.10793E+03 21540   0.778E+01    0.411E+01
DAV:   5    -0.106233012694E+04   -0.30913E+02   -0.41006E+02 21345   0.463E+01    0.314E+01
DAV:   6    -0.107446703712E+04   -0.12137E+02   -0.11968E+02 22350   0.198E+01    0.301E+01
DAV:   7    -0.107745893308E+04   -0.29919E+01   -0.50926E+01 21915   0.995E+00    0.301E+01
DAV:   8    -0.107687623625E+04    0.58270E+00   -0.18146E+01 22125   0.653E+00    0.292E+01
DAV:   9    -0.109459490570E+04   -0.17719E+02   -0.14954E+02 21210   0.208E+01    0.350E+01
DAV:  10    -0.109847407032E+04   -0.38792E+01   -0.20058E+01 20895   0.143E+01    0.319E+01
DAV:  11    -0.108956796724E+04    0.89061E+01   -0.58142E+00 21285   0.804E+00    0.285E+01
DAV:  12    -0.106715547297E+04    0.22412E+02   -0.59581E+00 21120   0.113E+01    0.211E+01
DAV:  13    -0.106561561079E+04    0.15399E+01   -0.40623E+00 21540   0.462E+00    0.177E+01
DAV:  14    -0.106544443273E+04    0.17118E+00   -0.10009E+00 21075   0.225E+00    0.162E+01
DAV:  15    -0.106493931569E+04    0.50512E+00   -0.29237E+00 19800   0.450E+00    0.126E+01
DAV:  16    -0.106621255036E+04   -0.12732E+01   -0.12019E+01 20445   0.872E+00    0.170E+01
DAV:  17    -0.106476164012E+04    0.14509E+01   -0.16460E+00 18495   0.420E+00    0.156E+01
DAV:  18    -0.106447040726E+04    0.29123E+00   -0.17438E-01 21765   0.144E+00    0.148E+01
DAV:  19    -0.106422394720E+04    0.24646E+00   -0.19570E-01 20100   0.143E+00    0.147E+01
DAV:  20    -0.106956364611E+04   -0.53397E+01   -0.36769E+00 20220   0.248E+00    0.167E+01
DAV:  21    -0.106278805197E+04    0.67756E+01   -0.14232E+03 14910   0.891E+00    0.920E+00
DAV:  22    -0.106275040336E+04    0.37649E-01   -0.69371E-01 20400   0.186E+00    0.672E+00
DAV:  23    -0.106214719190E+04    0.60321E+00   -0.22913E+00 21030   0.367E+00    0.515E+00
DAV:  24    -0.106231784160E+04   -0.17065E+00   -0.54799E-01 19770   0.163E+00    0.571E+00
DAV:  25    -0.106229306631E+04    0.24775E-01   -0.48365E-02 19335   0.794E-01    0.565E+00
DAV:  26    -0.106229125671E+04    0.18096E-02   -0.17028E-02 18735   0.386E-01    0.547E+00
DAV:  27    -0.106230086787E+04   -0.96112E-02   -0.91510E-03 15750   0.264E-01    0.546E+00
DAV:  28    -0.106246657440E+04   -0.16571E+00   -0.48611E-01 19620   0.148E+00    0.680E+00
DAV:  29    -0.106274185089E+04   -0.27528E+00   -0.65794E-01 20400   0.180E+00    0.928E+00
DAV:  30    -0.106277933825E+04   -0.37487E-01   -0.96925E-02 20220   0.828E-01    0.101E+01
DAV:  31    -0.106273523701E+04    0.44101E-01   -0.96918E-03 19815   0.339E-01    0.102E+01
DAV:  32    -0.106261285154E+04    0.12239E+00   -0.72172E-02 17385   0.732E-01    0.906E+00
DAV:  33    -0.106297455170E+04   -0.36170E+00   -0.27466E-01 19380   0.136E+00    0.978E+00
DAV:  34    -0.106257088016E+04    0.40367E+00   -0.53107E-01 20610   0.160E+00    0.678E+00
DAV:  35    -0.106260387782E+04   -0.32998E-01   -0.10257E-01 20355   0.872E-01    0.594E+00
DAV:  36    -0.106276206043E+04   -0.15818E+00   -0.14146E-01 20955   0.891E-01    0.696E+00
DAV:  37    -0.106272353891E+04    0.38522E-01   -0.21308E-02 20130   0.472E-01    0.692E+00
DAV:  38    -0.106254746512E+04    0.17607E+00   -0.13905E-01 19335   0.110E+00    0.552E+00
DAV:  39    -0.106241959919E+04    0.12787E+00   -0.12733E-01 20790   0.109E+00    0.460E+00
DAV:  40    -0.106236969879E+04    0.49900E-01   -0.58559E-02 21105   0.582E-01    0.430E+00
DAV:  41    -0.106237444506E+04   -0.47463E-02   -0.78821E-03 20460   0.265E-01    0.421E+00
DAV:  42    -0.106237018469E+04    0.42604E-02   -0.14964E-02 18870   0.299E-01    0.427E+00
DAV:  43    -0.106231676873E+04    0.53416E-01   -0.16555E-02 20085   0.326E-01    0.405E+00
DAV:  44    -0.106215961096E+04    0.15716E+00   -0.10053E+00 16335   0.139E+00    0.358E+00
DAV:  45    -0.106210568443E+04    0.53927E-01   -0.57684E-01 19440   0.112E+00    0.330E+00
DAV:  46    -0.106208025198E+04    0.25432E-01   -0.12763E-01 21270   0.745E-01    0.315E+00
DAV:  47    -0.106379698158E+04   -0.17167E+01   -0.67170E+00 19965   0.610E+00    0.118E+01
DAV:  48    -0.106362472233E+04    0.17226E+00   -0.52044E-01 17535   0.172E+00    0.126E+01
DAV:  49    -0.106416823078E+04   -0.54351E+00   -0.42693E-01 21780   0.121E+00    0.145E+01
DAV:  50    -0.106416435559E+04    0.38752E-02   -0.52985E-02 20325   0.565E-01    0.150E+01
DAV:  51    -0.106418299554E+04   -0.18640E-01   -0.62478E-03 21510   0.227E-01    0.150E+01
DAV:  52    -0.106288784752E+04    0.12951E+01   -0.21014E+00 19815   0.215E+00    0.108E+01
DAV:  53    -0.106261754975E+04    0.27030E+00   -0.11344E+00 17865   0.213E+00    0.831E+00
DAV:  54    -0.106295295922E+04   -0.33541E+00   -0.33411E-01 18465   0.139E+00    0.855E+00
DAV:  55    -0.106273297965E+04    0.21998E+00   -0.58771E-01 19785   0.141E+00    0.719E+00
DAV:  56    -0.106281668839E+04   -0.83709E-01   -0.15052E+00 18300   0.193E+00    0.728E+00
DAV:  57    -0.106244224367E+04    0.37444E+00   -0.18289E+00 20340   0.233E+00    0.309E+00
DAV:  58    -0.106251650988E+04   -0.74266E-01   -0.16161E-01 18780   0.106E+00    0.266E+00
DAV:  59    -0.106248759489E+04    0.28915E-01   -0.98163E-02 20760   0.893E-01    0.186E+00
DAV:  60    -0.106245257485E+04    0.35020E-01   -0.21726E-01 18420   0.796E-01    0.149E+00
DAV:  61    -0.106239008622E+04    0.62489E-01   -0.27060E-01 18030   0.778E-01    0.165E+00
DAV:  62    -0.106244763481E+04   -0.57549E-01   -0.30932E-01 16215   0.124E+00    0.137E+00
DAV:  63    -0.106243076584E+04    0.16869E-01   -0.71312E-02 18480   0.644E-01    0.160E+00
DAV:  64    -0.106238840227E+04    0.42364E-01   -0.82791E-02 17505   0.600E-01    0.188E+00
DAV:  65    -0.106240005650E+04   -0.11654E-01   -0.19393E-02 18675   0.404E-01    0.188E+00
DAV:  66    -0.106244031707E+04   -0.40261E-01   -0.59782E-02 16905   0.502E-01    0.190E+00
DAV:  67    -0.106239666891E+04    0.43648E-01   -0.90301E-02 16245   0.561E-01    0.205E+00
DAV:  68    -0.106240552276E+04   -0.88539E-02   -0.10945E-02 19605   0.325E-01    0.207E+00
DAV:  69    -0.106240648833E+04   -0.96557E-03   -0.49052E-03 21090   0.196E-01    0.210E+00
DAV:  70    -0.106242173211E+04   -0.15244E-01   -0.64968E-03 17580   0.218E-01    0.205E+00
DAV:  71    -0.106243867813E+04   -0.16946E-01   -0.96064E-03 17415   0.233E-01    0.200E+00
DAV:  72    -0.106245123765E+04   -0.12560E-01   -0.24437E-02 16920   0.395E-01    0.207E+00
DAV:  73    -0.106245605418E+04   -0.48165E-02   -0.45256E-03 20475   0.218E-01    0.212E+00
DAV:  74    -0.106245930305E+04   -0.32489E-02   -0.16603E-03 18840   0.120E-01    0.215E+00
DAV:  75    -0.106245952939E+04   -0.22634E-03   -0.20338E-03 19875   0.120E-01    0.223E+00
DAV:  76    -0.106245884559E+04    0.68380E-03   -0.32004E-04 16155   0.628E-02    0.221E+00
DAV:  77    -0.106245824764E+04    0.59795E-03   -0.60620E-04 17430   0.892E-02    0.215E+00
DAV:  78    -0.106245639085E+04    0.18568E-02   -0.50059E-03 18345   0.219E-01    0.199E+00
DAV:  79    -0.106246129823E+04   -0.49074E-02   -0.11595E-02 18300   0.275E-01    0.176E+00
DAV:  80    -0.106246438995E+04   -0.30917E-02   -0.29773E-03 19515   0.151E-01    0.168E+00
DAV:  81    -0.106246585295E+04   -0.14630E-02   -0.56445E-04 18465   0.745E-02    0.164E+00
DAV:  82    -0.106247916983E+04   -0.13317E-01   -0.12148E-02 14145   0.225E-01    0.158E+00
DAV:  83    -0.106248479275E+04   -0.56229E-02   -0.41694E-03 20055   0.151E-01    0.154E+00
DAV:  84    -0.106248827392E+04   -0.34812E-02   -0.17517E-02 17940   0.401E-01    0.119E+00
DAV:  85    -0.106249163810E+04   -0.33642E-02   -0.10219E-02 20235   0.281E-01    0.101E+00
DAV:  86    -0.106249561381E+04   -0.39757E-02   -0.10444E-02 19515   0.198E-01    0.954E-01
DAV:  87    -0.106250251309E+04   -0.68993E-02   -0.15756E-02 16620   0.282E-01    0.101E+00
DAV:  88    -0.106250541202E+04   -0.28989E-02   -0.17351E-02 19335   0.222E-01    0.973E-01
DAV:  89    -0.106250672490E+04   -0.13129E-02   -0.86458E-03 21105   0.166E-01    0.931E-01
DAV:  90    -0.106250874862E+04   -0.20237E-02   -0.74982E-03 18900   0.154E-01    0.889E-01
DAV:  91    -0.106251051930E+04   -0.17707E-02   -0.21095E-02 18975   0.232E-01    0.806E-01
DAV:  92    -0.106251100132E+04   -0.48202E-03   -0.85748E-02 17595   0.669E-01    0.588E-01
DAV:  93    -0.106251421564E+04   -0.32143E-02   -0.14487E-02 20490   0.311E-01    0.705E-01
DAV:  94    -0.106251350224E+04    0.71340E-03   -0.16373E-03 17955   0.129E-01    0.694E-01
DAV:  95    -0.106251383350E+04   -0.33126E-03   -0.42704E-04 17865   0.595E-02    0.712E-01
DAV:  96    -0.106251233468E+04    0.14988E-02   -0.14324E-03 14010   0.761E-02    0.665E-01
DAV:  97    -0.106251207036E+04    0.26432E-03   -0.25137E-03 15690   0.121E-01    0.616E-01
DAV:  98    -0.106251298630E+04   -0.91594E-03   -0.20123E-03 16710   0.953E-02    0.668E-01
DAV:  99    -0.106251093414E+04    0.20522E-02   -0.78369E-03 15990   0.162E-01    0.582E-01
DAV: 100    -0.106251112131E+04   -0.18717E-03   -0.49864E-03 18255   0.132E-01    0.536E-01
DAV: 101    -0.106251175873E+04   -0.63742E-03   -0.23986E-03 17820   0.125E-01    0.525E-01
DAV: 102    -0.106250850631E+04    0.32524E-02   -0.13826E-02 17085   0.253E-01    0.513E-01
DAV: 103    -0.106251300951E+04   -0.45032E-02   -0.58293E-03 18780   0.182E-01    0.498E-01
DAV: 104    -0.106251358066E+04   -0.57115E-03   -0.21695E-03 19020   0.137E-01    0.448E-01
DAV: 105    -0.106251787534E+04   -0.42947E-02   -0.72706E-03 16815   0.162E-01    0.352E-01
DAV: 106    -0.106251885640E+04   -0.98106E-03   -0.27633E-03 18705   0.111E-01    0.311E-01
DAV: 107    -0.106252064694E+04   -0.17905E-02   -0.12747E-03 18150   0.837E-02    0.319E-01
DAV: 108    -0.106252222852E+04   -0.15816E-02   -0.16451E-03 17790   0.768E-02    0.322E-01
DAV: 109    -0.106252236578E+04   -0.13726E-03   -0.39922E-03 17970   0.948E-02    0.308E-01
DAV: 110    -0.106252254738E+04   -0.18160E-03   -0.16915E-03 18600   0.685E-02    0.305E-01
DAV: 111    -0.106252280004E+04   -0.25266E-03   -0.10034E-03 17925   0.560E-02    0.286E-01
DAV: 112    -0.106252213661E+04    0.66342E-03   -0.54076E-03 17730   0.109E-01    0.259E-01
DAV: 113    -0.106252315602E+04   -0.10194E-02   -0.20725E-03 16380   0.945E-02    0.231E-01
DAV: 114    -0.106252297477E+04    0.18126E-03   -0.10998E-03 17685   0.683E-02    0.176E-01
DAV: 115    -0.106252343504E+04   -0.46028E-03   -0.93909E-04 15525   0.594E-02    0.141E-01
DAV: 116    -0.106252353283E+04   -0.97785E-04   -0.38911E-04 16500   0.430E-02    0.103E-01
DAV: 117    -0.106252356553E+04   -0.32699E-04   -0.22723E-04 15555   0.337E-02    0.879E-02
DAV: 118    -0.106252362687E+04   -0.61341E-04   -0.20101E-04 14115   0.306E-02    0.736E-02
DAV: 119    -0.106252362223E+04    0.46417E-05   -0.54971E-04 16575   0.444E-02    0.509E-02
DAV: 120    -0.106252360901E+04    0.13218E-04   -0.12244E-04 14010   0.308E-02
   1 F= -.10625236E+04 E0= -.10624857E+04  d E =-.758402E-01  mag=     3.9649

  FREE ENERGIE OF THE ION-ELECTRON SYSTEM (eV)
  ---------------------------------------------------
  free  energy   TOTEN  =     -1062.52360901 eV

  energy  without entropy=    -1062.44776882  energy(sigma->0) =    -1062.48568892

 dipolmoment           0.000000      0.000000     -0.453180 electrons x Angstroem

 POSITION                                       TOTAL-FORCE (eV/Angst)
 -----------------------------------------------------------------------------------
      3.99480      5.98614      7.66062        -0.000000      0.038921      0.059164
      3.99480      2.01776      7.66062         0.000000     -0.038921      0.059164
      1.99043      0.00000      7.70988        -0.072248     -0.000000     -0.202878
      5.99916      0.00000      7.70988         0.072248     -0.000000     -0.202878
      1.96009      4.00195      7.84005         0.041673     -0.000000     -0.488313
      6.02951      4.00195      7.84005        -0.041673     -0.000000     -0.488313
      0.00000      5.99411      7.90083         0.000000      0.111804     -0.622897
      0.00000      2.00979      7.90083         0.000000     -0.111804     -0.622897
      5.96675      6.06772      9.81193         0.059295     -0.012025     -0.208931
      2.02285      6.06772      9.81193        -0.059295     -0.012025     -0.208931
      2.02285      1.93618      9.81193        -0.059295      0.012025     -0.208931
      5.96675      1.93618      9.81193         0.059295      0.012025     -0.208931
      1.98478      0.00000     11.92164         0.071535     -0.000000     -0.154450
      6.00481      0.00000     11.92164        -0.071535     -0.000000     -0.154450
      0.00000      6.04222     11.92900        -0.000000      0.099528     -0.234256
      0.00000      1.96168     11.92900         0.000000     -0.099528     -0.234256
      1.93563      4.00195     11.93067         0.203766     -0.000000     -0.238902
      6.05397      4.00195     11.93067        -0.203766     -0.000000     -0.238902
      3.99480      6.01905     11.93204        -0.000000     -0.007286     -0.211909
      3.99480      1.98485     11.93204         0.000000      0.007286     -0.211909
      6.02027      6.02965     13.87057        -0.022367      0.021143      0.659020
      1.96932      6.02965     13.87057         0.022367      0.021143      0.659020
      1.96932      1.97425     13.87057         0.022367     -0.021143      0.659020
      6.02027      1.97425     13.87057        -0.022367     -0.021143      0.659020
      3.99480      6.48905     15.89252        -0.000000     -0.128533      0.072064
      3.99480      1.51485     15.89252         0.000000      0.128533      0.072064
      2.53763      4.00195     15.99003        -0.108139     -0.000000     -0.118598
      5.45197      4.00195     15.99003         0.108139     -0.000000     -0.118598
      1.42011      0.00000     15.98301         0.169690     -0.000000     -0.013673
      6.56948      0.00000     15.98301        -0.169690     -0.000000     -0.013673
      0.00000      5.51391     15.88826         0.000000      0.181989      0.059383
      0.00000      2.48999     15.88826         0.000000     -0.181989      0.059383
      6.00868      6.02352     17.92682        -0.032543     -0.058470     -0.299452
      1.98092      6.02352     17.92682         0.032543     -0.058470     -0.299452
      1.98092      1.98038     17.92682         0.032543      0.058470     -0.299452
      6.00868      1.98038     17.92682        -0.032543      0.058470     -0.299452
      0.00000      0.00000      9.70889        -0.000000     -0.000000      0.049697
      0.00000      4.00195     13.85919        -0.000000     -0.000000     -0.171142
      3.99480      0.00000     13.87348        -0.000000     -0.000000     -0.093320
      0.00000      0.00000     13.89932         0.000000     -0.000000     -0.260315
      5.97796      6.01691      7.78422        -0.330793      0.307693      1.542683
      2.01164      6.01691      7.78422         0.330793      0.307693      1.542683
      2.01164      1.98699      7.78422         0.330793     -0.307693      1.542683
      5.97796      1.98699      7.78422        -0.330793     -0.307693      1.542683
      6.00664      6.01042     11.91423         0.155428     -0.244022     -0.422348
      1.98295      6.01042     11.91423        -0.155428     -0.244022     -0.422348
      1.98295      1.99348     11.91423        -0.155428      0.244022     -0.422348
      6.00664      1.99348     11.91423         0.155428      0.244022     -0.422348
      6.00989      6.02557     15.94060        -0.068538     -0.107164      0.397976
      1.97970      6.02557     15.94060         0.068538     -0.107164      0.397976
      1.97970      1.97833     15.94060         0.068538      0.107164      0.397976
      6.00989      1.97833     15.94060        -0.068538      0.107164      0.397976
      3.99480      0.00000      9.76749         0.000000     -0.000000      0.047960
      3.99480      4.00195      9.80591        -0.000000     -0.000000      0.040160
      3.99480      0.00000     18.10261         0.000000     -0.000000     -0.631123
      0.00000      4.00195     18.09440        -0.000000     -0.000000     -0.638695
      0.00000      4.00195      9.52047         0.000000     -0.000000      0.010871
      3.99480      4.00195     14.01946        -0.000000     -0.000000      0.143319
      3.99480      4.00195     17.84095        -0.000000     -0.000000     -0.480894
      0.00000      0.00000     17.87943         0.000000     -0.000000     -0.501777
 -----------------------------------------------------------------------------------
    total drift:                                0.000000      0.000000      0.007688
```

The slab's point 2:

```
       N       E                     dE             d eps       ncg     rms          rms(c)
DAV:   1    -0.103072237075E+04   -0.10307E+04   -0.49714E+03 15990   0.245E+02    0.267E+01
DAV:   2    -0.106845994188E+04   -0.37738E+02   -0.33374E+02 19920   0.655E+01    0.265E+01
DAV:   3    -0.106351231337E+04    0.49476E+01   -0.12804E+02 22125   0.242E+01    0.132E+01
DAV:   4    -0.106250111697E+04    0.10112E+01   -0.11716E+01 19200   0.912E+00    0.639E+00
DAV:   5    -0.106302308552E+04   -0.52197E+00   -0.11393E+00 21165   0.370E+00    0.572E+00
DAV:   6    -0.106312284073E+04   -0.99755E-01   -0.40471E-01 21195   0.184E+00    0.442E+00
DAV:   7    -0.106326961214E+04   -0.14677E+00   -0.65346E-01 19230   0.179E+00    0.285E+00
DAV:   8    -0.106341147558E+04   -0.14186E+00   -0.25593E-01 20190   0.159E+00    0.290E+00
DAV:   9    -0.106358877371E+04   -0.17730E+00   -0.31583E-01 20040   0.113E+00    0.329E+00
DAV:  10    -0.106356456359E+04    0.24210E-01   -0.75534E-02 18000   0.847E-01    0.287E+00
DAV:  11    -0.106365579362E+04   -0.91230E-01   -0.25273E-01 20250   0.180E+00    0.127E+00
DAV:  12    -0.106370636308E+04   -0.50569E-01   -0.14237E-01 17610   0.102E+00    0.937E-01
DAV:  13    -0.106376154596E+04   -0.55183E-01   -0.49240E-02 19620   0.712E-01    0.777E-01
DAV:  14    -0.106379873875E+04   -0.37193E-01   -0.64539E-02 16275   0.725E-01    0.569E-01
DAV:  15    -0.106379748564E+04    0.12531E-02   -0.18033E-02 21060   0.416E-01    0.384E-01
DAV:  16    -0.106378392791E+04    0.13558E-01   -0.13050E-02 20190   0.388E-01    0.219E-01
DAV:  17    -0.106378397221E+04   -0.44299E-04   -0.45601E-03 21075   0.221E-01    0.127E-01
DAV:  18    -0.106378457470E+04   -0.60249E-03   -0.99960E-04 20610   0.863E-02    0.101E-01
DAV:  19    -0.106378509700E+04   -0.52229E-03   -0.49400E-04 18165   0.565E-02    0.820E-02
DAV:  20    -0.106378553885E+04   -0.44186E-03   -0.76790E-04 17745   0.634E-02    0.519E-02
DAV:  21    -0.106378563410E+04   -0.95247E-04   -0.28976E-04 18780   0.550E-02    0.323E-02
DAV:  22    -0.106378575496E+04   -0.12086E-03   -0.16522E-04 15405   0.375E-02    0.159E-02
DAV:  23    -0.106378581558E+04   -0.60620E-04   -0.53292E-05 11475   0.270E-02    0.147E-02
DAV:  24    -0.106378591523E+04   -0.99644E-04   -0.49813E-05 10785   0.247E-02    0.129E-02
DAV:  25    -0.106378596344E+04   -0.48216E-04   -0.25327E-05 10095   0.212E-02    0.996E-03
DAV:  26    -0.106378595070E+04    0.12742E-04   -0.35406E-05 10560   0.190E-02
   1 F= -.10637860E+04 E0= -.10637488E+04  d E =-.742495E-01  mag=    10.7446

  FREE ENERGIE OF THE ION-ELECTRON SYSTEM (eV)
  ---------------------------------------------------
  free  energy   TOTEN  =     -1063.78595070 eV

  energy  without entropy=    -1063.71170122  energy(sigma->0) =    -1063.74882596

 dipolmoment           0.000000      0.000000     -0.530277 electrons x Angstroem
```

The slab's point 3, which is its lowest:

```
       N       E                     dE             d eps       ncg     rms          rms(c)
DAV:   1    -0.104583115727E+04   -0.10458E+04   -0.32424E+03 15735   0.165E+02    0.103E+01
DAV:   2    -0.106378073727E+04   -0.17950E+02   -0.16976E+02 19335   0.419E+01    0.666E+00
DAV:   3    -0.106434296444E+04   -0.56223E+00   -0.10777E+01 21240   0.111E+01    0.561E+00
DAV:   4    -0.106418465991E+04    0.15830E+00   -0.13191E+00 20550   0.355E+00    0.420E+00
DAV:   5    -0.106402473372E+04    0.15993E+00   -0.38470E-01 21825   0.230E+00    0.276E+00
DAV:   6    -0.106394641093E+04    0.78323E-01   -0.61280E-01 21240   0.246E+00    0.142E+00
DAV:   7    -0.106394321570E+04    0.31952E-02   -0.88889E-02 21180   0.115E+00    0.101E+00
DAV:   8    -0.106394396791E+04   -0.75221E-03   -0.77679E-02 20820   0.872E-01    0.461E-01
DAV:   9    -0.106394684769E+04   -0.28798E-02   -0.15658E-02 19605   0.451E-01    0.361E-01
DAV:  10    -0.106394866918E+04   -0.18215E-02   -0.44400E-03 20610   0.195E-01    0.199E-01
DAV:  11    -0.106394934949E+04   -0.68031E-03   -0.14153E-03 20250   0.155E-01    0.787E-02
DAV:  12    -0.106395001340E+04   -0.66390E-03   -0.69300E-04 18645   0.658E-02    0.417E-02
DAV:  13    -0.106395032868E+04   -0.31529E-03   -0.12197E-04 13770   0.390E-02    0.263E-02
DAV:  14    -0.106395081094E+04   -0.48226E-03   -0.12322E-04 14280   0.291E-02    0.160E-02
DAV:  15    -0.106395120298E+04   -0.39204E-03   -0.63691E-05 12525   0.247E-02    0.112E-02
DAV:  16    -0.106395159115E+04   -0.38816E-03   -0.62326E-05 12405   0.217E-02    0.738E-03
DAV:  17    -0.106395180987E+04   -0.21873E-03   -0.48941E-05 12360   0.203E-02    0.453E-03
DAV:  18    -0.106395194864E+04   -0.13877E-03   -0.32093E-05 11475   0.176E-02    0.327E-03
DAV:  19    -0.106395204843E+04   -0.99791E-04   -0.30117E-05 11475   0.169E-02    0.230E-03
DAV:  20    -0.106395208635E+04   -0.37915E-04   -0.13870E-05 10335   0.138E-02    0.177E-03
DAV:  21    -0.106395211438E+04   -0.28038E-04   -0.11107E-05  9930   0.134E-02    0.132E-03
DAV:  22    -0.106395212949E+04   -0.15102E-04   -0.75390E-06  9555   0.116E-02
   1 F= -.10639521E+04 E0= -.10639127E+04  d E =-.788091E-01  mag=    10.7826

  FREE ENERGIE OF THE ION-ELECTRON SYSTEM (eV)
  ---------------------------------------------------
  free  energy   TOTEN  =     -1063.95212949 eV

  energy  without entropy=    -1063.87332036  energy(sigma->0) =    -1063.91272492

 dipolmoment           0.000000      0.000000     -0.521783 electrons x Angstroem

 POSITION                                       TOTAL-FORCE (eV/Angst)
 -----------------------------------------------------------------------------------
      3.99480      5.94998      7.75537        -0.000000      0.087922      0.188808
      3.99480      2.05392      7.75537        -0.000000     -0.087922      0.188808
      2.01114      0.00000      7.75901        -0.024673      0.000000      0.143845
      5.97846      0.00000      7.75901         0.024673      0.000000      0.143845
      1.92332      4.00195      7.95252         0.044348      0.000000      0.000908
      6.06628      4.00195      7.95252        -0.044348      0.000000      0.000908
      0.00000      6.03705      7.93090        -0.000000     -0.039338      0.136167
      0.00000      1.96685      7.93090        -0.000000      0.039338      0.136167
      5.96005      6.10899      9.87440         0.208847     -0.206648     -0.191978
      2.02955      6.10899      9.87440        -0.208847     -0.206648     -0.191978
      2.02955      1.89491      9.87440        -0.208847      0.206648     -0.191978
      5.96005      1.89491      9.87440         0.208847      0.206648     -0.191978
      1.98478      0.00000     11.92164         0.055273      0.000000      0.021412
      6.00481      0.00000     11.92164        -0.055273      0.000000      0.021412
      0.00000      6.04222     11.92900        -0.000000      0.142186     -0.171097
      0.00000      1.96168     11.92900        -0.000000     -0.142186     -0.171097
      1.93563      4.00195     11.93067         0.216452      0.000000     -0.219957
      6.05397      4.00195     11.93067        -0.216452      0.000000     -0.219957
      3.99480      6.01905     11.93204        -0.000000      0.012791     -0.118694
      3.99480      1.98485     11.93204        -0.000000     -0.012791     -0.118694
      6.02027      6.02965     13.87057         0.028200      0.018950      0.418469
      1.96932      6.02965     13.87057        -0.028200      0.018950      0.418469
      1.96932      1.97425     13.87057        -0.028200     -0.018950      0.418469
      6.02027      1.97425     13.87057         0.028200     -0.018950      0.418469
      3.99480      6.43683     15.84481        -0.000000      0.005793      0.010368
      3.99480      1.56707     15.84481        -0.000000     -0.005793      0.010368
      2.49995      4.00195     15.91515        -0.005933      0.000000      0.011927
      5.48964      4.00195     15.91515         0.005933      0.000000      0.011927
      1.48354      0.00000     15.94831         0.000046      0.000000      0.014406
      6.50606      0.00000     15.94831        -0.000046      0.000000      0.014406
      0.00000      5.56610     15.87232        -0.000000      0.015143     -0.013062
      0.00000      2.43780     15.87232        -0.000000     -0.015143     -0.013062
      5.97344      5.98604     17.86213        -0.002846     -0.019098      0.106632
      2.01615      5.98604     17.86213         0.002846     -0.019098      0.106632
      2.01615      2.01786     17.86213         0.002846      0.019098      0.106632
      5.97344      2.01786     17.86213        -0.002846      0.019098      0.106632
      0.00000      0.00000      9.76719        -0.000000      0.000000      0.077759
      0.00000      4.00195     13.85919        -0.000000      0.000000     -0.316074
      3.99480      0.00000     13.87348        -0.000000      0.000000     -0.268906
      0.00000      0.00000     13.89932        -0.000000      0.000000     -0.381644
      5.97418      6.02942      7.93236        -0.127002      0.184914     -0.071045
      2.01541      6.02942      7.93236         0.127002      0.184914     -0.071045
      2.01541      1.97448      7.93236         0.127002     -0.184914     -0.071045
      5.97418      1.97448      7.93236        -0.127002     -0.184914     -0.071045
      6.00664      6.01042     11.91423         0.155564     -0.222643     -0.025578
      1.98295      6.01042     11.91423        -0.155564     -0.222643     -0.025578
      1.98295      1.99348     11.91423        -0.155564      0.222643     -0.025578
      6.00664      1.99348     11.91423         0.155564      0.222643     -0.025578
      6.00078      6.01144     15.91144        -0.023209     -0.012297      0.019347
      1.98882      6.01144     15.91144         0.023209     -0.012297      0.019347
      1.98882      1.99246     15.91144         0.023209      0.012297      0.019347
      6.00078      1.99246     15.91144        -0.023209      0.012297      0.019347
      3.99480      0.00000      9.82043        -0.000000      0.000000      0.114094
      3.99480      4.00195      9.85693        -0.000000      0.000000      0.092563
      3.99480      0.00000     17.95529        -0.000000      0.000000     -0.029932
      0.00000      4.00195     17.97351        -0.000000      0.000000     -0.042945
      0.00000      4.00195      9.50586        -0.000000      0.000000      0.068378
      3.99480      4.00195     14.01946        -0.000000      0.000000     -0.263438
      3.99480      4.00195     17.76042        -0.000000      0.000000     -0.046967
      0.00000      0.00000     17.74611        -0.000000      0.000000     -0.036340
 -----------------------------------------------------------------------------------
    total drift:                                0.000000      0.000000     -0.078853

 magnetization (x)

# of ion       s       p       d       f       tot
--------------------------------------------------
    1        0.000  -0.005   0.006   0.000   0.001
    2        0.000  -0.005   0.006   0.000   0.001
    3        0.000   0.002   0.006   0.000   0.009
    4        0.000   0.002   0.006   0.000   0.009
    5        0.001   0.021   0.005   0.000   0.028
    6        0.001   0.021   0.005   0.000   0.028
    7        0.001   0.018   0.005   0.000   0.024
    8        0.001   0.018   0.005   0.000   0.024
    9        0.001   0.034   0.002   0.000   0.037
   10        0.001   0.034   0.002   0.000   0.037
   11        0.001   0.034   0.002   0.000   0.037
   12        0.001   0.034   0.002   0.000   0.037
   13        0.001   0.012  -0.004   0.000   0.009
   14        0.001   0.012  -0.004   0.000   0.009
   15        0.001   0.012  -0.004   0.000   0.009
   16        0.001   0.012  -0.004   0.000   0.009
   17        0.001   0.022  -0.004   0.000   0.019
   18        0.001   0.022  -0.004   0.000   0.019
   19        0.001   0.011  -0.004   0.000   0.008
   20        0.001   0.011  -0.004   0.000   0.008
   21       -0.001  -0.043   0.001   0.000  -0.044
   22       -0.001  -0.043   0.001   0.000  -0.044
   23       -0.001  -0.043   0.001   0.000  -0.044
   24       -0.001  -0.043   0.001   0.000  -0.044
   25        0.002   0.037   0.006   0.000   0.044
   26        0.002   0.037   0.006   0.000   0.044
   27        0.002   0.032   0.006   0.000   0.040
   28        0.002   0.032   0.006   0.000   0.040
   29        0.002   0.040   0.007   0.000   0.049
   30        0.002   0.040   0.007   0.000   0.049
   31        0.001   0.032   0.006   0.000   0.040
   32        0.001   0.032   0.006   0.000   0.040
   33        0.002   0.038   0.002   0.000   0.043
   34        0.002   0.038   0.002   0.000   0.043
   35        0.002   0.038   0.002   0.000   0.043
   36        0.002   0.038   0.002   0.000   0.043
   37        0.001  -0.000   0.004   0.001   0.005
   38       -0.000  -0.000   0.003   0.000   0.003
   39        0.000  -0.000   0.003   0.001   0.004
   40       -0.000  -0.000   0.002   0.001   0.002
   41        0.007  -0.002   1.359   0.003   1.365
   42        0.007  -0.002   1.359   0.003   1.365
   43        0.007  -0.002   1.359   0.003   1.365
   44        0.007  -0.002   1.359   0.003   1.365
   45       -0.004   0.002  -0.872  -0.002  -0.876
   46       -0.004   0.002  -0.872  -0.002  -0.876
   47       -0.004   0.002  -0.872  -0.002  -0.876
   48       -0.004   0.002  -0.872  -0.002  -0.876
   49        0.008  -0.002   1.469   0.003   1.477
   50        0.008  -0.002   1.469   0.003   1.477
   51        0.008  -0.002   1.469   0.003   1.477
   52        0.008  -0.002   1.469   0.003   1.477
   53       -0.000  -0.001   0.002   0.001   0.002
   54       -0.000  -0.000   0.001   0.000   0.001
   55       -0.000  -0.001   0.005   0.001   0.005
   56       -0.000  -0.002   0.005   0.001   0.004
   57       -0.001   0.010   0.001   0.001   0.011
   58       -0.000  -0.000   0.001   0.001   0.001
   59       -0.004   0.025   0.000   0.001   0.022
   60       -0.004   0.026   0.000   0.002   0.024
--------------------------------------------------
tot          0.065   0.631   7.934   0.025   8.655
```

The slab's point 4:

```
       N       E                     dE             d eps       ncg     rms          rms(c)
DAV:   1    -0.104790622465E+04   -0.10479E+04   -0.28959E+03 15555   0.157E+02    0.916E+00
DAV:   2    -0.106353787448E+04   -0.15632E+02   -0.14816E+02 19290   0.415E+01    0.540E+00
DAV:   3    -0.106422860454E+04   -0.69073E+00   -0.99421E+00 21345   0.111E+01    0.500E+00
DAV:   4    -0.106411778415E+04    0.11082E+00   -0.10466E+00 20415   0.330E+00    0.389E+00
DAV:   5    -0.106397643710E+04    0.14135E+00   -0.28039E-01 22005   0.209E+00    0.262E+00
DAV:   6    -0.106389967380E+04    0.76763E-01   -0.65143E-01 21255   0.249E+00    0.144E+00
DAV:   7    -0.106389429587E+04    0.53779E-02   -0.10028E-01 20685   0.132E+00    0.942E-01
DAV:   8    -0.106389817984E+04   -0.38840E-02   -0.87610E-02 21255   0.881E-01    0.496E-01
DAV:   9    -0.106389734397E+04    0.83587E-03   -0.15618E-02 20370   0.543E-01    0.372E-01
DAV:  10    -0.106389876072E+04   -0.14168E-02   -0.89083E-03 20580   0.271E-01    0.253E-01
DAV:  11    -0.106389838168E+04    0.37904E-03   -0.24497E-03 21165   0.251E-01    0.107E-01
DAV:  12    -0.106389894548E+04   -0.56379E-03   -0.20560E-03 19905   0.119E-01    0.675E-02
DAV:  13    -0.106389897724E+04   -0.31766E-04   -0.18748E-04 16890   0.581E-02    0.416E-02
DAV:  14    -0.106389931448E+04   -0.33723E-03   -0.36579E-04 16275   0.674E-02    0.308E-02
DAV:  15    -0.106389959838E+04   -0.28390E-03   -0.66863E-05 13245   0.383E-02    0.199E-02
DAV:  16    -0.106389990083E+04   -0.30245E-03   -0.81709E-05 13980   0.258E-02    0.101E-02
DAV:  17    -0.106390006690E+04   -0.16608E-03   -0.27800E-05 10905   0.227E-02    0.832E-03
DAV:  18    -0.106390034871E+04   -0.28181E-03   -0.46702E-05 12405   0.193E-02    0.681E-03
DAV:  19    -0.106390052654E+04   -0.17782E-03   -0.30333E-05 11625   0.186E-02    0.477E-03
DAV:  20    -0.106390065421E+04   -0.12767E-03   -0.36225E-05 11955   0.170E-02    0.373E-03
DAV:  21    -0.106390069124E+04   -0.37037E-04   -0.25532E-05 11445   0.165E-02    0.255E-03
DAV:  22    -0.106390071865E+04   -0.27408E-04   -0.12666E-05  9855   0.137E-02    0.195E-03
DAV:  23    -0.106390072767E+04   -0.90229E-05   -0.88171E-06  9495   0.132E-02
   1 F= -.10639007E+04 E0= -.10638611E+04  d E =-.792825E-01  mag=    10.3593

  FREE ENERGIE OF THE ION-ELECTRON SYSTEM (eV)
  ---------------------------------------------------
  free  energy   TOTEN  =     -1063.90072767 eV

  energy  without entropy=    -1063.82144520  energy(sigma->0) =    -1063.86108644

 dipolmoment           0.000000      0.000000     -0.468318 electrons x Angstroem
```

The slab's point 5:

```
       N       E                     dE             d eps       ncg     rms          rms(c)
DAV:   1    -0.104109988728E+04   -0.10411E+04   -0.42322E+03 15810   0.188E+02    0.120E+01
DAV:   2    -0.106367988083E+04   -0.22580E+02   -0.21436E+02 19470   0.448E+01    0.723E+00
DAV:   3    -0.106440160553E+04   -0.72172E+00   -0.12729E+01 21135   0.126E+01    0.634E+00
DAV:   4    -0.106418735864E+04    0.21425E+00   -0.16022E+00 20715   0.408E+00    0.485E+00
DAV:   5    -0.106395100322E+04    0.23636E+00   -0.52138E-01 21315   0.287E+00    0.306E+00
DAV:   6    -0.106387403597E+04    0.76967E-01   -0.10298E+00 21495   0.318E+00    0.179E+00
DAV:   7    -0.106385355181E+04    0.20484E-01   -0.14725E-01 21030   0.165E+00    0.115E+00
DAV:   8    -0.106385401225E+04   -0.46045E-03   -0.11218E-01 21345   0.948E-01    0.595E-01
DAV:   9    -0.106385772483E+04   -0.37126E-02   -0.17125E-02 20475   0.525E-01    0.447E-01
DAV:  10    -0.106386055777E+04   -0.28329E-02   -0.65460E-03 20265   0.230E-01    0.229E-01
DAV:  11    -0.106386113204E+04   -0.57427E-03   -0.16869E-03 20565   0.173E-01    0.110E-01
DAV:  12    -0.106386193833E+04   -0.80629E-03   -0.11411E-03 20670   0.900E-02    0.553E-02
DAV:  13    -0.106386216991E+04   -0.23158E-03   -0.20320E-04 16770   0.574E-02    0.329E-02
DAV:  14    -0.106386279711E+04   -0.62720E-03   -0.18396E-04 14940   0.356E-02    0.203E-02
DAV:  15    -0.106386323319E+04   -0.43609E-03   -0.99410E-05 13035   0.322E-02    0.121E-02
DAV:  16    -0.106386361976E+04   -0.38656E-03   -0.88867E-05 13050   0.249E-02    0.864E-03
DAV:  17    -0.106386387588E+04   -0.25612E-03   -0.58732E-05 12465   0.233E-02    0.662E-03
DAV:  18    -0.106386397874E+04   -0.10286E-03   -0.52138E-05 12465   0.193E-02    0.500E-03
DAV:  19    -0.106386405815E+04   -0.79415E-04   -0.33399E-05 11790   0.172E-02    0.384E-03
DAV:  20    -0.106386410587E+04   -0.47719E-04   -0.22621E-05 10980   0.154E-02    0.257E-03
DAV:  21    -0.106386417009E+04   -0.64217E-04   -0.15204E-05 10110   0.142E-02    0.173E-03
DAV:  22    -0.106386418129E+04   -0.11199E-04   -0.10305E-05  9690   0.126E-02
   1 F= -.10638642E+04 E0= -.10638269E+04  d E =-.746379E-01  mag=    10.8744

  FREE ENERGIE OF THE ION-ELECTRON SYSTEM (eV)
  ---------------------------------------------------
  free  energy   TOTEN  =     -1063.86418129 eV

  energy  without entropy=    -1063.78954335  energy(sigma->0) =    -1063.82686232

 dipolmoment           0.000000      0.000000     -0.514430 electrons x Angstroem
```

The slab's point 6:

```
       N       E                     dE             d eps       ncg     rms          rms(c)
DAV:   1    -0.103155155243E+04   -0.10316E+04   -0.54674E+03 16155   0.218E+02    0.151E+01
DAV:   2    -0.106448749067E+04   -0.32936E+02   -0.31051E+02 20955   0.515E+01    0.107E+01
DAV:   3    -0.106476572589E+04   -0.27824E+00   -0.17374E+01 21015   0.137E+01    0.852E+00
DAV:   4    -0.106427673800E+04    0.48899E+00   -0.30020E+00 20595   0.479E+00    0.578E+00
DAV:   5    -0.106409357888E+04    0.18316E+00   -0.49490E-01 22035   0.259E+00    0.454E+00
DAV:   6    -0.106379494044E+04    0.29864E+00   -0.14621E+00 21255   0.421E+00    0.189E+00
DAV:   7    -0.106381889714E+04   -0.23957E-01   -0.32502E-01 20070   0.172E+00    0.180E+00
DAV:   8    -0.106380236049E+04    0.16537E-01   -0.13893E-01 21525   0.172E+00    0.784E-01
DAV:   9    -0.106381297922E+04   -0.10619E-01   -0.64390E-02 20895   0.687E-01    0.616E-01
DAV:  10    -0.106381300429E+04   -0.25063E-04   -0.10561E-02 21255   0.479E-01    0.407E-01
DAV:  11    -0.106381392003E+04   -0.91575E-03   -0.49267E-03 19980   0.220E-01    0.223E-01
DAV:  12    -0.106381471164E+04   -0.79161E-03   -0.20225E-03 21375   0.196E-01    0.810E-02
DAV:  13    -0.106381536130E+04   -0.64966E-03   -0.67723E-04 18810   0.803E-02    0.512E-02
DAV:  14    -0.106381581320E+04   -0.45190E-03   -0.22158E-04 16440   0.549E-02    0.270E-02
DAV:  15    -0.106381635251E+04   -0.53931E-03   -0.16374E-04 15735   0.357E-02    0.235E-02
DAV:  16    -0.106381669631E+04   -0.34380E-03   -0.70230E-05 12555   0.311E-02    0.149E-02
DAV:  17    -0.106381705661E+04   -0.36030E-03   -0.81107E-05 13440   0.255E-02    0.863E-03
DAV:  18    -0.106381719042E+04   -0.13381E-03   -0.26536E-05 11040   0.235E-02    0.530E-03
DAV:  19    -0.106381745929E+04   -0.26887E-03   -0.44829E-05 12405   0.176E-02    0.511E-03
DAV:  20    -0.106381759964E+04   -0.14035E-03   -0.21231E-05 10740   0.185E-02    0.348E-03
DAV:  21    -0.106381774902E+04   -0.14937E-03   -0.45402E-05 12630   0.157E-02    0.319E-03
DAV:  22    -0.106381777916E+04   -0.30143E-04   -0.12353E-05 10335   0.142E-02    0.170E-03
DAV:  23    -0.106381778677E+04   -0.76136E-05   -0.79274E-06  9585   0.114E-02
   1 F= -.10638178E+04 E0= -.10637776E+04  d E =-.804471E-01  mag=    10.3508

  FREE ENERGIE OF THE ION-ELECTRON SYSTEM (eV)
  ---------------------------------------------------
  free  energy   TOTEN  =     -1063.81778677 eV

  energy  without entropy=    -1063.73733972  energy(sigma->0) =    -1063.77756325

 dipolmoment           0.000000      0.000000     -0.474722 electrons x Angstroem
```

The slab's point 7:

```
       N       E                     dE             d eps       ncg     rms          rms(c)
DAV:   1    -0.102809336177E+04   -0.10281E+04   -0.59263E+03 16110   0.226E+02    0.156E+01
DAV:   2    -0.106441605238E+04   -0.36323E+02   -0.34341E+02 20865   0.529E+01    0.108E+01
DAV:   3    -0.106484177472E+04   -0.42572E+00   -0.17846E+01 20880   0.144E+01    0.865E+00
DAV:   4    -0.106434814510E+04    0.49363E+00   -0.31272E+00 20625   0.500E+00    0.624E+00
DAV:   5    -0.106408499470E+04    0.26315E+00   -0.63741E-01 21975   0.300E+00    0.466E+00
DAV:   6    -0.106381733602E+04    0.26766E+00   -0.17489E+00 21405   0.459E+00    0.199E+00
DAV:   7    -0.106383044449E+04   -0.13108E-01   -0.27903E-01 19350   0.182E+00    0.167E+00
DAV:   8    -0.106381122596E+04    0.19219E-01   -0.17627E-01 21375   0.165E+00    0.755E-01
DAV:   9    -0.106382023992E+04   -0.90140E-02   -0.43750E-02 19650   0.666E-01    0.566E-01
DAV:  10    -0.106382330419E+04   -0.30643E-02   -0.92049E-03 22065   0.341E-01    0.373E-01
DAV:  11    -0.106382464757E+04   -0.13434E-02   -0.36786E-03 20070   0.212E-01    0.177E-01
DAV:  12    -0.106382578913E+04   -0.11416E-02   -0.15327E-03 19650   0.114E-01    0.668E-02
DAV:  13    -0.106382627769E+04   -0.48856E-03   -0.33828E-04 16950   0.594E-02    0.413E-02
DAV:  14    -0.106382690946E+04   -0.63177E-03   -0.17799E-04 13140   0.387E-02    0.239E-02
DAV:  15    -0.106382753394E+04   -0.62449E-03   -0.18563E-04 14655   0.352E-02    0.149E-02
DAV:  16    -0.106382792099E+04   -0.38705E-03   -0.92481E-05 12795   0.310E-02    0.922E-03
DAV:  17    -0.106382817725E+04   -0.25626E-03   -0.67469E-05 12795   0.238E-02    0.701E-03
DAV:  18    -0.106382837900E+04   -0.20175E-03   -0.54548E-05 12405   0.210E-02    0.500E-03
DAV:  19    -0.106382855935E+04   -0.18035E-03   -0.50148E-05 12585   0.183E-02    0.380E-03
DAV:  20    -0.106382861254E+04   -0.53189E-04   -0.22690E-05 10995   0.164E-02    0.261E-03
DAV:  21    -0.106382861271E+04   -0.16955E-06   -0.15366E-05 10320   0.147E-02
   1 F= -.10638286E+04 E0= -.10637918E+04  d E =-.736860E-01  mag=    10.9000

  FREE ENERGIE OF THE ION-ELECTRON SYSTEM (eV)
  ---------------------------------------------------
  free  energy   TOTEN  =     -1063.82861271 eV

  energy  without entropy=    -1063.75492671  energy(sigma->0) =    -1063.79176971

 dipolmoment           0.000000      0.000000     -0.519205 electrons x Angstroem
```

The slab's point 8:

```
       N       E                     dE             d eps       ncg     rms          rms(c)
DAV:   1    -0.102456073717E+04   -0.10246E+04   -0.62392E+03 16125   0.233E+02    0.168E+01
DAV:   2    -0.106473143861E+04   -0.40171E+02   -0.37988E+02 21135   0.553E+01    0.121E+01
DAV:   3    -0.106500483109E+04   -0.27339E+00   -0.20837E+01 20640   0.154E+01    0.947E+00
DAV:   4    -0.106439470394E+04    0.61013E+00   -0.37265E+00 20685   0.533E+00    0.652E+00
DAV:   5    -0.106415834529E+04    0.23636E+00   -0.60182E-01 21840   0.284E+00    0.516E+00
DAV:   6    -0.106376454323E+04    0.39380E+00   -0.17511E+00 21210   0.464E+00    0.208E+00
DAV:   7    -0.106379188565E+04   -0.27342E-01   -0.42107E-01 20595   0.193E+00    0.195E+00
DAV:   8    -0.106377143419E+04    0.20451E-01   -0.16311E-01 21300   0.192E+00    0.860E-01
DAV:   9    -0.106378449378E+04   -0.13060E-01   -0.79227E-02 21105   0.755E-01    0.672E-01
DAV:  10    -0.106378455870E+04   -0.64926E-04   -0.12821E-02 21735   0.518E-01    0.446E-01
DAV:  11    -0.106378567579E+04   -0.11171E-02   -0.53910E-03 19710   0.234E-01    0.240E-01
DAV:  12    -0.106378666096E+04   -0.98517E-03   -0.21598E-03 21510   0.186E-01    0.918E-02
DAV:  13    -0.106378738056E+04   -0.71960E-03   -0.73104E-04 19455   0.841E-02    0.556E-02
DAV:  14    -0.106378788333E+04   -0.50276E-03   -0.24825E-04 16890   0.563E-02    0.336E-02
DAV:  15    -0.106378850381E+04   -0.62049E-03   -0.20025E-04 16260   0.388E-02    0.257E-02
DAV:  16    -0.106378887103E+04   -0.36722E-03   -0.83715E-05 13200   0.309E-02    0.169E-02
DAV:  17    -0.106378925705E+04   -0.38602E-03   -0.83295E-05 13515   0.273E-02    0.908E-03
DAV:  18    -0.106378939762E+04   -0.14057E-03   -0.28270E-05 11070   0.226E-02    0.582E-03
DAV:  19    -0.106378963691E+04   -0.23929E-03   -0.37996E-05 11925   0.187E-02    0.551E-03
DAV:  20    -0.106378981485E+04   -0.17794E-03   -0.30727E-05 11580   0.186E-02    0.403E-03
DAV:  21    -0.106378995732E+04   -0.14247E-03   -0.35596E-05 12210   0.157E-02    0.348E-03
DAV:  22    -0.106379000669E+04   -0.49376E-04   -0.16319E-05 10650   0.150E-02    0.185E-03
DAV:  23    -0.106379001156E+04   -0.48666E-05   -0.10291E-05  9975   0.125E-02
   1 F= -.10637900E+04 E0= -.10637496E+04  d E =-.807271E-01  mag=    10.3511

  FREE ENERGIE OF THE ION-ELECTRON SYSTEM (eV)
  ---------------------------------------------------
  free  energy   TOTEN  =     -1063.79001156 eV

  energy  without entropy=    -1063.70928444  energy(sigma->0) =    -1063.74964800

 dipolmoment           0.000000      0.000000     -0.475424 electrons x Angstroem
```

The whole job in r²SCAN+rVV10+U, with the crystal's run, took 295 minutes on a machine with 60 CPU cores. For each point the relaxation's driver returned the following. Its force is the largest on a free atom, after the crystal's are taken off.

| Point | Energy (eV) | Work added back (eV) | Largest force (eV/Å) | Surface energy (J/m²) | Expected further fall (J/m²) | Electronic cycles |
| --- | --- | --- | --- | --- | --- | --- |
| 1 | −1062.4857 | 0.0956 | 1.601 | 1.2897 | 0.0993 | 120 |
| 2 | −1063.7488 | 0.0505 | 0.545 | 1.1258 | 0.0463 | 26 |
| 3 | −1063.9127 | 0.0356 | 0.301 | 1.1034 | 0.0180 | 22 |
| 4 | −1063.8611 | 0.0277 | 0.379 | 1.1088 | 0.0360 | 23 |
| 5 | −1063.8269 | 0.0130 | 0.456 | 1.1113 | 0.0404 | 22 |
| 6 | −1063.7776 | 0.0339 | 0.523 | 1.1201 | 0.0605 | 23 |
| 7 | −1063.7918 | 0.0141 | 0.541 | 1.1158 | 0.0493 | 21 |
| 8 | −1063.7496 | 0.0338 | 0.567 | 1.1236 | 0.0677 | 23 |

At the lowest point, γ = (E_slab + W − N e_crystal)/2A = (−1063.9127 + (0.0356) − 60 × (−17.87808))/(2 × 63.95) = 0.06887 eV/Å², or 1.103 J/m². The later steps didn't lower it. PET-OMat gave 0.864. The largest force on a held atom is 0.42 eV/Å. The relaxation was stopped before it finished, and a further step is expected to gain 0.018 J/m², so this is an upper bound.

To test the thickness, the same cut is relaxed in PET-OMat with more repeats and a deeper skin of free atoms, in the cut's own symmetry. It returned:

| Atoms | Thickness (Å) | Energy (eV) | Crystal's energy per atom (eV) | γ (J/m²) |
| --- | --- | --- | --- | --- |
| 60 | 10.11 | −417.8715 | −7.079431 | 0.8637 |
| 120 | 22.09 | −843.7832 | −7.079431 | 0.7201 |
| 180 | 34.06 | −1269.9422 | −7.079431 | 0.5456 |

The last repeat changes γ about as much as the one before, or more, so this test hasn't settled. The freed atoms may be relaxing as they would in the crystal, and not because of the face.

Once relaxed it has Ba, O and Pb outermost on top and O and Mo below. The atom that moved most is O 30, by 0.53 Å. The atoms are numbered in the order of VASP's output. In the table x and y lie in the face and z is the height above the slab's middle, all in Å. The move is from the atom's place in the crystal, and a positive outward move is away from the middle. Neighbours are counted out to the bonds' cutoffs.

| Atom | x | y | z | Move | Outward | Neighbours in the crystal, as cut and relaxed |
| --- | --- | --- | --- | --- | --- | --- |
| O 1 | 3.995 | 5.950 | −5.201 | 0.148 | +0.145 | 6, 4, 4 |
| O 2 | 3.995 | 2.054 | −5.201 | 0.148 | +0.145 | 6, 4, 4 |
| O 3 | 2.011 | 0.000 | −5.197 | 0.153 | +0.146 | 6, 4, 4 |
| O 4 | 5.978 | 0.000 | −5.197 | 0.153 | +0.146 | 6, 4, 4 |
| O 5 | 1.923 | 4.002 | −5.004 | 0.073 | −0.039 | 6, 4, 4 |
| O 6 | 6.066 | 4.002 | −5.004 | 0.073 | −0.039 | 6, 4, 4 |
| O 7 | 0.000 | 6.037 | −5.026 | 0.017 | −0.016 | 6, 4, 4 |
| O 8 | 0.000 | 1.967 | −5.026 | 0.017 | −0.016 | 6, 4, 4 |
| O 9 | 5.960 | 6.109 | −3.082 | 0.129 | +0.050 | 6, 6, 6 |
| O 10 | 2.030 | 6.109 | −3.082 | 0.129 | +0.050 | 6, 6, 6 |
| O 11 | 2.030 | 1.895 | −3.082 | 0.129 | +0.050 | 6, 6, 6 |
| O 12 | 5.960 | 1.895 | −3.082 | 0.129 | +0.050 | 6, 6, 6 |
| O 13 | 1.985 | 0.000 | −1.035 | held |  | 6, 6, 6 |
| O 14 | 6.005 | 0.000 | −1.035 | held |  | 6, 6, 6 |
| O 15 | 0.000 | 6.042 | −1.027 | held |  | 6, 6, 6 |
| O 16 | 0.000 | 1.962 | −1.027 | held |  | 6, 6, 6 |
| O 17 | 1.936 | 4.002 | −1.026 | held |  | 6, 6, 6 |
| O 18 | 6.054 | 4.002 | −1.026 | held |  | 6, 6, 6 |
| O 19 | 3.995 | 6.019 | −1.024 | held |  | 6, 6, 6 |
| O 20 | 3.995 | 1.985 | −1.024 | held |  | 6, 6, 6 |
| O 21 | 6.020 | 6.030 | 0.914 | held |  | 6, 6, 6 |
| O 22 | 1.969 | 6.030 | 0.914 | held |  | 6, 6, 6 |
| O 23 | 1.969 | 1.974 | 0.914 | held |  | 6, 6, 6 |
| O 24 | 6.020 | 1.974 | 0.914 | held |  | 6, 6, 6 |
| O 25 | 3.995 | 6.437 | 2.888 | 0.435 | +0.044 | 6, 6, 6 |
| O 26 | 3.995 | 1.567 | 2.888 | 0.435 | +0.044 | 6, 6, 6 |
| O 27 | 2.500 | 4.002 | 2.959 | 0.508 | +0.111 | 6, 6, 6 |
| O 28 | 5.490 | 4.002 | 2.959 | 0.508 | +0.111 | 6, 6, 6 |
| O 29 | 1.484 | 0.000 | 2.992 | 0.526 | +0.134 | 6, 6, 6 |
| O 30 | 6.506 | 0.000 | 2.992 | 0.526 | +0.134 | 6, 6, 6 |
| O 31 | 0.000 | 5.566 | 2.916 | 0.444 | +0.050 | 6, 6, 6 |
| O 32 | 0.000 | 2.438 | 2.916 | 0.444 | +0.050 | 6, 6, 6 |
| O 33 | 5.973 | 5.986 | 4.906 | 0.023 | +0.013 | 6, 5, 5 |
| O 34 | 2.016 | 5.986 | 4.906 | 0.023 | +0.013 | 6, 5, 5 |
| O 35 | 2.016 | 2.018 | 4.906 | 0.023 | +0.013 | 6, 5, 5 |
| O 36 | 5.973 | 2.018 | 4.906 | 0.023 | +0.013 | 6, 5, 5 |
| Sr 37 | 0.000 | 0.000 | −3.189 | 0.123 | +0.123 | 12, 12, 12 |
| Sr 38 | 0.000 | 4.002 | 0.903 | held |  | 12, 12, 12 |
| Sr 39 | 3.995 | 0.000 | 0.917 | held |  | 12, 12, 12 |
| Sr 40 | 0.000 | 0.000 | 0.943 | held |  | 12, 12, 12 |
| Mo 41 | 5.974 | 6.029 | −5.024 | 0.045 | −0.027 | 6, 5, 5 |
| Mo 42 | 2.015 | 6.029 | −5.024 | 0.045 | −0.027 | 6, 5, 5 |
| Mo 43 | 2.015 | 1.974 | −5.024 | 0.045 | −0.027 | 6, 5, 5 |
| Mo 44 | 5.974 | 1.974 | −5.024 | 0.045 | −0.027 | 6, 5, 5 |
| Mo 45 | 6.007 | 6.010 | −1.042 | held |  | 6, 6, 6 |
| Mo 46 | 1.983 | 6.010 | −1.042 | held |  | 6, 6, 6 |
| Mo 47 | 1.983 | 1.993 | −1.042 | held |  | 6, 6, 6 |
| Mo 48 | 6.007 | 1.993 | −1.042 | held |  | 6, 6, 6 |
| Mo 49 | 6.001 | 6.011 | 2.955 | 0.071 | +0.069 | 6, 6, 6 |
| Mo 50 | 1.989 | 6.011 | 2.955 | 0.071 | +0.069 | 6, 6, 6 |
| Mo 51 | 1.989 | 1.992 | 2.955 | 0.071 | +0.069 | 6, 6, 6 |
| Mo 52 | 6.001 | 1.992 | 2.955 | 0.071 | +0.069 | 6, 6, 6 |
| Ba 53 | 3.995 | 0.000 | −3.136 | 0.079 | +0.079 | 12, 12, 12 |
| Ba 54 | 3.995 | 4.002 | −3.100 | 0.072 | +0.072 | 12, 12, 12 |
| Ba 55 | 3.995 | 0.000 | 4.999 | 0.098 | +0.098 | 12, 8, 8 |
| Ba 56 | 0.000 | 4.002 | 5.017 | 0.105 | +0.105 | 12, 8, 8 |
| Pb 57 | 0.000 | 4.002 | −3.451 | 0.383 | +0.383 | 12, 12, 12 |
| Pb 58 | 3.995 | 4.002 | 1.063 | held |  | 12, 12, 12 |
| Pb 59 | 3.995 | 4.002 | 4.804 | 0.107 | −0.107 | 12, 8, 8 |
| Pb 60 | 0.000 | 0.000 | 4.790 | 0.267 | −0.267 | 12, 8, 8 |

These are the cut slab's bonds that have an atom within 2 Å of the outermost ones, with the same pairs of atoms after relaxing.

| Bond | Count | Mean and range as cut (Å) | Relaxed (Å) |
| --- | --- | --- | --- |
| Mo–O | 24 | 2.004 (2.00 to 2.02) | 1.985 (1.94 to 2.03) |
| Ba–O | 24 | 2.846 (2.83 to 2.88) | 2.873 (2.62 to 3.24) |
| Pb–O | 28 | 2.853 (2.80 to 2.97) | 2.815 (2.33 to 3.17) |
| Sr–O | 4 | 2.789 (2.79) | 2.766 (2.69 to 2.84) |

#### F1-106

It stands for 25% of the weight, and its Pmm2 cell has a = 7.986, b = 7.992 and c = 11.993 Å, α = 90.0°, β = 90.0° and γ = 90.0°. In PET-OMat its faces have (001) 0.896, (010) 0.971, (100) 0.990, (101) 1.165, (011) 1.226, (111) 1.240, (112) 1.264, (012) 1.340, (102) 1.346 and (110) 1.352 J/m².

##### The (001) face of F1-106

The slab has 60 atoms in 1 repeat of the crystal, and as cut is 10.1 Å thick between its outermost atoms, with 15.8 Å of vacuum. Its surface cell is 7.986 by 7.992 Å at 90.0°, with an area of 63.83 Å², and its k-mesh is 4×4×1. The cut breaks 4 Mo–O bonds, 8 Pb–O bonds and 8 Ba–O bonds in each surface cell. For speed the projectors are applied in real space, here and in the crystal's run. Its two sides differ, so a dipole correction is applied, and the energy is the mean of the two. The 20 atoms nearest the middle are held.

The crystal itself is calculated first, in a cell with the same surface vectors and a 4×4×3 mesh, so that errors of the mesh cancel. VASP printed:

```
  FREE ENERGIE OF THE ION-ELECTRON SYSTEM (eV)
  ---------------------------------------------------
  free  energy   TOTEN  =     -1072.91136136 eV

  energy  without entropy=    -1072.82839688  energy(sigma->0) =    -1072.86987912

 POSITION                                       TOTAL-FORCE (eV/Angst)
 -----------------------------------------------------------------------------------
      6.00284      6.00934      9.01846         0.014521      0.017862      0.002802
      6.02815      5.99663      1.00637         0.020521      0.009129      0.244586
      6.02815      1.99547      1.00637         0.020521     -0.009129      0.244586
      6.00284      1.98276      9.01846         0.014521     -0.017862      0.002802
      0.00000      1.99170     10.95428        -0.000000      0.022021      0.068028
      3.99313      1.96222      7.08165         0.000000     -0.029580     -0.039204
      0.00000      1.95936      3.04440         0.000000      0.001131     -0.008079
      3.99313      1.98100     10.97141        -0.000000      0.035256      0.073145
      6.01873      0.00000      7.08453        -0.008062     -0.000000     -0.055334
      6.00202      0.00000     10.95907        -0.025479     -0.000000      0.068216
      6.02493      3.99605     10.97053        -0.018853     -0.000000      0.073346
      6.00602      3.99605      3.03439         0.016131     -0.000000     -0.033349
      6.00738      6.03587      5.07056        -0.001514      0.004494     -0.260377
      6.00738      1.95622      5.07056        -0.001514     -0.004494     -0.260377
      0.00000      1.97850      7.08073         0.000000     -0.000832     -0.051809
      3.99313      1.99067      3.05315        -0.000000     -0.006447     -0.065715
      6.00374      0.00000      3.06545         0.021682     -0.000000     -0.087212
      5.99462      3.99605      7.08554         0.015506     -0.000000     -0.037041
      1.98341      1.98276      9.01846        -0.014521     -0.017862      0.002802
      1.95810      1.99547      1.00637        -0.020521     -0.009129      0.244586
      1.95810      5.99663      1.00637        -0.020521      0.009129      0.244586
      1.98341      6.00934      9.01846        -0.014521      0.017862      0.002802
      3.99313      6.01109     10.97141        -0.000000     -0.035256      0.073145
      0.00000      6.01360      7.08073        -0.000000      0.000832     -0.051809
      3.99313      6.00142      3.05315        -0.000000      0.006447     -0.065715
      0.00000      6.00039     10.95428         0.000000     -0.022021      0.068028
      1.99163      3.99605      7.08554        -0.015506     -0.000000     -0.037041
      1.96132      3.99605     10.97053         0.018853     -0.000000      0.073346
      1.98423      0.00000     10.95907         0.025479     -0.000000      0.068216
      1.98251      0.00000      3.06545        -0.021682     -0.000000     -0.087212
      1.97887      1.95622      5.07056         0.001514     -0.004494     -0.260377
      1.97887      6.03587      5.07056         0.001514      0.004494     -0.260377
      3.99313      6.02988      7.08165         0.000000      0.029580     -0.039204
      0.00000      6.03274      3.04440         0.000000     -0.001131     -0.008079
      1.98023      3.99605      3.03439        -0.016131     -0.000000     -0.033349
      1.96752      0.00000      7.08453         0.008062     -0.000000     -0.055334
      0.00000      3.99605      9.04292         0.000000     -0.000000     -0.010794
      3.99313      0.00000      9.01151         0.000000     -0.000000      0.004961
      0.00000      0.00000      5.02062        -0.000000     -0.000000      0.056132
      0.00000      0.00000      9.05038         0.000000     -0.000000     -0.000325
      6.00177      6.01541      7.05872        -0.016353     -0.052412      0.059436
      6.00489      6.00369     10.98918        -0.049388      0.028771     -0.195750
      6.00177      1.97668      7.05872        -0.016353      0.052412      0.059436
      6.00489      1.98841     10.98918        -0.049388     -0.028771     -0.195750
      5.99565      5.99657      3.04249        -0.016979     -0.015933      0.209971
      5.99565      1.99552      3.04249        -0.016979      0.015933      0.209971
      1.98448      1.97668      7.05872         0.016353      0.052412      0.059436
      1.98136      1.98841     10.98918         0.049388     -0.028771     -0.195750
      1.98448      6.01541      7.05872         0.016353     -0.052412      0.059436
      1.98136      6.00369     10.98918         0.049388      0.028771     -0.195750
      1.99060      1.99552      3.04249         0.016979      0.015933      0.209971
      1.99060      5.99657      3.04249         0.016979     -0.015933      0.209971
      0.00000      3.99605      5.03875        -0.000000     -0.000000      0.067001
      3.99313      3.99605      5.06126        -0.000000     -0.000000      0.055852
      3.99313      3.99605      1.00428        -0.000000     -0.000000     -0.060721
      3.99313      0.00000      1.03047         0.000000     -0.000000     -0.083094
      3.99313      3.99605      9.00322        -0.000000     -0.000000      0.017802
      0.00000      3.99605      1.02803         0.000000     -0.000000     -0.081337
      3.99313      0.00000      4.99558         0.000000     -0.000000      0.071781
      0.00000      0.00000      1.10478         0.000000     -0.000000     -0.089912
 -----------------------------------------------------------------------------------
    total drift:                                0.000000      0.000000      0.002278
```

Its 60 atoms have −1072.8699 eV, or −17.88116 eV each, and its largest force is 0.260 eV/Å. Those leftover forces are taken off the slab's, and the work that they do is added back to its energy, so that only the face moves the atoms.

The slab's point 1:

```
       N       E                     dE             d eps       ncg     rms          rms(c)
DAV:   1    -0.221645580563E+04   -0.22165E+04   -0.13764E+03 22800   0.172E+02    0.132E+02
DAV:   2    -0.235762987230E+04   -0.14117E+03   -0.20472E+04 22155   0.229E+02    0.267E+02
DAV:   3    -0.109699723412E+04    0.12606E+04   -0.56371E+03 20400   0.360E+02    0.923E+01
DAV:   4    -0.103271459968E+04    0.64283E+02   -0.14886E+03 22230   0.107E+02    0.515E+01
DAV:   5    -0.106964285949E+04   -0.36928E+02   -0.58961E+02 21525   0.603E+01    0.381E+01
DAV:   6    -0.107796553890E+04   -0.83227E+01   -0.19912E+02 22515   0.273E+01    0.362E+01
DAV:   7    -0.107508770839E+04    0.28778E+01   -0.65995E+01 22335   0.136E+01    0.327E+01
DAV:   8    -0.107320309815E+04    0.18846E+01   -0.26191E+01 21480   0.125E+01    0.283E+01
DAV:   9    -0.106853126836E+04    0.46718E+01   -0.97311E+00 21480   0.914E+00    0.225E+01
DAV:  10    -0.106729697809E+04    0.12343E+01   -0.29272E+00 21690   0.425E+00    0.200E+01
DAV:  11    -0.106529643856E+04    0.20005E+01   -0.85419E+00 21105   0.733E+00    0.140E+01
DAV:  12    -0.106198704520E+04    0.33094E+01   -0.97079E+00 20580   0.961E+00    0.802E+00
DAV:  13    -0.106273325962E+04   -0.74621E+00   -0.18880E+00 18750   0.468E+00    0.719E+00
DAV:  14    -0.106279120951E+04   -0.57950E-01   -0.18555E-01 21855   0.143E+00    0.727E+00
DAV:  15    -0.106284406268E+04   -0.52853E-01   -0.41491E-02 18750   0.643E-01    0.762E+00
DAV:  16    -0.106293369905E+04   -0.89636E-01   -0.74934E-01 18270   0.277E+00    0.568E+00
DAV:  17    -0.106265965722E+04    0.27404E+00   -0.56083E-01 21420   0.272E+00    0.484E+00
DAV:  18    -0.106259890615E+04    0.60751E-01   -0.25008E-01 19935   0.189E+00    0.423E+00
DAV:  19    -0.106254787237E+04    0.51034E-01   -0.86304E-02 21870   0.107E+00    0.330E+00
DAV:  20    -0.106252445616E+04    0.23416E-01   -0.64368E-02 19875   0.978E-01    0.235E+00
DAV:  21    -0.106250641108E+04    0.18045E-01   -0.45591E-02 19980   0.620E-01    0.168E+00
DAV:  22    -0.106248341046E+04    0.23001E-01   -0.54944E-02 20100   0.649E-01    0.111E+00
DAV:  23    -0.106247039259E+04    0.13018E-01   -0.20950E-02 21360   0.426E-01    0.937E-01
DAV:  24    -0.106246232427E+04    0.80683E-02   -0.80594E-03 21210   0.324E-01    0.697E-01
DAV:  25    -0.106245674544E+04    0.55788E-02   -0.59522E-03 20475   0.220E-01    0.495E-01
DAV:  26    -0.106245289263E+04    0.38528E-02   -0.28003E-03 18825   0.163E-01    0.389E-01
DAV:  27    -0.106244911922E+04    0.37734E-02   -0.23620E-03 19245   0.135E-01    0.257E-01
DAV:  28    -0.106244566085E+04    0.34584E-02   -0.38169E-03 16815   0.174E-01    0.164E-01
DAV:  29    -0.106244402533E+04    0.16355E-02   -0.44872E-03 17730   0.155E-01    0.172E-01
DAV:  30    -0.106244368237E+04    0.34296E-03   -0.31514E-03 17985   0.135E-01    0.186E-01
DAV:  31    -0.106244613896E+04   -0.24566E-02   -0.31561E-03 19215   0.130E-01    0.174E-01
DAV:  32    -0.106244810756E+04   -0.19686E-02   -0.85539E-04 20145   0.855E-02    0.148E-01
DAV:  33    -0.106245105318E+04   -0.29456E-02   -0.87198E-04 17535   0.779E-02    0.100E-01
DAV:  34    -0.106245246111E+04   -0.14079E-02   -0.46950E-04 18570   0.568E-02    0.670E-02
DAV:  35    -0.106245336309E+04   -0.90198E-03   -0.20833E-04 15000   0.403E-02    0.525E-02
DAV:  36    -0.106245450959E+04   -0.11465E-02   -0.43663E-04 16095   0.459E-02    0.285E-02
DAV:  37    -0.106245514934E+04   -0.63975E-03   -0.27033E-04 16725   0.382E-02    0.234E-02
DAV:  38    -0.106245552754E+04   -0.37821E-03   -0.20700E-04 14655   0.317E-02    0.193E-02
DAV:  39    -0.106245575319E+04   -0.22564E-03   -0.21964E-04 14685   0.303E-02    0.212E-02
DAV:  40    -0.106245597742E+04   -0.22424E-03   -0.28704E-04 14025   0.305E-02    0.185E-02
DAV:  41    -0.106245608165E+04   -0.10423E-03   -0.13256E-04 13980   0.259E-02    0.174E-02
DAV:  42    -0.106245619787E+04   -0.11622E-03   -0.17306E-04 13515   0.257E-02    0.155E-02
DAV:  43    -0.106245629278E+04   -0.94913E-04   -0.37233E-04 14775   0.311E-02    0.136E-02
DAV:  44    -0.106245632699E+04   -0.34206E-04   -0.15462E-04 14055   0.251E-02    0.147E-02
DAV:  45    -0.106245632963E+04   -0.26410E-05   -0.49367E-05 10050   0.202E-02
   1 F= -.10624563E+04 E0= -.10624223E+04  d E =-.681486E-01  mag=     1.9017

  FREE ENERGIE OF THE ION-ELECTRON SYSTEM (eV)
  ---------------------------------------------------
  free  energy   TOTEN  =     -1062.45632963 eV

  energy  without entropy=    -1062.38818107  energy(sigma->0) =    -1062.42225535

 dipolmoment           0.000000      0.000000     -0.454382 electrons x Angstroem

 POSITION                                       TOTAL-FORCE (eV/Angst)
 -----------------------------------------------------------------------------------
      5.90957      3.99605      7.71327         0.189262     -0.000000     -0.113434
      2.07668      3.99605      7.71327        -0.189262     -0.000000     -0.113434
      0.00000      2.06043      7.62794        -0.000000     -0.217455      0.289265
      0.00000      5.93167      7.62794        -0.000000      0.217455      0.289265
      3.99313      1.90191      7.90610        -0.000000      0.067437     -0.478287
      3.99313      6.09018      7.90610        -0.000000     -0.067437     -0.478287
      6.05448      0.00000      7.88286        -0.027920     -0.000000     -0.554791
      1.93177      0.00000      7.88286         0.027920     -0.000000     -0.554791
      6.10242      5.99388      9.82459        -0.048130      0.038662     -0.263912
      6.10242      1.99821      9.82459        -0.048130     -0.038662     -0.263912
      1.88383      1.99821      9.82459         0.048130     -0.038662     -0.263912
      1.88383      5.99388      9.82459         0.048130      0.038662     -0.263912
      0.00000      1.97850     11.94634        -0.000000      0.067947     -0.125422
      0.00000      6.01360     11.94634        -0.000000     -0.067947     -0.125422
      3.99313      1.96222     11.94726        -0.000000      0.043702     -0.397542
      3.99313      6.02988     11.94726        -0.000000     -0.043702     -0.397542
      6.01873      0.00000     11.95014         0.131622     -0.000000     -0.250508
      1.96752      0.00000     11.95014        -0.131622     -0.000000     -0.250508
      5.99462      3.99605     11.95115         0.156932     -0.000000     -0.327437
      1.99163      3.99605     11.95115        -0.156932     -0.000000     -0.327437
      6.00284      6.00934     13.88408         0.318896     -0.061199      0.534581
      6.00284      1.98276     13.88408         0.318896      0.061199      0.534581
      1.98341      1.98276     13.88408        -0.318896      0.061199      0.534581
      1.98341      6.00934     13.88408        -0.318896     -0.061199      0.534581
      0.00000      1.44175     16.01380        -0.000000      0.159860      0.011637
      0.00000      6.55035     16.01380        -0.000000     -0.159860      0.011637
      5.49189      0.00000     15.86920         0.210856     -0.000000      0.044126
      2.49436      0.00000     15.86920        -0.210856     -0.000000      0.044126
      6.53021      3.99605     16.00025        -0.121537     -0.000000      0.054074
      1.45604      3.99605     16.00025         0.121537     -0.000000      0.054074
      3.99313      2.48493     15.85872        -0.000000     -0.182633     -0.034018
      3.99313      5.50717     15.85872        -0.000000      0.182633     -0.034018
      5.94455      6.02941     17.92288        -0.016927     -0.023364     -0.240444
      5.94455      1.96269     17.92288        -0.016927      0.023364     -0.240444
      2.04170      1.96269     17.92288         0.016927      0.023364     -0.240444
      2.04170      6.02941     17.92288         0.016927     -0.023364     -0.240444
      0.00000      0.00000      9.75024        -0.000000     -0.000000     -0.020469
      3.99313      0.00000     13.87712        -0.000000     -0.000000     -0.203774
      0.00000      3.99605     13.90853        -0.000000     -0.000000     -0.201003
      0.00000      0.00000     13.91599        -0.000000     -0.000000     -0.158333
      6.01834      5.98450      7.79728         0.245684     -0.317379      1.406781
      6.01834      2.00760      7.79728         0.245684      0.317379      1.406781
      1.96791      2.00760      7.79728        -0.245684      0.317379      1.406781
      1.96791      5.98450      7.79728        -0.245684     -0.317379      1.406781
      6.00177      6.01541     11.92433        -0.318105      0.086126     -0.295540
      6.00177      1.97668     11.92433        -0.318105     -0.086126     -0.295540
      1.98448      1.97668     11.92433         0.318105     -0.086126     -0.295540
      1.98448      6.01541     11.92433         0.318105      0.086126     -0.295540
      5.98700      6.02162     15.93836        -0.221014      0.063617      0.408223
      5.98700      1.97047     15.93836        -0.221014     -0.063617      0.408223
      1.99925      1.97047     15.93836         0.221014     -0.063617      0.408223
      1.99925      6.02162     15.93836         0.221014      0.063617      0.408223
      0.00000      3.99605      9.78776        -0.000000     -0.000000     -0.033793
      3.99313      3.99605      9.80172        -0.000000     -0.000000      0.028332
      3.99313      3.99605     18.02805        -0.000000     -0.000000     -0.523511
      3.99313      0.00000     18.07652        -0.000000     -0.000000     -0.572056
      3.99313      0.00000      9.51898        -0.000000     -0.000000     -0.065452
      3.99313      3.99605     13.86883        -0.000000     -0.000000      0.547968
      0.00000      3.99605     17.86174        -0.000000     -0.000000     -0.633030
      0.00000      0.00000     17.91571        -0.000000     -0.000000     -0.598961
 -----------------------------------------------------------------------------------
    total drift:                                0.000000      0.000000     -0.010972
```

The slab's point 2:

```
       N       E                     dE             d eps       ncg     rms          rms(c)
DAV:   1    -0.102083778714E+04   -0.10208E+04   -0.67484E+03 16620   0.278E+02    0.214E+01
DAV:   2    -0.106380194882E+04   -0.42964E+02   -0.40209E+02 21345   0.638E+01    0.136E+01
DAV:   3    -0.106412645707E+04   -0.32451E+00   -0.55405E+01 21420   0.188E+01    0.114E+01
DAV:   4    -0.106280513458E+04    0.13213E+01   -0.67442E+00 20580   0.696E+00    0.634E+00
DAV:   5    -0.106289705560E+04   -0.91921E-01   -0.89289E-01 21285   0.336E+00    0.501E+00
DAV:   6    -0.106274082394E+04    0.15623E+00   -0.72321E-01 20880   0.286E+00    0.277E+00
DAV:   7    -0.106274811209E+04   -0.72882E-02   -0.33721E-01 20700   0.181E+00    0.147E+00
DAV:   8    -0.106277486317E+04   -0.26751E-01   -0.11889E-01 21060   0.113E+00    0.743E-01
DAV:   9    -0.106278152689E+04   -0.66637E-02   -0.29371E-02 21375   0.531E-01    0.466E-01
DAV:  10    -0.106278381594E+04   -0.22890E-02   -0.82753E-03 21795   0.286E-01    0.264E-01
DAV:  11    -0.106278544252E+04   -0.16266E-02   -0.34316E-03 21120   0.165E-01    0.146E-01
DAV:  12    -0.106278654172E+04   -0.10992E-02   -0.14668E-03 21045   0.968E-02    0.796E-02
DAV:  13    -0.106278739031E+04   -0.84859E-03   -0.84830E-04 17700   0.594E-02    0.576E-02
DAV:  14    -0.106278815089E+04   -0.76058E-03   -0.70974E-04 16125   0.468E-02    0.472E-02
DAV:  15    -0.106278896441E+04   -0.81352E-03   -0.13183E-03 16530   0.521E-02    0.369E-02
DAV:  16    -0.106278972649E+04   -0.76208E-03   -0.19065E-03 16065   0.545E-02    0.289E-02
DAV:  17    -0.106279007008E+04   -0.34359E-03   -0.11488E-03 16560   0.462E-02    0.253E-02
DAV:  18    -0.106279021224E+04   -0.14216E-03   -0.85685E-04 15720   0.406E-02    0.189E-02
DAV:  19    -0.106279022427E+04   -0.12030E-04   -0.56766E-04 16575   0.373E-02    0.127E-02
DAV:  20    -0.106279015835E+04    0.65926E-04   -0.55096E-04 15360   0.341E-02    0.769E-03
DAV:  21    -0.106279019201E+04   -0.33663E-04   -0.60028E-05 12435   0.265E-02    0.645E-03
DAV:  22    -0.106279024942E+04   -0.57410E-04   -0.14459E-05  8760   0.197E-02    0.463E-03
DAV:  23    -0.106279034448E+04   -0.95058E-04   -0.23113E-05  8985   0.169E-02    0.370E-03
DAV:  24    -0.106279038849E+04   -0.44012E-04   -0.14669E-05  9330   0.171E-02    0.296E-03
DAV:  25    -0.106279048699E+04   -0.98502E-04   -0.22569E-05  9930   0.166E-02    0.291E-03
DAV:  26    -0.106279050412E+04   -0.17130E-04   -0.96059E-06  9150   0.157E-02
   1 F= -.10627905E+04 E0= -.10627638E+04  d E =-.533172E-01  mag=     2.0858

  FREE ENERGIE OF THE ION-ELECTRON SYSTEM (eV)
  ---------------------------------------------------
  free  energy   TOTEN  =     -1062.79050412 eV

  energy  without entropy=    -1062.73718690  energy(sigma->0) =    -1062.76384551

 dipolmoment           0.000000      0.000000     -0.501459 electrons x Angstroem
```

The slab's point 3, which is its lowest:

```
       N       E                     dE             d eps       ncg     rms          rms(c)
DAV:   1    -0.103313120938E+04   -0.10331E+04   -0.47817E+03 16035   0.192E+02    0.137E+01
DAV:   2    -0.106321944310E+04   -0.30088E+02   -0.28917E+02 20970   0.461E+01    0.747E+00
DAV:   3    -0.106356116803E+04   -0.34172E+00   -0.13471E+01 20745   0.112E+01    0.670E+00
DAV:   4    -0.106332371658E+04    0.23745E+00   -0.15853E+00 20385   0.364E+00    0.535E+00
DAV:   5    -0.106299026723E+04    0.33345E+00   -0.60364E-01 22080   0.301E+00    0.330E+00
DAV:   6    -0.106289524995E+04    0.95017E-01   -0.97346E-01 20895   0.290E+00    0.168E+00
DAV:   7    -0.106288904950E+04    0.62005E-02   -0.14280E-01 21120   0.146E+00    0.958E-01
DAV:   8    -0.106290041446E+04   -0.11365E-01   -0.93765E-02 21225   0.850E-01    0.602E-01
DAV:   9    -0.106290124419E+04   -0.82973E-03   -0.14962E-02 21180   0.504E-01    0.409E-01
DAV:  10    -0.106290242100E+04   -0.11768E-02   -0.69299E-03 21630   0.233E-01    0.250E-01
DAV:  11    -0.106290308703E+04   -0.66603E-03   -0.25630E-03 21690   0.179E-01    0.106E-01
DAV:  12    -0.106290346855E+04   -0.38152E-03   -0.81688E-04 21210   0.761E-02    0.566E-02
DAV:  13    -0.106290390855E+04   -0.44001E-03   -0.30745E-04 17985   0.423E-02    0.384E-02
DAV:  14    -0.106290445491E+04   -0.54635E-03   -0.45119E-04 17280   0.392E-02    0.325E-02
DAV:  15    -0.106290486653E+04   -0.41163E-03   -0.28148E-04 15135   0.307E-02    0.293E-02
DAV:  16    -0.106290525344E+04   -0.38691E-03   -0.31138E-04 14925   0.283E-02    0.248E-02
DAV:  17    -0.106290579384E+04   -0.54040E-03   -0.54244E-04 14865   0.312E-02    0.217E-02
DAV:  18    -0.106290622761E+04   -0.43377E-03   -0.80923E-04 15435   0.353E-02    0.191E-02
DAV:  19    -0.106290636275E+04   -0.13514E-03   -0.11456E-03 15930   0.392E-02    0.168E-02
DAV:  20    -0.106290632676E+04    0.35991E-04   -0.12388E-03 16560   0.408E-02    0.135E-02
DAV:  21    -0.106290635166E+04   -0.24900E-04   -0.37871E-04 15285   0.315E-02    0.130E-02
DAV:  22    -0.106290638147E+04   -0.29812E-04   -0.87259E-05 11130   0.217E-02    0.979E-03
DAV:  23    -0.106290650871E+04   -0.12724E-03   -0.10052E-04 12135   0.241E-02    0.666E-03
DAV:  24    -0.106290656135E+04   -0.52634E-04   -0.18708E-04 12525   0.234E-02    0.565E-03
DAV:  25    -0.106290655857E+04    0.27821E-05   -0.16393E-05  8850   0.178E-02
   1 F= -.10629066E+04 E0= -.10628768E+04  d E =-.595800E-01  mag=     2.1170

  FREE ENERGIE OF THE ION-ELECTRON SYSTEM (eV)
  ---------------------------------------------------
  free  energy   TOTEN  =     -1062.90655857 eV

  energy  without entropy=    -1062.84697856  energy(sigma->0) =    -1062.87676856

 dipolmoment           0.000000      0.000000     -0.450895 electrons x Angstroem

 POSITION                                       TOTAL-FORCE (eV/Angst)
 -----------------------------------------------------------------------------------
      5.90957      3.99605      7.75817         0.230363     -0.000000      0.297693
      2.07668      3.99605      7.75817        -0.230363     -0.000000      0.297693
      0.00000      2.06043      7.71859         0.000000     -0.143276      0.361012
      0.00000      5.93167      7.71859         0.000000      0.143276      0.361012
      3.99313      1.90191      7.98045         0.000000      0.161953     -0.418527
      3.99313      6.09018      7.98045         0.000000     -0.161953     -0.418527
      6.05448      0.00000      7.91803        -0.019110     -0.000000     -0.121016
      1.93177      0.00000      7.91803         0.019110     -0.000000     -0.121016
      6.10157      5.98513      9.87686        -0.025972      0.032293     -0.281853
      6.10157      2.00697      9.87686        -0.025972     -0.032293     -0.281853
      1.88468      2.00697      9.87686         0.025972     -0.032293     -0.281853
      1.88468      5.98513      9.87686         0.025972      0.032293     -0.281853
      0.00000      1.97850     11.94634         0.000000      0.058729     -0.051469
      0.00000      6.01360     11.94634         0.000000     -0.058729     -0.051469
      3.99313      1.96222     11.94726         0.000000      0.057625     -0.327565
      3.99313      6.02988     11.94726         0.000000     -0.057625     -0.327565
      6.01873      0.00000     11.95014         0.148934     -0.000000     -0.216245
      1.96752      0.00000     11.95014        -0.148934     -0.000000     -0.216245
      5.99462      3.99605     11.95115         0.154301     -0.000000     -0.245722
      1.99163      3.99605     11.95115        -0.154301     -0.000000     -0.245722
      6.00284      6.00934     13.88408         0.324855     -0.041278      0.329361
      6.00284      1.98276     13.88408         0.324855      0.041278      0.329361
      1.98341      1.98276     13.88408        -0.324855      0.041278      0.329361
      1.98341      6.00934     13.88408        -0.324855     -0.041278      0.329361
      0.00000      1.49831     15.98215         0.000000      0.012564      0.039528
      0.00000      6.49378     15.98215         0.000000     -0.012564      0.039528
      5.54627      0.00000     15.85177         0.008250     -0.000000      0.015603
      2.43998      0.00000     15.85177        -0.008250     -0.000000      0.015603
      6.48302      3.99605     15.94872        -0.005394     -0.000000      0.050876
      1.50323      3.99605     15.94872         0.005394     -0.000000      0.050876
      3.99313      2.43354     15.81206         0.000000     -0.000458      0.022104
      3.99313      5.55856     15.81206         0.000000      0.000458      0.022104
      5.91712      6.00911     17.86367         0.020022      0.008687      0.239421
      5.91712      1.98299     17.86367         0.020022     -0.008687      0.239421
      2.06913      1.98299     17.86367        -0.020022     -0.008687      0.239421
      2.06913      6.00911     17.86367        -0.020022      0.008687      0.239421
      0.00000      0.00000      9.76709         0.000000     -0.000000      0.043374
      3.99313      0.00000     13.87712         0.000000     -0.000000     -0.318500
      0.00000      3.99605     13.90853         0.000000     -0.000000     -0.382446
      0.00000      0.00000     13.91599         0.000000     -0.000000     -0.283632
      6.02314      5.97349      7.89196         0.112081     -0.028548      0.363636
      6.02314      2.01861      7.89196         0.112081      0.028548      0.363636
      1.96311      2.01861      7.89196        -0.112081      0.028548      0.363636
      1.96311      5.97349      7.89196        -0.112081     -0.028548      0.363636
      6.00177      6.01541     11.92433        -0.375384      0.156595      0.018540
      6.00177      1.97668     11.92433        -0.375384     -0.156595      0.018540
      1.98448      1.97668     11.92433         0.375384     -0.156595      0.018540
      1.98448      6.01541     11.92433         0.375384      0.156595      0.018540
      5.97554      6.01774     15.92071        -0.076735      0.026536     -0.161556
      5.97554      1.97436     15.92071        -0.076735     -0.026536     -0.161556
      2.01071      1.97436     15.92071         0.076735     -0.026536     -0.161556
      2.01071      6.01774     15.92071         0.076735      0.026536     -0.161556
      0.00000      3.99605      9.82913         0.000000     -0.000000      0.037282
      3.99313      3.99605      9.84401         0.000000     -0.000000      0.060367
      3.99313      3.99605     17.93212         0.000000     -0.000000     -0.078637
      3.99313      0.00000     17.97487         0.000000     -0.000000     -0.099270
      3.99313      0.00000      9.51830         0.000000     -0.000000      0.054789
      3.99313      3.99605     13.86883         0.000000     -0.000000      0.271649
      0.00000      3.99605     17.73732         0.000000     -0.000000     -0.071436
      0.00000      0.00000     17.78607         0.000000     -0.000000     -0.076282
 -----------------------------------------------------------------------------------
    total drift:                                0.000000      0.000000      0.075451

 magnetization (x)

# of ion       s       p       d       f       tot
--------------------------------------------------
    1        0.000   0.008  -0.002   0.000   0.006
    2        0.000   0.008  -0.002   0.000   0.006
    3        0.000   0.009  -0.002   0.000   0.007
    4        0.000   0.009  -0.002   0.000   0.007
    5       -0.001  -0.010  -0.001   0.000  -0.011
    6       -0.001  -0.010  -0.001   0.000  -0.011
    7       -0.001  -0.015  -0.001   0.000  -0.016
    8       -0.001  -0.015  -0.001   0.000  -0.016
    9       -0.002  -0.061  -0.002   0.000  -0.064
   10       -0.002  -0.061  -0.002   0.000  -0.064
   11       -0.002  -0.061  -0.002   0.000  -0.064
   12       -0.002  -0.061  -0.002   0.000  -0.064
   13        0.000   0.003  -0.003   0.000  -0.001
   14        0.000   0.003  -0.003   0.000  -0.001
   15        0.001   0.016  -0.003   0.000   0.014
   16        0.001   0.016  -0.003   0.000   0.014
   17        0.001   0.014  -0.004   0.000   0.011
   18        0.001   0.014  -0.004   0.000   0.011
   19        0.000   0.003  -0.003   0.000   0.001
   20        0.000   0.003  -0.003   0.000   0.001
   21       -0.001  -0.030   0.001   0.000  -0.030
   22       -0.001  -0.030   0.001   0.000  -0.030
   23       -0.001  -0.030   0.001   0.000  -0.030
   24       -0.001  -0.030   0.001   0.000  -0.030
   25        0.002   0.029   0.006   0.000   0.036
   26        0.002   0.029   0.006   0.000   0.036
   27        0.001   0.040   0.007   0.000   0.049
   28        0.001   0.040   0.007   0.000   0.049
   29        0.002   0.034   0.006   0.000   0.041
   30        0.002   0.034   0.006   0.000   0.041
   31        0.001   0.041   0.007   0.000   0.049
   32        0.001   0.041   0.007   0.000   0.049
   33        0.002   0.043   0.002   0.000   0.047
   34        0.002   0.043   0.002   0.000   0.047
   35        0.002   0.043   0.002   0.000   0.047
   36        0.002   0.043   0.002   0.000   0.047
   37        0.001   0.001  -0.000  -0.000   0.001
   38        0.000  -0.000   0.003   0.001   0.003
   39       -0.000  -0.000   0.002   0.000   0.002
   40       -0.000  -0.000   0.002   0.000   0.001
   41       -0.002   0.001  -0.345  -0.001  -0.347
   42       -0.002   0.001  -0.345  -0.001  -0.347
   43       -0.002   0.001  -0.345  -0.001  -0.347
   44       -0.002   0.001  -0.345  -0.001  -0.347
   45       -0.003   0.002  -0.729  -0.002  -0.733
   46       -0.003   0.002  -0.729  -0.002  -0.733
   47       -0.003   0.002  -0.729  -0.002  -0.733
   48       -0.003   0.002  -0.729  -0.002  -0.733
   49        0.008  -0.002   1.430   0.003   1.438
   50        0.008  -0.002   1.430   0.003   1.438
   51        0.008  -0.002   1.430   0.003   1.438
   52        0.008  -0.002   1.430   0.003   1.438
   53        0.000   0.002   0.000  -0.001   0.001
   54        0.000   0.001  -0.000  -0.000   0.001
   55       -0.001  -0.001   0.005   0.001   0.005
   56       -0.000  -0.002   0.005   0.002   0.004
   57        0.002  -0.004   0.000  -0.000  -0.001
   58       -0.001   0.000   0.000   0.001   0.001
   59       -0.002   0.018   0.001   0.001   0.018
   60       -0.004   0.023   0.000   0.002   0.021
--------------------------------------------------
tot          0.017   0.187   1.454   0.006   1.665
```

The slab's point 4:

```
       N       E                     dE             d eps       ncg     rms          rms(c)
DAV:   1    -0.102860137686E+04   -0.10286E+04   -0.53539E+03 16245   0.206E+02    0.149E+01
DAV:   2    -0.106322753865E+04   -0.34626E+02   -0.33003E+02 20805   0.477E+01    0.835E+00
DAV:   3    -0.106354582132E+04   -0.31828E+00   -0.16767E+01 21225   0.123E+01    0.736E+00
DAV:   4    -0.106321160386E+04    0.33422E+00   -0.18726E+00 20550   0.399E+00    0.567E+00
DAV:   5    -0.106291018079E+04    0.30142E+00   -0.58327E-01 21315   0.290E+00    0.386E+00
DAV:   6    -0.106275470368E+04    0.15548E+00   -0.12153E+00 21210   0.352E+00    0.178E+00
DAV:   7    -0.106276450763E+04   -0.98040E-02   -0.18927E-01 19680   0.136E+00    0.128E+00
DAV:   8    -0.106276878081E+04   -0.42732E-02   -0.10489E-01 20985   0.108E+00    0.638E-01
DAV:   9    -0.106277406959E+04   -0.52888E-02   -0.23794E-02 20535   0.456E-01    0.465E-01
DAV:  10    -0.106277523675E+04   -0.11672E-02   -0.59249E-03 21945   0.308E-01    0.304E-01
DAV:  11    -0.106277660264E+04   -0.13659E-02   -0.41567E-03 19395   0.201E-01    0.105E-01
DAV:  12    -0.106277718900E+04   -0.58636E-03   -0.91844E-04 20985   0.106E-01    0.587E-02
DAV:  13    -0.106277766263E+04   -0.47363E-03   -0.31913E-04 16320   0.455E-02    0.403E-02
DAV:  14    -0.106277810753E+04   -0.44490E-03   -0.24391E-04 15795   0.346E-02    0.285E-02
DAV:  15    -0.106277886588E+04   -0.75836E-03   -0.52008E-04 16830   0.397E-02    0.231E-02
DAV:  16    -0.106277913734E+04   -0.27146E-03   -0.18239E-04 15390   0.304E-02    0.184E-02
DAV:  17    -0.106277933695E+04   -0.19961E-03   -0.14134E-04 13605   0.234E-02    0.133E-02
DAV:  18    -0.106277958804E+04   -0.25110E-03   -0.18338E-04 14505   0.244E-02    0.109E-02
DAV:  19    -0.106277967860E+04   -0.90559E-04   -0.17217E-04 13830   0.214E-02    0.850E-03
DAV:  20    -0.106277969629E+04   -0.17687E-04   -0.68303E-05 11985   0.197E-02
   1 F= -.10627797E+04 E0= -.10627536E+04  d E =-.521303E-01  mag=     1.9943

  FREE ENERGIE OF THE ION-ELECTRON SYSTEM (eV)
  ---------------------------------------------------
  free  energy   TOTEN  =     -1062.77969629 eV

  energy  without entropy=    -1062.72756599  energy(sigma->0) =    -1062.75363114

 dipolmoment           0.000000      0.000000     -0.454115 electrons x Angstroem
```

The slab's point 5:

```
       N       E                     dE             d eps       ncg     rms          rms(c)
DAV:   1    -0.102445395200E+04   -0.10245E+04   -0.58448E+03 16125   0.216E+02    0.166E+01
DAV:   2    -0.106351950262E+04   -0.39066E+02   -0.37760E+02 20955   0.519E+01    0.942E+00
DAV:   3    -0.106388425644E+04   -0.36475E+00   -0.22283E+01 20550   0.142E+01    0.834E+00
DAV:   4    -0.106342586310E+04    0.45839E+00   -0.25420E+00 21060   0.478E+00    0.631E+00
DAV:   5    -0.106305729101E+04    0.36857E+00   -0.68599E-01 21945   0.312E+00    0.431E+00
DAV:   6    -0.106285702882E+04    0.20026E+00   -0.14352E+00 21060   0.378E+00    0.199E+00
DAV:   7    -0.106286493179E+04   -0.79030E-02   -0.21979E-01 19860   0.148E+00    0.147E+00
DAV:   8    -0.106286784713E+04   -0.29153E-02   -0.16089E-01 21240   0.137E+00    0.727E-01
DAV:   9    -0.106287262666E+04   -0.47795E-02   -0.33679E-02 19770   0.605E-01    0.518E-01
DAV:  10    -0.106287417103E+04   -0.15444E-02   -0.87824E-03 22050   0.311E-01    0.347E-01
DAV:  11    -0.106287549320E+04   -0.13222E-02   -0.41262E-03 20655   0.206E-01    0.166E-01
DAV:  12    -0.106287647099E+04   -0.97779E-03   -0.15692E-03 21600   0.105E-01    0.803E-02
DAV:  13    -0.106287714725E+04   -0.67625E-03   -0.55276E-04 18930   0.554E-02    0.505E-02
DAV:  14    -0.106287778149E+04   -0.63424E-03   -0.53513E-04 17970   0.484E-02    0.375E-02
DAV:  15    -0.106287824008E+04   -0.45859E-03   -0.30185E-04 16320   0.328E-02    0.339E-02
DAV:  16    -0.106287889844E+04   -0.65836E-03   -0.69129E-04 15570   0.367E-02    0.279E-02
DAV:  17    -0.106287928630E+04   -0.38785E-03   -0.50364E-04 15690   0.316E-02    0.255E-02
DAV:  18    -0.106287951052E+04   -0.22422E-03   -0.32246E-04 15120   0.270E-02    0.231E-02
DAV:  19    -0.106287979687E+04   -0.28635E-03   -0.19718E-03 15615   0.520E-02    0.172E-02
DAV:  20    -0.106287973297E+04    0.63895E-04   -0.68027E-04 17145   0.399E-02    0.154E-02
DAV:  21    -0.106287963768E+04    0.95292E-04   -0.61816E-04 15420   0.318E-02    0.107E-02
DAV:  22    -0.106287971875E+04   -0.81065E-04   -0.71713E-05 12510   0.266E-02    0.912E-03
DAV:  23    -0.106287978659E+04   -0.67840E-04   -0.45188E-05 10155   0.200E-02    0.518E-03
DAV:  24    -0.106287981955E+04   -0.32963E-04   -0.12596E-04 12150   0.217E-02    0.430E-03
DAV:  25    -0.106287983312E+04   -0.13573E-04   -0.51448E-05  9960   0.190E-02
   1 F= -.10628798E+04 E0= -.10628523E+04  d E =-.551398E-01  mag=     2.1346

  FREE ENERGIE OF THE ION-ELECTRON SYSTEM (eV)
  ---------------------------------------------------
  free  energy   TOTEN  =     -1062.87983312 eV

  energy  without entropy=    -1062.82469334  energy(sigma->0) =    -1062.85226323

 dipolmoment           0.000000      0.000000     -0.480059 electrons x Angstroem
```

The slab's point 6:

```
       N       E                     dE             d eps       ncg     rms          rms(c)
DAV:   1    -0.102310679323E+04   -0.10231E+04   -0.58741E+03 15990   0.219E+02    0.167E+01
DAV:   2    -0.106336434267E+04   -0.40258E+02   -0.38382E+02 20970   0.523E+01    0.954E+00
DAV:   3    -0.106374500234E+04   -0.38066E+00   -0.23595E+01 21120   0.147E+01    0.843E+00
DAV:   4    -0.106326813663E+04    0.47687E+00   -0.25434E+00 20655   0.479E+00    0.621E+00
DAV:   5    -0.106294982109E+04    0.31832E+00   -0.66667E-01 21645   0.310E+00    0.436E+00
DAV:   6    -0.106273254873E+04    0.21727E+00   -0.13457E+00 20955   0.376E+00    0.196E+00
DAV:   7    -0.106274704557E+04   -0.14497E-01   -0.24300E-01 20025   0.142E+00    0.151E+00
DAV:   8    -0.106275067654E+04   -0.36310E-02   -0.12301E-01 20550   0.129E+00    0.769E-01
DAV:   9    -0.106275777730E+04   -0.71008E-02   -0.37300E-02 19755   0.538E-01    0.506E-01
DAV:  10    -0.106275838910E+04   -0.61179E-03   -0.84735E-03 22140   0.374E-01    0.328E-01
DAV:  11    -0.106276010085E+04   -0.17118E-02   -0.51827E-03 19995   0.218E-01    0.133E-01
DAV:  12    -0.106276069783E+04   -0.59698E-03   -0.11747E-03 21330   0.111E-01    0.804E-02
DAV:  13    -0.106276128462E+04   -0.58679E-03   -0.57284E-04 17670   0.564E-02    0.528E-02
DAV:  14    -0.106276181105E+04   -0.52643E-03   -0.36646E-04 16260   0.422E-02    0.389E-02
DAV:  15    -0.106276263212E+04   -0.82107E-03   -0.88288E-04 17175   0.493E-02    0.325E-02
DAV:  16    -0.106276301204E+04   -0.37992E-03   -0.33446E-04 16215   0.362E-02    0.285E-02
DAV:  17    -0.106276349222E+04   -0.48018E-03   -0.38835E-04 15150   0.312E-02    0.206E-02
DAV:  18    -0.106276393485E+04   -0.44263E-03   -0.51395E-04 15180   0.316E-02    0.152E-02
DAV:  19    -0.106276410302E+04   -0.16817E-03   -0.52293E-04 15240   0.304E-02    0.117E-02
DAV:  20    -0.106276411707E+04   -0.14046E-04   -0.32757E-04 15105   0.269E-02    0.801E-03
DAV:  21    -0.106276412308E+04   -0.60130E-05   -0.17169E-04 13530   0.233E-02
   1 F= -.10627641E+04 E0= -.10627372E+04  d E =-.538338E-01  mag=     1.9630

  FREE ENERGIE OF THE ION-ELECTRON SYSTEM (eV)
  ---------------------------------------------------
  free  energy   TOTEN  =     -1062.76412308 eV

  energy  without entropy=    -1062.71028930  energy(sigma->0) =    -1062.73720619

 dipolmoment           0.000000      0.000000     -0.442529 electrons x Angstroem
```

The slab's point 7:

```
       N       E                     dE             d eps       ncg     rms          rms(c)
DAV:   1    -0.102360143922E+04   -0.10236E+04   -0.59027E+03 15630   0.219E+02    0.173E+01
DAV:   2    -0.106359661690E+04   -0.39995E+02   -0.38531E+02 20985   0.533E+01    0.103E+01
DAV:   3    -0.106398850462E+04   -0.39189E+00   -0.28152E+01 21210   0.153E+01    0.902E+00
DAV:   4    -0.106335169910E+04    0.63681E+00   -0.30628E+00 20790   0.523E+00    0.637E+00
DAV:   5    -0.106306308740E+04    0.28861E+00   -0.69715E-01 21945   0.308E+00    0.456E+00
DAV:   6    -0.106283867019E+04    0.22442E+00   -0.13293E+00 21210   0.368E+00    0.207E+00
DAV:   7    -0.106285248724E+04   -0.13817E-01   -0.25717E-01 20610   0.150E+00    0.151E+00
DAV:   8    -0.106285630140E+04   -0.38142E-02   -0.14416E-01 20955   0.135E+00    0.747E-01
DAV:   9    -0.106286225575E+04   -0.59543E-02   -0.36216E-02 20115   0.571E-01    0.535E-01
DAV:  10    -0.106286343190E+04   -0.11762E-02   -0.82777E-03 21915   0.342E-01    0.338E-01
DAV:  11    -0.106286508895E+04   -0.16570E-02   -0.45081E-03 20460   0.204E-01    0.163E-01
DAV:  12    -0.106286602745E+04   -0.93850E-03   -0.14144E-03 21840   0.110E-01    0.863E-02
DAV:  13    -0.106286679390E+04   -0.76645E-03   -0.65862E-04 19080   0.607E-02    0.534E-02
DAV:  14    -0.106286735953E+04   -0.56563E-03   -0.45404E-04 17970   0.483E-02    0.388E-02
DAV:  15    -0.106286790554E+04   -0.54601E-03   -0.37163E-04 16365   0.344E-02    0.344E-02
DAV:  16    -0.106286848359E+04   -0.57805E-03   -0.56041E-04 15330   0.368E-02    0.288E-02
DAV:  17    -0.106286897359E+04   -0.49000E-03   -0.63489E-04 16125   0.346E-02    0.258E-02
DAV:  18    -0.106286922755E+04   -0.25397E-03   -0.40613E-04 15525   0.293E-02    0.237E-02
DAV:  19    -0.106286939783E+04   -0.17027E-03   -0.15804E-03 15960   0.456E-02    0.174E-02
DAV:  20    -0.106286940525E+04   -0.74230E-05   -0.55383E-04 16755   0.351E-02    0.154E-02
DAV:  21    -0.106286931710E+04    0.88144E-04   -0.70439E-04 15405   0.333E-02    0.105E-02
DAV:  22    -0.106286937174E+04   -0.54632E-04   -0.10089E-04 13335   0.268E-02    0.973E-03
DAV:  23    -0.106286942980E+04   -0.58066E-04   -0.62349E-05 10605   0.205E-02    0.541E-03
DAV:  24    -0.106286948027E+04   -0.50470E-04   -0.55330E-05 11220   0.199E-02    0.349E-03
DAV:  25    -0.106286950510E+04   -0.24828E-04   -0.43875E-05 10305   0.183E-02    0.245E-03
DAV:  26    -0.106286955126E+04   -0.46158E-04   -0.16788E-05  9045   0.173E-02    0.182E-03
DAV:  27    -0.106286956775E+04   -0.16496E-04   -0.11880E-05  9495   0.156E-02
   1 F= -.10628696E+04 E0= -.10628425E+04  d E =-.542029E-01  mag=     2.1348

  FREE ENERGIE OF THE ION-ELECTRON SYSTEM (eV)
  ---------------------------------------------------
  free  energy   TOTEN  =     -1062.86956775 eV

  energy  without entropy=    -1062.81536486  energy(sigma->0) =    -1062.84246631

 dipolmoment           0.000000      0.000000     -0.487602 electrons x Angstroem
```

The slab's point 8:

```
       N       E                     dE             d eps       ncg     rms          rms(c)
DAV:   1    -0.102254076522E+04   -0.10225E+04   -0.59040E+03 16020   0.221E+02    0.170E+01
DAV:   2    -0.106333431101E+04   -0.40794E+02   -0.38802E+02 20880   0.530E+01    0.964E+00
DAV:   3    -0.106373533532E+04   -0.40102E+00   -0.24317E+01 21015   0.151E+01    0.850E+00
DAV:   4    -0.106324817704E+04    0.48716E+00   -0.26125E+00 20775   0.486E+00    0.624E+00
DAV:   5    -0.106293037507E+04    0.31780E+00   -0.70397E-01 21720   0.317E+00    0.433E+00
DAV:   6    -0.106272608857E+04    0.20429E+00   -0.12800E+00 21195   0.364E+00    0.198E+00
DAV:   7    -0.106273914158E+04   -0.13053E-01   -0.22866E-01 20055   0.138E+00    0.151E+00
DAV:   8    -0.106274586682E+04   -0.67252E-02   -0.12651E-01 20010   0.131E+00    0.774E-01
DAV:   9    -0.106275217455E+04   -0.63077E-02   -0.37783E-02 19950   0.567E-01    0.500E-01
DAV:  10    -0.106275285300E+04   -0.67844E-03   -0.83686E-03 21915   0.352E-01    0.332E-01
DAV:  11    -0.106275437945E+04   -0.15265E-02   -0.52605E-03 20505   0.227E-01    0.132E-01
DAV:  12    -0.106275494128E+04   -0.56183E-03   -0.10878E-03 20910   0.103E-01    0.819E-02
DAV:  13    -0.106275545657E+04   -0.51529E-03   -0.54034E-04 18060   0.563E-02    0.509E-02
DAV:  14    -0.106275598549E+04   -0.52892E-03   -0.34933E-04 15405   0.395E-02    0.380E-02
DAV:  15    -0.106275676081E+04   -0.77532E-03   -0.78972E-04 17280   0.475E-02    0.322E-02
DAV:  16    -0.106275723546E+04   -0.47465E-03   -0.36485E-04 15915   0.359E-02    0.276E-02
DAV:  17    -0.106275772352E+04   -0.48807E-03   -0.40351E-04 15225   0.318E-02    0.199E-02
DAV:  18    -0.106275817880E+04   -0.45528E-03   -0.46994E-04 15210   0.310E-02    0.147E-02
DAV:  19    -0.106275837879E+04   -0.19999E-03   -0.49930E-04 15405   0.300E-02    0.111E-02
DAV:  20    -0.106275840092E+04   -0.22128E-04   -0.34441E-04 15195   0.272E-02    0.775E-03
DAV:  21    -0.106275844437E+04   -0.43452E-04   -0.13270E-04 12900   0.226E-02    0.501E-03
DAV:  22    -0.106275848282E+04   -0.38445E-04   -0.19805E-05  9660   0.186E-02    0.365E-03
DAV:  23    -0.106275856776E+04   -0.84950E-04   -0.41216E-05 10110   0.179E-02    0.292E-03
DAV:  24    -0.106275858755E+04   -0.19782E-04   -0.27901E-05  9150   0.163E-02    0.190E-03
DAV:  25    -0.106275858669E+04    0.86041E-06   -0.77124E-06  9030   0.126E-02
   1 F= -.10627586E+04 E0= -.10627314E+04  d E =-.543007E-01  mag=     1.9564

  FREE ENERGIE OF THE ION-ELECTRON SYSTEM (eV)
  ---------------------------------------------------
  free  energy   TOTEN  =     -1062.75858669 eV

  energy  without entropy=    -1062.70428596  energy(sigma->0) =    -1062.73143632

 dipolmoment           0.000000      0.000000     -0.438110 electrons x Angstroem
```

The whole job in r²SCAN+rVV10+U, with the crystal's run, took 271 minutes on a machine with 60 CPU cores. For each point the relaxation's driver returned the following. Its force is the largest on a free atom, after the crystal's are taken off.

| Point | Energy (eV) | Work added back (eV) | Largest force (eV/Å) | Surface energy (J/m²) | Expected further fall (J/m²) | Electronic cycles |
| --- | --- | --- | --- | --- | --- | --- |
| 1 | −1062.4223 | 0.0219 | 1.276 | 1.3140 | 0.1081 | 45 |
| 2 | −1062.7638 | 0.0562 | 0.762 | 1.2755 | 0.0832 | 26 |
| 3 | −1062.8768 | 0.0136 | 0.394 | 1.2559 | 0.0542 | 25 |
| 4 | −1062.7536 | 0.0507 | 0.706 | 1.2761 | 0.1069 | 20 |
| 5 | −1062.8523 | 0.0171 | 0.681 | 1.2595 | 0.0710 | 25 |
| 6 | −1062.7372 | 0.0495 | 0.803 | 1.2780 | 0.1103 | 21 |
| 7 | −1062.8425 | 0.0186 | 0.735 | 1.2609 | 0.0740 | 27 |
| 8 | −1062.7314 | 0.0490 | 0.826 | 1.2786 | 0.1114 | 25 |

At the lowest point, γ = (E_slab + W − N e_crystal)/2A = (−1062.8768 + (0.0136) − 60 × (−17.88116))/(2 × 63.83) = 0.07839 eV/Å², or 1.256 J/m². The later steps didn't lower it. PET-OMat gave 0.896. The largest force on a held atom is 0.46 eV/Å. The relaxation was stopped before it finished, and a further step is expected to gain 0.054 J/m², so this is an upper bound.

To test the thickness, the same cut is relaxed in PET-OMat with more repeats and a deeper skin of free atoms, in the cut's own symmetry. It returned:

| Atoms | Thickness (Å) | Energy (eV) | Crystal's energy per atom (eV) | γ (J/m²) |
| --- | --- | --- | --- | --- |
| 60 | 10.06 | −417.6488 | −7.079853 | 0.8964 |
| 120 | 22.06 | −843.8960 | −7.079853 | 0.7137 |
| 180 | 34.05 | −1270.0599 | −7.079853 | 0.5414 |

The last repeat changes γ about as much as the one before, or more, so this test hasn't settled. The freed atoms may be relaxing as they would in the crystal, and not because of the face.

Once relaxed it has Ba, O and Pb outermost on top and O and Mo below. The atom that moved most is O 25, by 0.52 Å. The atoms are numbered in the order of VASP's output. In the table x and y lie in the face and z is the height above the slab's middle, all in Å. The move is from the atom's place in the crystal, and a positive outward move is away from the middle. Neighbours are counted out to the bonds' cutoffs.

| Atom | x | y | z | Move | Outward | Neighbours in the crystal, as cut and relaxed |
| --- | --- | --- | --- | --- | --- | --- |
| O 1 | 5.910 | 3.996 | −5.174 | 0.172 | +0.142 | 6, 4, 4 |
| O 2 | 2.077 | 3.996 | −5.174 | 0.172 | +0.142 | 6, 4, 4 |
| O 3 | 0.000 | 2.060 | −5.213 | 0.216 | +0.191 | 6, 4, 4 |
| O 4 | 0.000 | 5.932 | −5.213 | 0.216 | +0.191 | 6, 4, 4 |
| O 5 | 3.993 | 1.902 | −4.951 | 0.108 | −0.062 | 6, 4, 4 |
| O 6 | 3.993 | 6.090 | −4.951 | 0.108 | −0.062 | 6, 4, 4 |
| O 7 | 6.054 | 0.000 | −5.014 | 0.052 | +0.013 | 6, 4, 4 |
| O 8 | 1.932 | 0.000 | −5.014 | 0.052 | +0.013 | 6, 4, 4 |
| O 9 | 6.102 | 5.985 | −3.055 | 0.122 | +0.059 | 6, 6, 6 |
| O 10 | 6.102 | 2.007 | −3.055 | 0.122 | +0.059 | 6, 6, 6 |
| O 11 | 1.885 | 2.007 | −3.055 | 0.122 | +0.059 | 6, 6, 6 |
| O 12 | 1.885 | 5.985 | −3.055 | 0.122 | +0.059 | 6, 6, 6 |
| O 13 | 0.000 | 1.978 | −0.986 | held |  | 6, 6, 6 |
| O 14 | 0.000 | 6.014 | −0.986 | held |  | 6, 6, 6 |
| O 15 | 3.993 | 1.962 | −0.985 | held |  | 6, 6, 6 |
| O 16 | 3.993 | 6.030 | −0.985 | held |  | 6, 6, 6 |
| O 17 | 6.019 | 0.000 | −0.982 | held |  | 6, 6, 6 |
| O 18 | 1.968 | 0.000 | −0.982 | held |  | 6, 6, 6 |
| O 19 | 5.995 | 3.996 | −0.981 | held |  | 6, 6, 6 |
| O 20 | 1.992 | 3.996 | −0.981 | held |  | 6, 6, 6 |
| O 21 | 6.003 | 6.009 | 0.952 | held |  | 6, 6, 6 |
| O 22 | 6.003 | 1.983 | 0.952 | held |  | 6, 6, 6 |
| O 23 | 1.983 | 1.983 | 0.952 | held |  | 6, 6, 6 |
| O 24 | 1.983 | 6.009 | 0.952 | held |  | 6, 6, 6 |
| O 25 | 0.000 | 1.498 | 3.050 | 0.519 | +0.162 | 6, 6, 6 |
| O 26 | 0.000 | 6.494 | 3.050 | 0.519 | +0.162 | 6, 6, 6 |
| O 27 | 5.546 | 0.000 | 2.920 | 0.457 | +0.027 | 6, 6, 6 |
| O 28 | 2.440 | 0.000 | 2.920 | 0.457 | +0.027 | 6, 6, 6 |
| O 29 | 6.483 | 3.996 | 3.017 | 0.472 | +0.113 | 6, 6, 6 |
| O 30 | 1.503 | 3.996 | 3.017 | 0.472 | +0.113 | 6, 6, 6 |
| O 31 | 3.993 | 2.434 | 2.880 | 0.453 | −0.025 | 6, 6, 6 |
| O 32 | 3.993 | 5.559 | 2.880 | 0.453 | −0.025 | 6, 6, 6 |
| O 33 | 5.917 | 6.009 | 4.932 | 0.112 | −0.002 | 6, 5, 5 |
| O 34 | 5.917 | 1.983 | 4.932 | 0.112 | −0.002 | 6, 5, 5 |
| O 35 | 2.069 | 1.983 | 4.932 | 0.112 | −0.002 | 6, 5, 5 |
| O 36 | 2.069 | 6.009 | 4.932 | 0.112 | −0.002 | 6, 5, 5 |
| Sr 37 | 0.000 | 0.000 | −3.165 | 0.119 | +0.119 | 12, 12, 12 |
| Sr 38 | 3.993 | 0.000 | 0.945 | held |  | 12, 12, 12 |
| Sr 39 | 0.000 | 3.996 | 0.977 | held |  | 12, 12, 12 |
| Sr 40 | 0.000 | 0.000 | 0.984 | held |  | 12, 12, 12 |
| Mo 41 | 6.023 | 5.973 | −5.040 | 0.039 | +0.016 | 6, 5, 5 |
| Mo 42 | 6.023 | 2.019 | −5.040 | 0.039 | +0.016 | 6, 5, 5 |
| Mo 43 | 1.963 | 2.019 | −5.040 | 0.039 | +0.016 | 6, 5, 5 |
| Mo 44 | 1.963 | 5.973 | −5.040 | 0.039 | +0.016 | 6, 5, 5 |
| Mo 45 | 6.002 | 6.015 | −1.008 | held |  | 6, 6, 6 |
| Mo 46 | 6.002 | 1.977 | −1.008 | held |  | 6, 6, 6 |
| Mo 47 | 1.984 | 1.977 | −1.008 | held |  | 6, 6, 6 |
| Mo 48 | 1.984 | 6.015 | −1.008 | held |  | 6, 6, 6 |
| Mo 49 | 5.976 | 6.018 | 2.989 | 0.074 | +0.066 | 6, 6, 6 |
| Mo 50 | 5.976 | 1.974 | 2.989 | 0.074 | +0.066 | 6, 6, 6 |
| Mo 51 | 2.011 | 1.974 | 2.989 | 0.074 | +0.066 | 6, 6, 6 |
| Mo 52 | 2.011 | 6.018 | 2.989 | 0.074 | +0.066 | 6, 6, 6 |
| Ba 53 | 0.000 | 3.996 | −3.103 | 0.075 | +0.075 | 12, 12, 12 |
| Ba 54 | 3.993 | 3.996 | −3.088 | 0.083 | +0.083 | 12, 12, 12 |
| Ba 55 | 3.993 | 3.996 | 5.000 | 0.069 | +0.069 | 12, 8, 8 |
| Ba 56 | 3.993 | 0.000 | 5.043 | 0.085 | +0.085 | 12, 8, 8 |
| Pb 57 | 3.993 | 0.000 | −3.414 | 0.343 | +0.343 | 12, 12, 12 |
| Pb 58 | 3.993 | 3.996 | 0.937 | held |  | 12, 12, 12 |
| Pb 59 | 0.000 | 3.996 | 4.805 | 0.150 | −0.150 | 12, 8, 8 |
| Pb 60 | 0.000 | 0.000 | 4.854 | 0.178 | −0.178 | 12, 8, 8 |

These are the cut slab's bonds that have an atom within 2 Å of the outermost ones, with the same pairs of atoms after relaxing.

| Bond | Count | Mean and range as cut (Å) | Relaxed (Å) |
| --- | --- | --- | --- |
| Mo–O | 28 | 2.002 (1.98 to 2.03) | 2.001 (1.94 to 2.07) |
| Ba–O | 24 | 2.853 (2.82 to 2.88) | 2.853 (2.63 to 3.26) |
| Pb–O | 28 | 2.837 (2.78 to 2.93) | 2.826 (2.34 to 3.16) |
| Sr–O | 8 | 2.773 (2.76 to 2.78) | 2.845 (2.55 to 3.25) |

Over the orderings F1-240, F1-34 and F1-106, which stand for 97% of the weight at 300 K, the lowest face in DFT averages 1.18 J/m², with a spread of 0.06. The weighted mean is (0.438 × 1.188 + 0.287 × 1.103 + 0.246 × 1.256)/0.971 = 1.180 J/m².

### Result

The one face calculated in r²SCAN+rVV10+U, (001), has 1.19 ± 0.41 J/m², with Ba, O and Pb outermost on top and O and Mo below. Its cut breaks 12 Pb–O bonds, 4 Mo–O bonds and 4 Ba–O bonds in each surface cell. Making two such faces takes at most 2γ = 2.38 J/m², or 148 meV/Å². PET-OMat gives 0.85 for it. The error bars cover further relaxation, the thickness and the mesh. They don't cover any difference between the slab's and the crystal's filling of the orbitals or the functional's own error. In PET-OMat the 10 faces run from 0.85 to 1.34 J/m².

By PET-OMat's energies the equilibrium crystal has the most area on (001) (27% of its area), (010) (22%) and (100) (21%), with a mean of 1.00 J/m².

### Limits

The faces are clean, in vacuum and at 0 K, and have the crystal's own composition. A rearrangement that one shake missed, a reconstruction in a larger cell, another termination or adsorbed molecules could lower them. The relaxation of (001) ended with forces of up to 0.36 eV/Å. Its next step was expected to gain 0.048 J/m², and later ones could gain more. The two sides of (001) differ, so its energy is their mean. In the (001) slab 8 moments ended over 0.7 μB from the crystal's. The shape lacks (203), which gave no usable slab and might take a share of it. Spin–orbit coupling is left out, though it is strong in Pb. PET-OMat's test of the thickness didn't settle on (001), so that part of its error bar is unsure.



Further known sources of error: the choice of spin order or orbital filling.

## Adsorption of small molecules on BaSrMo₃PbO₉, polymorph F1

### Set-up

The slabs are cut from F1-240, the ordering of polymorph F1 that stands for the most weight at 300 K, 44%. Its indices are those of the surface energies.

The adsorption energy is E = E_both − E_slab − E_molecule, which is negative where the molecule binds. It bears on how the crystal takes to air, and on its use as a sensor or a catalyst.

The face is (0 0 −1), on its best cut. It is the upper side of the (001) slab, whose other side differs and isn't searched. It is in a slab of 60 atoms whose surface cell is 7.98 by 7.99 Å at 90.0°, with one molecule in it. The sites are searched in PET-MAD, an open machine-learned potential trained on r²SCAN, with the D3 dispersion correction added. D3 alone treats Mo as Ag. In each try the molecule is turned at random, lowered at a random place until it touches, and relaxed together with 4 of the slab's atoms. Those over 4 Å under the top are held. So are the magnetic atoms and their nearest neighbours, out to 1.15 times each one's shortest distance, where PET-OMat had relaxed them, since PET-MAD has no spin. Any binding to them is therefore unsure, in either direction. Water is also started split, as OH and H. A molecule counts as split if its own bonds have changed. After each try the molecule is taken away and the face relaxed again. If that lies over 0.05 eV under the clean face, the molecule has also set off a change of the face, and E_slab is the changed face's energy. A try doesn't count if it gains over 6 eV, if it only swaps an H with the slab, or if the molecule or a piece of it ends over 4.5 Å from the slab.

### The search

PET-MAD returned −507.9718 eV for the clean slab, and the following for the molecules alone.

| Molecule | Energy (eV) | Bonds (Å) |
| --- | --- | --- |
| H₂O | −15.3019 | O–H 0.96, O–H 0.96 |
| CO₂ | −24.7570 | C–O 1.16, C–O 1.16 |
| CO | −16.0395 | O–C 1.13 |
| NH₃ | −20.7768 | N–H 1.01, N–H 1.01, N–H 1.01 |

#### H₂O

The contacts are the shortest distance from each of the molecule's elements to the slab, and name the molecule's atom first. The height is its mean above the face's outermost atom.

| Started | Ended | Energy (eV) | E_slab (eV) | Adsorption energy (eV) | Its bonds (Å) | Closest contacts (Å) | Height (Å) | Face's largest move (Å) | Counts |
| --- | --- | --- | --- | --- | --- | --- | --- | --- | --- |
| whole | whole | −524.2367 | −507.9718 | −0.963 | O–H 0.96, O–H 1.00 | H–O 1.66, O–O 2.59 | 2.16 | 0.29 | yes |
| whole | whole | −524.2367 | −507.9718 | −0.963 | O–H 0.96, O–H 1.00 | H–O 1.66, O–O 2.58 | 2.16 | 0.27 | yes |
| whole | whole | −524.2365 | −507.9718 | −0.963 | O–H 0.96, O–H 1.00 | H–O 1.66, O–O 2.59 | 2.17 | 0.28 | yes |
| split | whole | −524.2351 | −507.9718 | −0.961 | O–H 0.96, O–H 1.00 | H–O 1.66, O–O 2.59 | 2.17 | 0.33 | yes |
| whole | whole | −524.2332 | −507.9718 | −0.959 | O–H 0.96, O–H 1.00 | H–O 1.65, O–O 2.59 | 2.15 | 0.17 | yes |
| whole | whole | −524.2313 | −507.9718 | −0.958 | O–H 0.96, O–H 1.00 | H–O 1.65, O–O 2.58 | 2.14 | 0.10 | yes |
| whole | whole | −524.2312 | −507.9718 | −0.958 | O–H 0.96, O–H 1.00 | H–O 1.67, O–O 2.59 | 2.16 | 0.25 | yes |
| whole | whole | −524.2305 | −507.9718 | −0.957 | O–H 0.96, O–H 1.00 | H–O 1.67, O–O 2.59 | 2.17 | 0.31 | yes |
| whole | whole | −524.2293 | −507.9718 | −0.956 | O–H 0.96, O–H 1.00 | H–O 1.66, O–O 2.59 | 2.15 | 0.25 | yes |
| whole | whole | −524.2285 | −507.9718 | −0.955 | O–H 0.96, O–H 1.00 | H–O 1.66, O–O 2.59 | 2.17 | 0.22 | yes |
| whole | whole | −524.2270 | −507.9718 | −0.953 | O–H 0.96, O–H 1.00 | H–O 1.65, O–O 2.58 | 2.14 | 0.10 | yes |
| whole | whole | −524.2265 | −507.9718 | −0.953 | O–H 0.96, O–H 1.00 | H–O 1.67, O–O 2.59 | 2.18 | 0.13 | yes |
| whole | whole | −523.9372 | −507.9718 | −0.663 | O–H 0.96, O–H 0.96 | O–Ba 2.84, H–Ba 3.34 | 2.99 | 0.06 | yes |
| whole | whole | −523.9150 | −507.9718 | −0.641 | O–H 0.96, O–H 0.99 | H–O 1.68, O–O 2.64 | 2.16 | 0.26 | yes |
| split | whole | −523.7932 | −507.9718 | −0.519 | O–H 0.97, O–H 0.99 | H–O 1.76, O–O 2.74 | 1.74 | 0.20 | yes |
| whole | whole | −523.7750 | −507.9718 | −0.501 | O–H 0.96, O–H 0.97 | O–O 3.26, H–O 3.51 | 3.06 | 0.22 | yes, though still falling |
| split | split | −523.5897 | −507.9718 | −0.316 | O–H 0.96 | H–O 0.97, O–Pb 2.26 | 1.29 | 1.03 | yes |
| split | split | −523.5521 | −507.9718 | −0.278 | O–H 0.96 | H–Pb 1.98, O–Pb 2.29 | 1.54 | 1.04 | yes |
| split | split | −523.4823 | −507.9718 | −0.209 | O–H 0.96 | H–Pb 2.01, O–Pb 2.31 | 1.14 | 1.85 | yes |
| split | split | −523.3977 | −507.9718 | −0.124 | O–H 0.96 | H–Pb 1.97, O–Pb 2.23 | 1.67 | 1.00 | yes |
| split | split | −523.3270 | −507.9718 | −0.053 | O–H 0.96 | H–Pb 1.97, O–Pb 2.25 | 1.47 | 1.30 | yes |
| split | split | −523.3177 | −507.9718 | −0.044 | O–H 0.96 | H–Pb 1.98, O–Pb 2.25 | 1.44 | 1.33 | yes |
| split | split | −523.2915 | −507.9718 | −0.018 | O–H 0.96 | H–O 0.99, O–Pb 2.23 | 0.32 | 1.32 | yes |
| split | split | −523.2664 | −507.9718 | 0.007 | O–H 0.96 | H–Pb 2.00, O–Pb 2.31 | 1.54 | 1.07 | yes |
| split | split | −523.2543 | −507.9718 | 0.019 | O–H 0.96 | H–Pb 2.03, O–Pb 2.28 | 1.58 | 0.95 | yes |
| split | split | −523.2475 | −507.9718 | 0.026 | O–H 0.96 | H–Pb 2.01, O–Pb 2.23 | 1.65 | 1.44 | yes |
| split | split | −523.0649 | −507.9718 | 0.209 | O–H 0.96 | H–Pb 2.02, O–Pb 2.38 | 1.73 | 1.03 | yes |
| split | split | −523.0022 | −507.9718 | 0.272 | O–H 0.96 | H–O 0.97, O–Ba 2.31 | 1.60 | 0.96 | yes |

#### CO₂

| Started | Ended | Energy (eV) | E_slab (eV) | Adsorption energy (eV) | Its bonds (Å) | Closest contacts (Å) | Height (Å) | Face's largest move (Å) | Counts |
| --- | --- | --- | --- | --- | --- | --- | --- | --- | --- |
| whole | whole | −533.4778 | −507.9718 | −0.749 | C–O 1.16, C–O 1.17 | C–O 2.84, O–Ba 2.95 | 2.70 | 0.12 | yes |
| whole | whole | −533.4626 | −507.9718 | −0.734 | C–O 1.16, C–O 1.17 | C–O 2.84, O–Ba 2.99 | 2.66 | 0.16 | yes |
| whole | whole | −533.4530 | −507.9718 | −0.724 | C–O 1.16, C–O 1.17 | C–O 2.83, O–Ba 3.00 | 2.69 | 0.23 | yes |
| whole | whole | −533.4197 | −507.9718 | −0.691 | C–O 1.16, C–O 1.17 | O–Ba 3.07, C–O 3.70 | 3.13 | 0.30 | yes |
| whole | whole | −533.4073 | −507.9718 | −0.679 | C–O 1.16, C–O 1.17 | O–Ba 3.11, C–O 3.77 | 3.12 | 0.29 | yes |
| whole | whole | −533.4070 | −507.9718 | −0.678 | C–O 1.16, C–O 1.17 | O–Ba 3.11, C–O 3.66 | 3.16 | 0.08 | yes |
| whole | whole | −533.3499 | −507.9718 | −0.621 | C–O 1.17, C–O 1.17 | O–Pb 3.61, C–Pb 3.94 | 3.52 | 0.29 | yes |
| whole | whole | −533.3210 | −507.9718 | −0.592 | C–O 1.16, C–O 1.16 | C–O 2.96, O–O 3.15 | 2.78 | 0.28 | yes |
| whole | whole | −533.3147 | −507.9718 | −0.586 | C–O 1.17, C–O 1.17 | O–Pb 3.70, C–O 4.17 | 3.53 | 0.37 | yes |
| whole | whole | −533.3077 | −507.9718 | −0.579 | C–O 1.16, C–O 1.16 | O–Pb 3.49, C–O 3.74 | 3.20 | 0.09 | yes |
| whole | whole | −533.2907 | −507.9718 | −0.562 | C–O 1.16, C–O 1.16 | C–O 2.99, O–O 3.16 | 2.77 | 0.10 | yes |
| whole | whole | −533.2816 | −507.9718 | −0.553 | C–O 1.17, C–O 1.17 | O–O 3.55, C–O 4.14 | 3.46 | 0.28 | yes |
| whole | whole | −533.2770 | −507.9718 | −0.548 | C–O 1.16, C–O 1.16 | C–O 3.29, O–O 3.47 | 2.95 | 0.26 | yes |
| whole | whole | −533.2184 | −507.9718 | −0.490 | C–O 1.17, C–O 1.17 | O–O 3.69, C–Pb 3.93 | 3.63 | 0.12 | yes |

#### CO

| Started | Ended | Energy (eV) | E_slab (eV) | Adsorption energy (eV) | Its bonds (Å) | Closest contacts (Å) | Height (Å) | Face's largest move (Å) | Counts |
| --- | --- | --- | --- | --- | --- | --- | --- | --- | --- |
| whole | whole | −524.4430 | −507.9718 | −0.432 | O–C 1.13 | C–O 2.90, O–O 3.29 | 2.86 | 0.22 | yes |
| whole | whole | −524.4371 | −507.9718 | −0.426 | O–C 1.13 | C–O 3.12, O–O 3.57 | 2.95 | 0.28 | yes |
| whole | whole | −524.4368 | −507.9718 | −0.426 | O–C 1.13 | C–O 2.95, O–O 3.35 | 2.85 | 0.18 | yes |
| whole | whole | −524.4260 | −507.9718 | −0.415 | O–C 1.13 | C–O 3.09, O–O 3.56 | 3.05 | 0.09 | yes |
| whole | whole | −524.3825 | −507.9718 | −0.371 | O–C 1.14 | O–Ba 3.07, C–Pb 3.17 | 2.69 | 0.12 | yes |
| whole | whole | −524.3823 | −507.9718 | −0.371 | O–C 1.14 | C–O 3.04, O–Ba 3.09 | 2.71 | 0.29 | yes |
| whole | whole | −524.3784 | −507.9718 | −0.367 | O–C 1.14 | O–Ba 3.04, C–O 3.17 | 2.69 | 0.12 | yes |
| whole | whole | −524.3783 | −507.9718 | −0.367 | O–C 1.14 | O–Ba 3.05, C–O 3.14 | 2.69 | 0.19 | yes |
| whole | whole | −524.3691 | −507.9718 | −0.358 | O–C 1.14 | O–Ba 3.08, C–O 3.16 | 2.69 | 0.08 | yes |
| whole | whole | −524.3081 | −507.9718 | −0.297 | O–C 1.13 | C–Pb 3.29, O–Pb 3.73 | 3.03 | 0.29 | yes |
| whole | whole | −524.3035 | −507.9718 | −0.292 | O–C 1.13 | C–O 2.91, O–O 3.17 | 2.85 | 0.27 | yes |
| whole | whole | −524.2989 | −507.9718 | −0.288 | O–C 1.13 | C–O 3.29, O–O 3.39 | 2.87 | 0.07 | yes |
| whole | whole | −524.2954 | −507.9718 | −0.284 | O–C 1.13 | C–Pb 3.29, O–O 3.97 | 3.07 | 0.32 | yes |
| whole | whole | −524.2913 | −507.9718 | −0.280 | O–C 1.13 | C–Pb 3.27, O–Pb 3.61 | 2.88 | 0.35 | yes |

#### NH₃

| Started | Ended | Energy (eV) | E_slab (eV) | Adsorption energy (eV) | Its bonds (Å) | Closest contacts (Å) | Height (Å) | Face's largest move (Å) | Counts |
| --- | --- | --- | --- | --- | --- | --- | --- | --- | --- |
| whole | whole | −529.5552 | −507.9718 | −0.807 | N–H 1.01, N–H 1.01, N–H 1.02 | H–O 2.08, N–Ba 2.93 | 2.56 | 0.08 | yes |
| whole | whole | −529.5542 | −507.9718 | −0.806 | N–H 1.01, N–H 1.01, N–H 1.02 | H–O 2.06, N–Ba 2.94 | 2.56 | 0.23 | yes |
| whole | whole | −529.5514 | −507.9718 | −0.803 | N–H 1.01, N–H 1.01, N–H 1.02 | H–O 2.06, N–Ba 2.94 | 2.60 | 0.30 | yes |
| whole | whole | −529.5162 | −507.9718 | −0.768 | N–H 1.01, N–H 1.02, N–H 1.02 | H–O 2.66, N–Ba 2.93 | 2.68 | 0.27 | yes |
| whole | whole | −529.4841 | −507.9718 | −0.735 | N–H 1.01, N–H 1.01, N–H 1.02 | N–Ba 2.97, H–O 3.35 | 3.02 | 0.09 | yes |
| whole | whole | −529.2889 | −507.9718 | −0.540 | N–H 1.01, N–H 1.01, N–H 1.02 | H–O 2.16, N–Pb 2.80 | 2.62 | 0.38 | yes |
| whole | whole | −529.2846 | −507.9718 | −0.536 | N–H 1.01, N–H 1.01, N–H 1.02 | H–O 2.19, N–Pb 2.82 | 2.60 | 0.41 | yes |
| whole | whole | −529.2506 | −507.9718 | −0.502 | N–H 1.01, N–H 1.01, N–H 1.02 | H–O 2.09, N–Pb 2.87 | 2.57 | 0.21 | yes |
| whole | whole | −529.2363 | −507.9718 | −0.488 | N–H 1.01, N–H 1.01, N–H 1.02 | H–O 2.16, N–Pb 2.86 | 2.66 | 0.29 | yes |
| whole | whole | −529.1863 | −507.9718 | −0.438 | N–H 1.01, N–H 1.02, N–H 1.02 | H–O 2.38, N–Pb 2.96 | 2.35 | 0.15 | yes |
| whole | whole | −529.1824 | −507.9718 | −0.434 | N–H 1.01, N–H 1.01, N–H 1.02 | H–O 1.93, N–O 2.94 | 2.55 | 0.25 | yes |
| whole | whole | −529.1721 | −507.9718 | −0.424 | N–H 1.01, N–H 1.01, N–H 1.01 | N–Pb 2.97, H–O 3.35 | 3.13 | 0.22 | yes |
| whole | whole | −529.0947 | −507.9718 | −0.346 | N–H 1.01, N–H 1.01, N–H 1.02 | H–O 1.96, N–O 2.96 | 2.70 | 0.23 | yes |
| whole | whole | −529.0930 | −507.9718 | −0.344 | N–H 1.01, N–H 1.01, N–H 1.02 | H–O 1.94, N–O 2.95 | 2.62 | 0.12 | yes |

For the most strongly bound try, H₂O, E = −524.2367 − (−507.9718) − (−15.3019) = −0.963 eV. The whole search took 4 minutes on a machine with 60 CPU cores.

### The check in DFT

These lowest tries are run as they are in r²SCAN+rVV10+U, with a dipole correction, a 600 eV cutoff and a 5×5×1 mesh. Forces remain, since DFT relaxes nothing here and the held atoms never moved. Some spins start up and the others down. No other order or filling of the orbitals was tried in the slabs. U is 0.6 eV on Mo, as calculated for this crystal. The crystal's cell and atoms were relaxed without U, and are kept. For the clean slab VASP printed:

```
       N       E                     dE             d eps       ncg     rms          rms(c)
DAV:   1    -0.131105994200E+04   -0.13111E+04   -0.34694E+02 30720   0.795E+01    0.760E+01
DAV:   2    -0.168559175595E+04   -0.37453E+03   -0.40436E+03 31560   0.122E+02    0.126E+02
DAV:   3    -0.108404442049E+04    0.60155E+03   -0.14673E+03 30945   0.129E+02    0.475E+01
DAV:   4    -0.106967986699E+04    0.14365E+02   -0.34015E+02 30825   0.412E+01    0.324E+01
DAV:   5    -0.107096902213E+04   -0.12892E+01   -0.67700E+01 30750   0.179E+01    0.290E+01
DAV:   6    -0.106713893192E+04    0.38301E+01   -0.16036E+01 32760   0.920E+00    0.229E+01
DAV:   7    -0.106690269292E+04    0.23624E+00   -0.11998E+01 32160   0.634E+00    0.211E+01
DAV:   8    -0.106470447464E+04    0.21982E+01   -0.88692E+00 31095   0.706E+00    0.165E+01
DAV:   9    -0.106452312677E+04    0.18135E+00   -0.42535E+00 31485   0.427E+00    0.142E+01
DAV:  10    -0.106423942462E+04    0.28370E+00   -0.28208E+00 30870   0.406E+00    0.116E+01
DAV:  11    -0.106238448840E+04    0.18549E+01   -0.45625E+00 30720   0.786E+00    0.684E+00
DAV:  12    -0.106214730932E+04    0.23718E+00   -0.17584E+00 31215   0.400E+00    0.493E+00
DAV:  13    -0.106229101518E+04   -0.14371E+00   -0.29431E-01 30630   0.162E+00    0.457E+00
DAV:  14    -0.106237158384E+04   -0.80569E-01   -0.11673E-01 31140   0.101E+00    0.430E+00
DAV:  15    -0.106260978460E+04   -0.23820E+00   -0.41557E-01 29010   0.193E+00    0.356E+00
DAV:  16    -0.106268198462E+04   -0.72200E-01   -0.29005E-01 30690   0.160E+00    0.273E+00
DAV:  17    -0.106272310109E+04   -0.41116E-01   -0.24131E-01 31470   0.126E+00    0.208E+00
DAV:  18    -0.106276891498E+04   -0.45814E-01   -0.12500E-01 31035   0.951E-01    0.205E+00
DAV:  19    -0.106273260270E+04    0.36312E-01   -0.30705E-02 28200   0.483E-01    0.195E+00
DAV:  20    -0.106269235635E+04    0.40246E-01   -0.78531E-02 30060   0.439E-01    0.167E+00
DAV:  21    -0.106270054818E+04   -0.81918E-02   -0.12640E-01 27900   0.440E-01    0.145E+00
DAV:  22    -0.106272521389E+04   -0.24666E-01   -0.29628E-02 29550   0.367E-01    0.145E+00
DAV:  23    -0.106272516213E+04    0.51759E-04   -0.34791E-03 28605   0.171E-01    0.146E+00
DAV:  24    -0.106271952996E+04    0.56322E-02   -0.17449E-03 24750   0.969E-02    0.148E+00
DAV:  25    -0.106268036857E+04    0.39161E-01   -0.10812E-01 25965   0.427E-01    0.157E+00
DAV:  26    -0.106268545892E+04   -0.50903E-02   -0.25750E-02 30210   0.331E-01    0.131E+00
DAV:  27    -0.106271772380E+04   -0.32265E-01   -0.11184E-01 25845   0.586E-01    0.106E+00
DAV:  28    -0.106272050926E+04   -0.27855E-02   -0.13521E-02 29130   0.306E-01    0.109E+00
DAV:  29    -0.106270875828E+04    0.11751E-01   -0.80504E-03 25650   0.174E-01    0.106E+00
DAV:  30    -0.106269728907E+04    0.11469E-01   -0.17578E-02 25005   0.157E-01    0.100E+00
DAV:  31    -0.106269983945E+04   -0.25504E-02   -0.26687E-02 26310   0.223E-01    0.908E-01
DAV:  32    -0.106273296329E+04   -0.33124E-01   -0.11058E-01 24300   0.464E-01    0.858E-01
DAV:  33    -0.106273332941E+04   -0.36612E-03   -0.76102E-03 28365   0.263E-01    0.869E-01
DAV:  34    -0.106273115388E+04    0.21755E-02   -0.11584E-03 25185   0.109E-01    0.880E-01
DAV:  35    -0.106273009329E+04    0.10606E-02   -0.25451E-04 16230   0.496E-02    0.880E-01
DAV:  36    -0.106271981726E+04    0.10276E-01   -0.21779E-02 24105   0.243E-01    0.868E-01
DAV:  37    -0.106271078833E+04    0.90289E-02   -0.13819E-01 25995   0.517E-01    0.790E-01
DAV:  38    -0.106270534913E+04    0.54392E-02   -0.56883E-02 30150   0.405E-01    0.835E-01
DAV:  39    -0.106271000410E+04   -0.46550E-02   -0.91371E-03 25635   0.229E-01    0.780E-01
DAV:  40    -0.106271324884E+04   -0.32447E-02   -0.80113E-03 24690   0.148E-01    0.774E-01
DAV:  41    -0.106270412399E+04    0.91249E-02   -0.20126E-02 25080   0.262E-01    0.102E+00
DAV:  42    -0.106271560648E+04   -0.11482E-01   -0.33874E-02 24135   0.358E-01    0.650E-01
DAV:  43    -0.106272128115E+04   -0.56747E-02   -0.23863E-02 27990   0.281E-01    0.511E-01
DAV:  44    -0.106272221323E+04   -0.93209E-03   -0.66723E-03 26325   0.179E-01    0.527E-01
DAV:  45    -0.106272048207E+04    0.17312E-02   -0.19229E-03 22935   0.923E-02    0.532E-01
DAV:  46    -0.106271810344E+04    0.23786E-02   -0.77070E-03 19485   0.101E-01    0.496E-01
DAV:  47    -0.106271738705E+04    0.71639E-03   -0.33472E-02 23310   0.233E-01    0.380E-01
DAV:  48    -0.106271789083E+04   -0.50378E-03   -0.15631E-02 28035   0.206E-01    0.361E-01
DAV:  49    -0.106271919642E+04   -0.13056E-02   -0.10997E-02 27540   0.186E-01    0.304E-01
DAV:  50    -0.106272016956E+04   -0.97313E-03   -0.27504E-03 26475   0.109E-01    0.310E-01
DAV:  51    -0.106272153599E+04   -0.13664E-02   -0.23079E-03 22635   0.735E-02    0.302E-01
DAV:  52    -0.106272042670E+04    0.11093E-02   -0.28474E-03 19770   0.892E-02    0.281E-01
DAV:  53    -0.106271942966E+04    0.99704E-03   -0.15398E-03 19230   0.611E-02    0.276E-01
DAV:  54    -0.106271637382E+04    0.30558E-02   -0.22225E-02 21135   0.153E-01    0.249E-01
DAV:  55    -0.106271666286E+04   -0.28903E-03   -0.29920E-03 25620   0.112E-01    0.223E-01
DAV:  56    -0.106271712345E+04   -0.46059E-03   -0.29089E-03 21825   0.851E-02    0.214E-01
DAV:  57    -0.106271840834E+04   -0.12849E-02   -0.11531E-02 24135   0.128E-01    0.229E-01
DAV:  58    -0.106271962095E+04   -0.12126E-02   -0.29462E-03 27165   0.982E-02    0.263E-01
DAV:  59    -0.106271892053E+04    0.70042E-03   -0.90836E-04 19440   0.701E-02    0.243E-01
DAV:  60    -0.106271802014E+04    0.90039E-03   -0.30091E-03 19305   0.635E-02    0.212E-01
DAV:  61    -0.106271776816E+04    0.25197E-03   -0.10960E-03 18720   0.572E-02    0.198E-01
DAV:  62    -0.106271695906E+04    0.80910E-03   -0.15660E-03 20010   0.636E-02    0.178E-01
DAV:  63    -0.106271659670E+04    0.36236E-03   -0.89790E-04 20160   0.507E-02    0.169E-01
DAV:  64    -0.106271640386E+04    0.19284E-03   -0.30047E-04 15240   0.369E-02    0.168E-01
DAV:  65    -0.106271611997E+04    0.28389E-03   -0.30619E-04 15795   0.352E-02    0.165E-01
DAV:  66    -0.106271556606E+04    0.55391E-03   -0.17850E-03 21720   0.593E-02    0.166E-01
DAV:  67    -0.106271514275E+04    0.42331E-03   -0.64573E-04 20370   0.469E-02    0.168E-01
DAV:  68    -0.106271523016E+04   -0.87404E-04   -0.10195E-04 12885   0.369E-02    0.169E-01
DAV:  69    -0.106271622440E+04   -0.99424E-03   -0.15340E-03 18360   0.664E-02    0.179E-01
DAV:  70    -0.106271820846E+04   -0.19841E-02   -0.36472E-03 23190   0.922E-02    0.200E-01
DAV:  71    -0.106271827000E+04   -0.61532E-04   -0.37382E-04 20190   0.572E-02    0.201E-01
DAV:  72    -0.106271742383E+04    0.84617E-03   -0.64876E-04 15495   0.550E-02    0.179E-01
DAV:  73    -0.106271769229E+04   -0.26846E-03   -0.16304E-04 13560   0.389E-02    0.179E-01
DAV:  74    -0.106271772199E+04   -0.29701E-04   -0.32642E-05 11925   0.247E-02
   1 F= -.10627177E+04 E0= -.10626764E+04  d E =-.827310E-01  mag=     3.8149

  FREE ENERGIE OF THE ION-ELECTRON SYSTEM (eV)
  ---------------------------------------------------
  free  energy   TOTEN  =     -1062.71772199 eV

  energy  without entropy=    -1062.63499099  energy(sigma->0) =    -1062.67635649

 dipolmoment           0.000000      0.000000     -0.121446 electrons x Angstroem
```

With H₂O:

```
       N       E                     dE             d eps       ncg     rms          rms(c)
DAV:   1    -0.175140325084E+04   -0.17514E+04   -0.40970E+02 31125   0.136E+02    0.113E+02
DAV:   2    -0.227075117011E+04   -0.51935E+03   -0.12922E+04 31500   0.213E+02    0.238E+02
DAV:   3    -0.115767102699E+04    0.11131E+04   -0.39641E+03 31665   0.248E+02    0.698E+01
DAV:   4    -0.107139623089E+04    0.86275E+02   -0.74067E+02 31260   0.766E+01    0.499E+01
DAV:   5    -0.108245969861E+04   -0.11063E+02   -0.32032E+02 30975   0.431E+01    0.353E+01
DAV:   6    -0.109262134777E+04   -0.10162E+02   -0.12208E+02 31560   0.214E+01    0.343E+01
DAV:   7    -0.109239513772E+04    0.22621E+00   -0.38264E+01 32670   0.123E+01    0.324E+01
DAV:   8    -0.109044654871E+04    0.19486E+01   -0.16212E+01 31170   0.102E+01    0.288E+01
DAV:   9    -0.108739445942E+04    0.30521E+01   -0.77050E+00 32340   0.673E+00    0.242E+01
DAV:  10    -0.108516582359E+04    0.22286E+01   -0.38599E+00 32235   0.544E+00    0.201E+01
DAV:  11    -0.108172797760E+04    0.34378E+01   -0.55043E+00 31965   0.726E+00    0.144E+01
DAV:  12    -0.107924535525E+04    0.24826E+01   -0.39385E+00 32205   0.765E+00    0.945E+00
DAV:  13    -0.107891266555E+04    0.33269E+00   -0.17613E+00 30945   0.344E+00    0.845E+00
DAV:  14    -0.107897660749E+04   -0.63942E-01   -0.20342E-01 29355   0.142E+00    0.847E+00
DAV:  15    -0.107893773318E+04    0.38874E-01   -0.42103E-02 32985   0.527E-01    0.847E+00
DAV:  16    -0.107887509464E+04    0.62639E-01   -0.41752E-01 30165   0.120E+00    0.811E+00
DAV:  17    -0.107911178205E+04   -0.23669E+00   -0.41319E-01 30585   0.189E+00    0.747E+00
DAV:  18    -0.107910153355E+04    0.10248E-01   -0.65190E-01 29610   0.163E+00    0.655E+00
DAV:  19    -0.107932848742E+04   -0.22695E+00   -0.10238E+00 30570   0.259E+00    0.510E+00
DAV:  20    -0.107939792861E+04   -0.69441E-01   -0.28317E-01 31770   0.170E+00    0.451E+00
DAV:  21    -0.107943353997E+04   -0.35611E-01   -0.24453E-01 30000   0.114E+00    0.385E+00
DAV:  22    -0.107944120174E+04   -0.76618E-02   -0.64449E-02 30990   0.779E-01    0.344E+00
DAV:  23    -0.107944916884E+04   -0.79671E-02   -0.12379E-01 30435   0.978E-01    0.284E+00
DAV:  24    -0.107945378624E+04   -0.46174E-02   -0.65147E-02 30210   0.895E-01    0.233E+00
DAV:  25    -0.107946608406E+04   -0.12298E-01   -0.27105E-02 31500   0.461E-01    0.216E+00
DAV:  26    -0.107949064518E+04   -0.24561E-01   -0.24060E-02 30810   0.345E-01    0.199E+00
DAV:  27    -0.107953560934E+04   -0.44964E-01   -0.91075E-02 29715   0.735E-01    0.158E+00
DAV:  28    -0.107954117933E+04   -0.55700E-02   -0.14962E-01 27330   0.991E-01    0.970E-01
DAV:  29    -0.107953753928E+04    0.36401E-02   -0.34549E-02 28965   0.766E-01    0.782E-01
DAV:  30    -0.107953412705E+04    0.34122E-02   -0.94803E-03 31470   0.320E-01    0.692E-01
DAV:  31    -0.107952867789E+04    0.54492E-02   -0.48005E-03 29520   0.257E-01    0.567E-01
DAV:  32    -0.107952229414E+04    0.63838E-02   -0.96550E-03 29460   0.321E-01    0.356E-01
DAV:  33    -0.107952214441E+04    0.14973E-03   -0.26699E-03 30270   0.181E-01    0.299E-01
DAV:  34    -0.107952217131E+04   -0.26903E-04   -0.14450E-03 26505   0.137E-01    0.239E-01
DAV:  35    -0.107952259473E+04   -0.42342E-03   -0.11204E-03 26295   0.101E-01    0.242E-01
DAV:  36    -0.107952333506E+04   -0.74033E-03   -0.90402E-04 24555   0.923E-02    0.199E-01
DAV:  37    -0.107952374193E+04   -0.40687E-03   -0.75718E-04 26910   0.835E-02    0.132E-01
DAV:  38    -0.107952383206E+04   -0.90123E-04   -0.42488E-04 21075   0.693E-02    0.968E-02
DAV:  39    -0.107952419311E+04   -0.36106E-03   -0.76831E-04 25770   0.825E-02    0.808E-02
DAV:  40    -0.107952542708E+04   -0.12340E-02   -0.57119E-04 22755   0.658E-02    0.102E-01
DAV:  41    -0.107952710321E+04   -0.16761E-02   -0.34190E-04 20580   0.641E-02    0.966E-02
DAV:  42    -0.107952920786E+04   -0.21046E-02   -0.31013E-04 19650   0.578E-02    0.716E-02
DAV:  43    -0.107953120533E+04   -0.19975E-02   -0.24853E-04 18915   0.528E-02    0.695E-02
DAV:  44    -0.107953304723E+04   -0.18419E-02   -0.23734E-04 18450   0.593E-02    0.579E-02
DAV:  45    -0.107953402856E+04   -0.98132E-03   -0.14492E-04 15915   0.472E-02    0.534E-02
DAV:  46    -0.107953450355E+04   -0.47499E-03   -0.75925E-05 14370   0.436E-02    0.449E-02
DAV:  47    -0.107953496258E+04   -0.45903E-03   -0.23211E-04 18180   0.512E-02    0.365E-02
DAV:  48    -0.107953517147E+04   -0.20889E-03   -0.61062E-05 13590   0.443E-02    0.229E-02
DAV:  49    -0.107953540766E+04   -0.23620E-03   -0.53826E-05 13815   0.330E-02    0.117E-02
DAV:  50    -0.107953555528E+04   -0.14761E-03   -0.41892E-05 13335   0.327E-02    0.104E-02
DAV:  51    -0.107953564925E+04   -0.93970E-04   -0.28888E-05 13005   0.275E-02    0.711E-03
DAV:  52    -0.107953570250E+04   -0.53253E-04   -0.24646E-05 12765   0.245E-02
   1 F= -.10795357E+04 E0= -.10794890E+04  d E =-.933562E-01  mag=     9.8105

  FREE ENERGIE OF THE ION-ELECTRON SYSTEM (eV)
  ---------------------------------------------------
  free  energy   TOTEN  =     -1079.53570250 eV

  energy  without entropy=    -1079.44234631  energy(sigma->0) =    -1079.48902440

 dipolmoment           0.000000      0.000000     -0.332599 electrons x Angstroem

 POSITION                                       TOTAL-FORCE (eV/Angst)
 -----------------------------------------------------------------------------------
      2.53024      2.36395     21.45168         0.022711      0.011848     -0.071047
      2.33842      2.30044     19.88055        -0.040784     -0.029349     -0.239629
      5.86676      3.99422      8.30576         0.045805     -0.000185     -0.216577
      2.11806      3.99422      8.30576        -0.045308     -0.000932     -0.216684
      0.00000      5.88211      7.93881        -0.000033      0.159871     -0.040994
      0.00000      2.10633      7.93881         0.000641     -0.159852     -0.042523
      3.99241      6.09051      8.34009         0.000016     -0.052105     -0.119197
      3.99241      1.89792      8.34009        -0.000728      0.052183     -0.118084
      6.06973      0.00000      7.88216        -0.073761      0.000065      0.030957
      1.91509      0.00000      7.88216         0.073391      0.000942      0.032189
      6.13094      1.79682     10.13242        -0.276773      0.236647     -0.529821
      6.13094      6.19161     10.13242        -0.276898     -0.236114     -0.525975
      1.85388      6.19161     10.13242         0.276560     -0.236523     -0.526146
      1.85388      1.79682     10.13242         0.276539      0.236846     -0.524387
      5.98895      0.00000     12.18796        -0.020150     -0.002648      0.226215
      1.99587      0.00000     12.18796         0.018948      0.003310      0.224736
      3.99241      5.97723     12.20122         0.004134      0.293263     -0.156734
      3.99241      2.01120     12.20122        -0.000640     -0.296286     -0.160207
      0.00000      5.98978     12.22626        -0.003713      0.018036      0.075066
      0.00000      1.99865     12.22626         0.000190     -0.015175      0.077634
      5.97178      3.99422     12.23733         0.326213      0.001497     -0.201292
      2.01305      3.99422     12.23733        -0.325282     -0.002062     -0.203344
      5.98472      2.04234     14.20721        -0.108323     -0.137821      0.748184
      5.98472      5.94609     14.20721        -0.053469      0.145880      0.741368
      2.00010      5.94609     14.20721         0.053133      0.141600      0.751619
      2.00010      2.04234     14.20721         0.105997     -0.125500      0.723264
      5.45779      3.99422     16.20528         0.394031      0.081704      0.058972
      2.52703      3.99422     16.20528        -0.351878      0.156390      0.155844
      3.99241      6.46104     16.42071         0.013497     -0.218686     -0.076173
      3.99241      1.52740     16.42071         0.074446      0.245042     -0.164965
      0.00000      5.41979     16.27704        -0.002011      0.177350      0.035803
      0.00000      2.56864     16.27704        -0.078366     -0.404980      0.069514
      6.44628      0.00000     16.43512        -0.118717      0.058218     -0.078584
      1.53854      0.00000     16.43512         0.101119      0.033703     -0.001409
      6.05659      2.11134     18.28778        -0.019896     -0.270412     -0.729235
      6.05659      5.87710     18.28778         0.116348     -0.148484     -0.440262
      1.92824      5.87710     18.28778        -0.049933     -0.218053     -0.489868
      1.92824      2.11134     18.28778        -0.065759     -0.265962     -0.071106
      2.88482      2.68570     20.62024        -0.022496      0.004047      0.250803
      3.99241      0.00000     10.15040         0.000083      0.001664     -0.104032
      0.00000      0.00000     10.20755         0.000248      0.000172     -0.117423
      3.99241      3.99422     14.19491        -0.008280     -0.003554     -0.477603
      0.00000      3.99422     14.24322         0.008028     -0.060600     -0.450132
      6.01867      1.94158      8.13460         0.293138     -0.122307      1.287135
      6.01867      6.04685      8.13460         0.293227      0.122707      1.286653
      1.96615      6.04685      8.13460        -0.292935      0.122282      1.286380
      1.96615      1.94158      8.13460        -0.293116     -0.121911      1.285837
      5.98940      1.99753     12.21859        -0.226029      0.320727     -0.479631
      5.98940      5.99090     12.21859        -0.224732     -0.321022     -0.480573
      1.99542      5.99090     12.21859         0.224787     -0.321321     -0.487928
      1.99542      1.99753     12.21859         0.227467      0.321728     -0.431788
      5.99846      2.06088     16.32772         0.115113      0.448371      0.344177
      5.99846      5.92756     16.32772        -0.195751      0.074959      0.118627
      1.98636      5.92756     16.32772         0.228720      0.148842      0.157043
      1.98636      2.06088     16.32772        -0.113922      0.283872     -0.287472
      0.00000      3.99422     10.11721         0.000043     -0.001024     -0.140846
      3.99241      0.00000     14.22872        -0.017364     -0.015368     -0.097510
      0.00000      0.00000     14.23998         0.019090      0.035010     -0.037041
      4.03763      4.03194     18.49175         0.032610      0.019407     -0.158235
      3.99241      3.99422      9.83802        -0.000659     -0.000060     -0.232285
      3.97148      0.01797     18.12590         0.026946     -0.031154      0.099897
      7.94189      0.27632     18.22423        -0.006678     -0.062841     -0.004266
      0.03366      4.27569     18.32968        -0.058834     -0.075891     -0.136912
 -----------------------------------------------------------------------------------
    total drift:                                0.002148      0.000751      0.047486
```

For H₂O alone:

```
  FREE ENERGIE OF THE ION-ELECTRON SYSTEM (eV)
  ---------------------------------------------------
  free  energy   TOTEN  =       -15.06444121 eV

  energy  without entropy=      -15.06444121  energy(sigma->0) =      -15.06444121
```

So E = −1079.4890 − (−1062.6764) − (−15.0644) = −1.748 eV, against PET-MAD's −0.963. The largest force on the molecule's atoms is 0.25 eV/Å.

With NH₃:

```
       N       E                     dE             d eps       ncg     rms          rms(c)
DAV:   1    -0.108499963181E+04   -0.10850E+04   -0.15535E+00 30135   0.381E+00    0.535E+00
DAV:   2    -0.108504961277E+04   -0.49981E-01   -0.54130E+00 29865   0.673E+00    0.828E+00
DAV:   3    -0.108438189915E+04    0.66771E+00   -0.35399E+00 29685   0.432E+00    0.137E+00
DAV:   4    -0.108451121572E+04   -0.12932E+00   -0.10405E-01 26400   0.918E-01    0.763E-01
DAV:   5    -0.108451855855E+04   -0.73428E-02   -0.14536E-02 32115   0.430E-01    0.664E-01
DAV:   6    -0.108452300403E+04   -0.44455E-02   -0.85168E-03 30900   0.207E-01    0.697E-01
DAV:   7    -0.108452278665E+04    0.21738E-03   -0.10720E-03 26820   0.104E-01    0.693E-01
DAV:   8    -0.108452321946E+04   -0.43281E-03   -0.16759E-04 17220   0.568E-02    0.696E-01
DAV:   9    -0.108452657491E+04   -0.33555E-02   -0.28033E-03 27015   0.140E-01    0.745E-01
DAV:  10    -0.108451270317E+04    0.13872E-01   -0.29473E-02 25860   0.323E-01    0.586E-01
DAV:  11    -0.108451073610E+04    0.19671E-02   -0.22258E-02 29985   0.383E-01    0.504E-01
DAV:  12    -0.108450738660E+04    0.33495E-02   -0.22167E-02 30570   0.335E-01    0.551E-01
DAV:  13    -0.108450953529E+04   -0.21487E-02   -0.30387E-03 24810   0.153E-01    0.560E-01
DAV:  14    -0.108450954599E+04   -0.10693E-04   -0.20425E-04 18720   0.466E-02
   1 F= -.10845095E+04 E0= -.10844810E+04  d E =-.571343E-01  mag=     3.6118

  FREE ENERGIE OF THE ION-ELECTRON SYSTEM (eV)
  ---------------------------------------------------
  free  energy   TOTEN  =     -1084.50954599 eV

  energy  without entropy=    -1084.45241171  energy(sigma->0) =    -1084.48097885

 dipolmoment           0.000000      0.000000     -0.467115 electrons x Angstroem

 POSITION                                       TOTAL-FORCE (eV/Angst)
 -----------------------------------------------------------------------------------
      3.82596      1.88965     21.26222         0.024896     -0.018902     -0.036035
      2.67729      2.93909     21.71643        -0.038812      0.018507     -0.000793
      2.53545      2.14970     20.27996         0.002219      0.040916     -0.106497
      3.19865      2.60641     20.91345        -0.021158     -0.053386      0.141544
      5.86676      3.99422      8.30576         0.219639     -0.225185     -0.339362
      2.11806      3.99422      8.30576        -0.021390      0.060546     -0.131602
      0.00000      5.88211      7.93881         0.126841      0.246486      0.194095
      0.00000      2.10633      7.93881        -0.678456     -0.288753      0.179965
      3.99241      6.09051      8.34009        -0.087295     -0.058778     -0.165834
      3.99241      1.89792      8.34009         0.387536     -0.094687     -0.482184
      6.06973      0.00000      7.88216        -0.158654      0.513621      0.406292
      1.91509      0.00000      7.88216         0.051322     -0.141103      0.385569
      6.13094      1.79682     10.13242        -0.134792      0.139555     -0.726404
      6.13094      6.19161     10.13242        -0.203339     -0.108364     -0.209719
      1.85388      6.19161     10.13242         0.129536     -0.048058      0.417966
      1.85388      1.79682     10.13242         0.157764      0.152163     -0.246783
      5.98895      0.00000     12.18796        -0.025450     -0.114260      0.240870
      1.99587      0.00000     12.18796         0.031769      0.047257      0.276058
      3.99241      5.97723     12.20122        -0.033501      0.288266     -0.131040
      3.99241      2.01120     12.20122        -0.080949     -0.291442     -0.147222
      0.00000      5.98978     12.22626        -0.023613      0.006207      0.130635
      0.00000      1.99865     12.22626         0.112962     -0.014805      0.092707
      5.97178      3.99422     12.23733         0.318848      0.097016     -0.188041
      2.01305      3.99422     12.23733        -0.314829      0.005156     -0.183545
      5.98472      2.04234     14.20721        -0.046568     -0.188339      0.603654
      5.98472      5.94609     14.20721        -0.073107      0.142703      0.767217
      2.00010      5.94609     14.20721         0.051543      0.180677      0.596375
      2.00010      2.04234     14.20721         0.088373     -0.136926      0.756246
      5.45779      3.99422     16.20528         0.412696      0.011695      0.043475
      2.52703      3.99422     16.20528        -0.385804      0.033691      0.088772
      3.99241      6.46104     16.42071         0.017071     -0.206249     -0.165525
      3.99241      1.52740     16.42071         0.026554      0.210189     -0.205741
      0.00000      5.41979     16.27704         0.004283      0.182856      0.009254
      0.00000      2.56864     16.27704        -0.014357     -0.222826      0.033480
      6.44628      0.00000     16.43512        -0.094273      0.016447     -0.039107
      1.53854      0.00000     16.43512         0.064696      0.014750     -0.069734
      6.05659      2.11134     18.28778        -0.011727     -0.096430     -0.665881
      6.05659      5.87710     18.28778         0.035548     -0.014453     -0.549369
      1.92824      5.87710     18.28778        -0.041146     -0.058053     -0.588636
      1.92824      2.11134     18.28778        -0.051558     -0.122372     -0.425319
      3.99241      0.00000     10.15040        -0.089596     -0.113640     -0.190786
      0.00000      0.00000     10.20755         0.082740     -0.090198     -0.261041
      3.99241      3.99422     14.19491         0.010327     -0.012065     -0.488983
      0.00000      3.99422     14.24322        -0.004383     -0.020605     -0.505043
      6.01867      1.94158      8.13460         0.505022     -0.244669      1.462216
      6.01867      6.04685      8.13460         0.191277     -0.088448      0.942145
      1.96615      6.04685      8.13460        -0.193716     -0.085297      0.212366
      1.96615      1.94158      8.13460        -0.151113      0.137315      1.006346
      5.98940      1.99753     12.21859        -0.371619      0.484972     -0.368444
      5.98940      5.99090     12.21859        -0.196444     -0.300062     -0.642259
      1.99542      5.99090     12.21859         0.308561     -0.451283     -0.522714
      1.99542      1.99753     12.21859         0.188668      0.319844     -0.613897
      5.99846      2.06088     16.32772        -0.006876      0.232919      0.446545
      5.99846      5.92756     16.32772        -0.070544     -0.079560      0.213555
      1.98636      5.92756     16.32772         0.102741     -0.017019      0.388651
      1.98636      2.06088     16.32772         0.049500      0.150343      0.210125
      0.00000      3.99422     10.11721         0.096372      0.114548     -0.255157
      3.99241      0.00000     14.22872        -0.008938     -0.001372     -0.122090
      0.00000      0.00000     14.23998        -0.000607      0.015364     -0.084615
      4.01061      4.03223     18.48556         0.001785      0.002413     -0.154023
      3.99241      3.99422      9.83802        -0.160697      0.162769     -0.295564
      4.02069      0.00468     18.11382         0.005903      0.002721      0.152840
      0.00330      0.06631     18.21515        -0.003372     -0.012264      0.010409
      0.00627      4.06154     18.26583        -0.008310     -0.012059     -0.100381
 -----------------------------------------------------------------------------------
    total drift:                               -0.016724      0.018835      0.041823
```

For NH₃ alone:

```
  FREE ENERGIE OF THE ION-ELECTRON SYSTEM (eV)
  ---------------------------------------------------
  free  energy   TOTEN  =       -20.19720939 eV

  energy  without entropy=      -20.19720939  energy(sigma->0) =      -20.19720939
```

So E = −1084.4810 − (−1062.6764) − (−20.1972) = −1.607 eV, against PET-MAD's −0.807. The largest force on the molecule's atoms is 0.15 eV/Å.

With CO₂:

```
       N       E                     dE             d eps       ncg     rms          rms(c)
DAV:   1    -0.181716518800E+04   -0.18172E+04   -0.66536E+02 30795   0.145E+02    0.113E+02
DAV:   2    -0.196380892803E+04   -0.14664E+03   -0.90656E+03 31545   0.209E+02    0.209E+02
DAV:   3    -0.115435137234E+04    0.80946E+03   -0.33947E+03 32265   0.214E+02    0.641E+01
DAV:   4    -0.109374035883E+04    0.60611E+02   -0.68825E+02 30660   0.695E+01    0.462E+01
DAV:   5    -0.110259373559E+04   -0.88534E+01   -0.24222E+02 30600   0.376E+01    0.371E+01
DAV:   6    -0.110759758313E+04   -0.50038E+01   -0.86904E+01 32310   0.175E+01    0.369E+01
DAV:   7    -0.110025484704E+04    0.73427E+01   -0.27217E+01 32415   0.123E+01    0.308E+01
DAV:   8    -0.109589135161E+04    0.43635E+01   -0.17606E+01 31590   0.108E+01    0.252E+01
DAV:   9    -0.109367226171E+04    0.22191E+01   -0.82293E+00 31995   0.681E+00    0.215E+01
DAV:  10    -0.109265013362E+04    0.10221E+01   -0.33789E+00 30885   0.439E+00    0.191E+01
DAV:  11    -0.109221535922E+04    0.43477E+00   -0.11004E+00 31515   0.230E+00    0.182E+01
DAV:  12    -0.109215589922E+04    0.59460E-01   -0.16224E+00 29490   0.366E+00    0.164E+01
DAV:  13    -0.108997286826E+04    0.21830E+01   -0.43122E+00 30045   0.673E+00    0.117E+01
DAV:  14    -0.108761905944E+04    0.23538E+01   -0.52184E+00 31275   0.798E+00    0.795E+00
DAV:  15    -0.108806055127E+04   -0.44149E+00   -0.13243E+00 26655   0.351E+00    0.701E+00
DAV:  16    -0.108805549066E+04    0.50606E-02   -0.12140E-01 30855   0.121E+00    0.713E+00
DAV:  17    -0.108812819808E+04   -0.72707E-01   -0.49993E-02 31470   0.736E-01    0.702E+00
DAV:  18    -0.108826179508E+04   -0.13360E+00   -0.13905E-01 30195   0.105E+00    0.689E+00
DAV:  19    -0.108842791491E+04   -0.16612E+00   -0.15432E-01 30750   0.105E+00    0.679E+00
DAV:  20    -0.108856437826E+04   -0.13646E+00   -0.27008E-01 30225   0.137E+00    0.639E+00
DAV:  21    -0.108871722439E+04   -0.15285E+00   -0.24379E-01 29415   0.113E+00    0.614E+00
DAV:  22    -0.108875827378E+04   -0.41049E-01   -0.96254E-02 31545   0.766E-01    0.597E+00
DAV:  23    -0.108888703506E+04   -0.12876E+00   -0.29441E-01 28095   0.117E+00    0.556E+00
DAV:  24    -0.108908739276E+04   -0.20036E+00   -0.68190E-01 29340   0.190E+00    0.510E+00
DAV:  25    -0.108912969352E+04   -0.42301E-01   -0.22626E-01 31935   0.134E+00    0.489E+00
DAV:  26    -0.108913755113E+04   -0.78576E-02   -0.99805E-02 29955   0.956E-01    0.461E+00
DAV:  27    -0.108913096663E+04    0.65845E-02   -0.11852E-01 27810   0.963E-01    0.422E+00
DAV:  28    -0.108915629599E+04   -0.25329E-01   -0.39811E-02 31380   0.529E-01    0.399E+00
DAV:  29    -0.108919549700E+04   -0.39201E-01   -0.33567E-02 30060   0.405E-01    0.380E+00
DAV:  30    -0.108922132970E+04   -0.25833E-01   -0.19969E-02 30765   0.279E-01    0.364E+00
DAV:  31    -0.108927086489E+04   -0.49535E-01   -0.55190E-02 27390   0.412E-01    0.338E+00
DAV:  32    -0.108931045598E+04   -0.39591E-01   -0.75276E-02 30585   0.700E-01    0.315E+00
DAV:  33    -0.108933675545E+04   -0.26299E-01   -0.96724E-02 29220   0.785E-01    0.262E+00
DAV:  34    -0.108933723382E+04   -0.47836E-03   -0.37055E-02 30750   0.537E-01    0.235E+00
DAV:  35    -0.108934050454E+04   -0.32707E-02   -0.46177E-03 27780   0.234E-01    0.233E+00
DAV:  36    -0.108934464306E+04   -0.41385E-02   -0.53528E-03 26940   0.188E-01    0.220E+00
DAV:  37    -0.108934947677E+04   -0.48337E-02   -0.12171E-02 28260   0.256E-01    0.203E+00
DAV:  38    -0.108935434780E+04   -0.48710E-02   -0.69793E-03 29490   0.179E-01    0.197E+00
DAV:  39    -0.108933556537E+04    0.18782E-01   -0.19356E-02 24075   0.282E-01    0.203E+00
DAV:  40    -0.108932950734E+04    0.60580E-02   -0.11957E-02 29070   0.203E-01    0.202E+00
DAV:  41    -0.108933214736E+04   -0.26400E-02   -0.15088E-02 25485   0.310E-01    0.183E+00
DAV:  42    -0.108933648491E+04   -0.43376E-02   -0.47491E-02 27270   0.533E-01    0.135E+00
DAV:  43    -0.108934039103E+04   -0.39061E-02   -0.22244E-02 29865   0.390E-01    0.108E+00
DAV:  44    -0.108934102204E+04   -0.63101E-03   -0.24286E-02 28290   0.379E-01    0.967E-01
DAV:  45    -0.108934476388E+04   -0.37418E-02   -0.15706E-02 30345   0.312E-01    0.852E-01
DAV:  46    -0.108934946751E+04   -0.47036E-02   -0.11313E-02 29820   0.310E-01    0.627E-01
DAV:  47    -0.108935238446E+04   -0.29169E-02   -0.25615E-02 28590   0.421E-01    0.294E-01
DAV:  48    -0.108935367747E+04   -0.12930E-02   -0.14892E-02 28755   0.301E-01    0.258E-01
DAV:  49    -0.108935401281E+04   -0.33534E-03   -0.47146E-03 26730   0.189E-01    0.180E-01
DAV:  50    -0.108935491859E+04   -0.90579E-03   -0.12778E-03 27405   0.118E-01    0.153E-01
DAV:  51    -0.108935570240E+04   -0.78381E-03   -0.79282E-04 22725   0.875E-02    0.151E-01
DAV:  52    -0.108935630387E+04   -0.60147E-03   -0.65175E-04 19365   0.777E-02    0.977E-02
DAV:  53    -0.108935700719E+04   -0.70332E-03   -0.41657E-04 19590   0.625E-02    0.824E-02
DAV:  54    -0.108935778120E+04   -0.77400E-03   -0.53946E-04 20265   0.679E-02    0.735E-02
DAV:  55    -0.108935865474E+04   -0.87354E-03   -0.34800E-04 18960   0.553E-02    0.577E-02
DAV:  56    -0.108935987420E+04   -0.12195E-02   -0.27869E-04 19185   0.517E-02    0.492E-02
DAV:  57    -0.108936153829E+04   -0.16641E-02   -0.44985E-04 21855   0.598E-02    0.364E-02
DAV:  58    -0.108936287275E+04   -0.13345E-02   -0.34586E-04 18750   0.511E-02    0.299E-02
DAV:  59    -0.108936365276E+04   -0.78000E-03   -0.11216E-04 14505   0.439E-02    0.235E-02
DAV:  60    -0.108936447607E+04   -0.82332E-03   -0.10039E-04 14835   0.413E-02    0.211E-02
DAV:  61    -0.108936498230E+04   -0.50622E-03   -0.78682E-05 14175   0.372E-02    0.171E-02
DAV:  62    -0.108936564764E+04   -0.66535E-03   -0.17622E-04 17130   0.371E-02    0.197E-02
DAV:  63    -0.108936610185E+04   -0.45420E-03   -0.64157E-05 14145   0.335E-02    0.165E-02
DAV:  64    -0.108936646544E+04   -0.36359E-03   -0.61175E-05 13875   0.290E-02    0.154E-02
DAV:  65    -0.108936666192E+04   -0.19648E-03   -0.47714E-05 14310   0.297E-02    0.966E-03
DAV:  66    -0.108936675084E+04   -0.88922E-04   -0.28881E-05 12990   0.239E-02    0.798E-03
DAV:  67    -0.108936679525E+04   -0.44403E-04   -0.24338E-05 13140   0.222E-02
   1 F= -.10893668E+04 E0= -.10893302E+04  d E =-.732107E-01  mag=     3.1377

  FREE ENERGIE OF THE ION-ELECTRON SYSTEM (eV)
  ---------------------------------------------------
  free  energy   TOTEN  =     -1089.36679525 eV

  energy  without entropy=    -1089.29358456  energy(sigma->0) =    -1089.33018990

 dipolmoment           0.000000      0.000000     -0.308697 electrons x Angstroem

 POSITION                                       TOTAL-FORCE (eV/Angst)
 -----------------------------------------------------------------------------------
      2.05637      2.27147     21.12320        -0.118270     -0.047582     -0.216755
      5.86676      3.99422      8.30576         0.084350      0.009188     -0.495043
      2.11806      3.99422      8.30576        -0.130136      0.012590     -0.487985
      0.00000      5.88211      7.93881        -0.023081      0.181405      0.194288
      0.00000      2.10633      7.93881        -0.055744     -0.188247      0.187920
      3.99241      6.09051      8.34009         0.043082     -0.106960     -0.096912
      3.99241      1.89792      8.34009         0.048890      0.100681     -0.116473
      6.06973      0.00000      7.88216        -0.069444     -0.013566      0.274103
      1.91509      0.00000      7.88216         0.070078     -0.032282      0.364775
      6.13094      1.79682     10.13242        -0.193693      0.160094     -0.412380
      6.13094      6.19161     10.13242        -0.203740     -0.163042     -0.388446
      1.85388      6.19161     10.13242         0.108306     -0.007506     -0.183724
      1.85388      1.79682     10.13242         0.183566      0.071242      0.080508
      5.98895      0.00000     12.18796        -0.017576     -0.070674      0.286454
      1.99587      0.00000     12.18796         0.026697      0.100913      0.230594
      3.99241      5.97723     12.20122        -0.051815      0.288518     -0.125605
      3.99241      2.01120     12.20122        -0.442875     -0.294265     -0.128819
      0.00000      5.98978     12.22626        -0.001630      0.013155      0.117729
      0.00000      1.99865     12.22626         0.365138     -0.010400      0.125048
      5.97178      3.99422     12.23733         0.318924      0.070657     -0.186768
      2.01305      3.99422     12.23733        -0.316345     -0.112177     -0.253591
      5.98472      2.04234     14.20721        -0.094587     -0.115637      0.827101
      5.98472      5.94609     14.20721        -0.069396      0.135998      0.796671
      2.00010      5.94609     14.20721         0.028139      0.152411      0.675942
      2.00010      2.04234     14.20721         0.061325     -0.154578      0.266674
      5.45779      3.99422     16.20528         0.374204      0.100148      0.045062
      2.52703      3.99422     16.20528        -0.357604      0.130920      0.078412
      3.99241      6.46104     16.42071         0.012787     -0.217949     -0.121897
      3.99241      1.52740     16.42071         0.078104      0.262419     -0.208144
      0.00000      5.41979     16.27704        -0.018368      0.146905     -0.010892
      0.00000      2.56864     16.27704        -0.092319     -0.231434      0.025108
      6.44628      0.00000     16.43512        -0.123860     -0.017659     -0.140465
      1.53854      0.00000     16.43512         0.127091     -0.032600     -0.050586
      6.05659      2.11134     18.28778        -0.009134     -0.114214     -0.726515
      6.05659      5.87710     18.28778         0.048279     -0.100798     -0.612480
      1.92824      5.87710     18.28778         0.029956     -0.154959     -0.670820
      1.92824      2.11134     18.28778         0.068288     -0.064724     -0.464671
      1.16424      1.55284     21.29483         0.118289      0.061202      0.007199
      2.95364      3.00658     21.00166        -0.031678     -0.060457      0.131406
      3.99241      0.00000     10.15040         0.056813     -0.029424     -0.284211
      0.00000      0.00000     10.20755        -0.040371     -0.036771     -0.272261
      3.99241      3.99422     14.19491         0.063641      0.029674     -0.539188
      0.00000      3.99422     14.24322        -0.054339      0.007767     -0.530268
      6.01867      1.94158      8.13460         0.233740     -0.090903      1.335039
      6.01867      6.04685      8.13460         0.221995      0.097441      1.313873
      1.96615      6.04685      8.13460        -0.212418      0.048939      0.840096
      1.96615      1.94158      8.13460        -0.214592     -0.028093      0.877354
      5.98940      1.99753     12.21859        -0.222413      0.280552     -0.614178
      5.98940      5.99090     12.21859        -0.204899     -0.280345     -0.633058
      1.99542      5.99090     12.21859         0.375394     -0.453526     -0.271959
      1.99542      1.99753     12.21859         0.350863      0.441588     -0.147855
      5.99846      2.06088     16.32772         0.034939      0.109334      0.351625
      5.99846      5.92756     16.32772        -0.141172      0.105839      0.252445
      1.98636      5.92756     16.32772         0.087154      0.169075      0.280567
      1.98636      2.06088     16.32772        -0.099604      0.006049      0.211478
      0.00000      3.99422     10.11721        -0.065163      0.030948     -0.330360
      3.99241      0.00000     14.22872         0.040777     -0.044881     -0.151593
      0.00000      0.00000     14.23998        -0.042747     -0.010421     -0.094029
      4.01582      4.01441     18.43650         0.007420     -0.012242     -0.044663
      3.99241      3.99422      9.83802         0.066315      0.031897     -0.433425
      3.94694      0.00755     18.11747         0.007162     -0.026523      0.185371
      7.93703      0.11611     18.22126         0.041462      0.004238      0.085113
      0.01844      4.11116     18.25944        -0.064155     -0.036945     -0.001937
 -----------------------------------------------------------------------------------
    total drift:                                0.006010     -0.005076      0.013190
```

For CO₂ alone:

```
  FREE ENERGIE OF THE ION-ELECTRON SYSTEM (eV)
  ---------------------------------------------------
  free  energy   TOTEN  =       -25.19075556 eV

  energy  without entropy=      -25.19075556  energy(sigma->0) =      -25.19075556
```

So E = −1089.3302 − (−1062.6764) − (−25.1908) = −1.463 eV, against PET-MAD's −0.749. The largest force on the molecule's atoms is 0.25 eV/Å.

With H₂O, split:

```
       N       E                     dE             d eps       ncg     rms          rms(c)
DAV:   1    -0.156257009142E+04   -0.15626E+04   -0.29466E+02 30645   0.124E+02    0.100E+02
DAV:   2    -0.206117718281E+04   -0.49861E+03   -0.92003E+03 32190   0.170E+02    0.175E+02
DAV:   3    -0.107871107993E+04    0.98247E+03   -0.31172E+03 32715   0.205E+02    0.626E+01
DAV:   4    -0.105458429729E+04    0.24127E+02   -0.84884E+02 30735   0.709E+01    0.412E+01
DAV:   5    -0.108322655758E+04   -0.28642E+02   -0.32254E+02 30990   0.425E+01    0.334E+01
DAV:   6    -0.109100686929E+04   -0.77803E+01   -0.10790E+02 32310   0.191E+01    0.321E+01
DAV:   7    -0.109167249513E+04   -0.66563E+00   -0.37542E+01 31035   0.100E+01    0.314E+01
DAV:   8    -0.108845189003E+04    0.32206E+01   -0.17906E+01 31860   0.890E+00    0.277E+01
DAV:   9    -0.108829582902E+04    0.15606E+00   -0.21498E+01 30690   0.103E+01    0.276E+01
DAV:  10    -0.108508023232E+04    0.32156E+01   -0.68705E+00 30495   0.631E+00    0.243E+01
DAV:  11    -0.108365356178E+04    0.14267E+01   -0.15198E+00 30945   0.310E+00    0.219E+01
DAV:  12    -0.108250185806E+04    0.11517E+01   -0.10261E+00 32250   0.237E+00    0.200E+01
DAV:  13    -0.108230148817E+04    0.20037E+00   -0.77709E-01 31005   0.204E+00    0.190E+01
DAV:  14    -0.108226403313E+04    0.37455E-01   -0.95869E-02 27765   0.814E-01    0.189E+01
DAV:  15    -0.108215275324E+04    0.11128E+00   -0.34580E-02 32340   0.408E-01    0.189E+01
DAV:  16    -0.108171257901E+04    0.44017E+00   -0.34532E-01 29955   0.107E+00    0.184E+01
DAV:  17    -0.108094066352E+04    0.77192E+00   -0.14487E+00 29535   0.309E+00    0.168E+01
DAV:  18    -0.107908636097E+04    0.18543E+01   -0.34805E+00 31725   0.515E+00    0.123E+01
DAV:  19    -0.107760608178E+04    0.14803E+01   -0.25705E+00 31965   0.577E+00    0.817E+00
DAV:  20    -0.107692090841E+04    0.68517E+00   -0.22006E+00 32160   0.457E+00    0.732E+00
DAV:  21    -0.107696631050E+04   -0.45402E-01   -0.35202E-01 25860   0.184E+00    0.735E+00
DAV:  22    -0.107690588049E+04    0.60430E-01   -0.51671E-02 32610   0.776E-01    0.725E+00
DAV:  23    -0.107696296012E+04   -0.57080E-01   -0.18786E-02 29190   0.397E-01    0.720E+00
DAV:  24    -0.107695255483E+04    0.10405E-01   -0.26133E-03 27870   0.169E-01    0.722E+00
DAV:  25    -0.107700100654E+04   -0.48452E-01   -0.46070E-02 29685   0.693E-01    0.723E+00
DAV:  26    -0.107701377395E+04   -0.12767E-01   -0.19309E-02 30300   0.415E-01    0.723E+00
DAV:  27    -0.107695320299E+04    0.60571E-01   -0.18847E-02 28995   0.351E-01    0.720E+00
DAV:  28    -0.107696073087E+04   -0.75279E-02   -0.11558E-02 30225   0.237E-01    0.717E+00
DAV:  29    -0.107700689820E+04   -0.46167E-01   -0.16180E-02 28680   0.279E-01    0.714E+00
DAV:  30    -0.107702651187E+04   -0.19614E-01   -0.89733E-03 30795   0.194E-01    0.713E+00
DAV:  31    -0.107704263797E+04   -0.16126E-01   -0.32479E-01 28305   0.116E+00    0.687E+00
DAV:  32    -0.107715380382E+04   -0.11117E+00   -0.39563E-01 30495   0.144E+00    0.714E+00
DAV:  33    -0.107711396601E+04    0.39838E-01   -0.60634E-02 25140   0.792E-01    0.712E+00
DAV:  34    -0.107711582235E+04   -0.18563E-02   -0.64763E-03 32295   0.268E-01    0.715E+00
DAV:  35    -0.107714450956E+04   -0.28687E-01   -0.43952E-03 27795   0.161E-01    0.709E+00
DAV:  36    -0.107755788150E+04   -0.41337E+00   -0.86802E-01 27165   0.221E+00    0.584E+00
DAV:  37    -0.107760062054E+04   -0.42739E-01   -0.30786E-01 31590   0.158E+00    0.549E+00
DAV:  38    -0.107757382526E+04    0.26795E-01   -0.11406E-01 31965   0.852E-01    0.545E+00
DAV:  39    -0.107760808339E+04   -0.34258E-01   -0.10909E-01 27780   0.873E-01    0.575E+00
DAV:  40    -0.107754157630E+04    0.66507E-01   -0.77051E-02 30015   0.716E-01    0.593E+00
DAV:  41    -0.107757011100E+04   -0.28535E-01   -0.95785E-02 26370   0.809E-01    0.611E+00
DAV:  42    -0.107762302232E+04   -0.52911E-01   -0.40604E-02 26220   0.490E-01    0.583E+00
DAV:  43    -0.107767657267E+04   -0.53550E-01   -0.52262E-01 24795   0.158E+00    0.462E+00
DAV:  44    -0.107776251156E+04   -0.85939E-01   -0.28658E-01 31410   0.138E+00    0.404E+00
DAV:  45    -0.107781877112E+04   -0.56260E-01   -0.24308E-01 29970   0.105E+00    0.461E+00
DAV:  46    -0.107784457556E+04   -0.25804E-01   -0.52149E-02 29775   0.509E-01    0.473E+00
DAV:  47    -0.107774746764E+04    0.97108E-01   -0.30372E-01 28125   0.144E+00    0.568E+00
DAV:  48    -0.107779311699E+04   -0.45649E-01   -0.14060E-01 28500   0.101E+00    0.604E+00
DAV:  49    -0.107770094524E+04    0.92172E-01   -0.14151E-01 25335   0.872E-01    0.601E+00
DAV:  50    -0.107771690141E+04   -0.15956E-01   -0.22009E-02 29085   0.390E-01    0.587E+00
DAV:  51    -0.107772361811E+04   -0.67167E-02   -0.63374E-03 27660   0.211E-01    0.577E+00
DAV:  52    -0.107761025906E+04    0.11336E+00   -0.13077E-01 27225   0.888E-01    0.603E+00
DAV:  53    -0.107756956508E+04    0.40694E-01   -0.14158E-01 29595   0.774E-01    0.636E+00
DAV:  54    -0.107744388901E+04    0.12568E+00   -0.11036E-01 29805   0.974E-01    0.743E+00
DAV:  55    -0.107755725741E+04   -0.11337E+00   -0.44418E-02 26490   0.826E-01    0.674E+00
DAV:  56    -0.107776490598E+04   -0.20765E+00   -0.17156E-01 28545   0.127E+00    0.539E+00
DAV:  57    -0.107791005433E+04   -0.14515E+00   -0.41538E-01 30900   0.171E+00    0.381E+00
DAV:  58    -0.107790683633E+04    0.32180E-02   -0.88136E-02 28710   0.903E-01    0.349E+00
DAV:  59    -0.107795946019E+04   -0.52624E-01   -0.13781E-01 28770   0.104E+00    0.262E+00
DAV:  60    -0.107795288078E+04    0.65794E-02   -0.18734E-01 28050   0.882E-01    0.207E+00
DAV:  61    -0.107796795498E+04   -0.15074E-01   -0.11913E-01 30945   0.101E+00    0.281E+00
DAV:  62    -0.107798459510E+04   -0.16640E-01   -0.27974E-01 26745   0.106E+00    0.200E+00
DAV:  63    -0.107797732536E+04    0.72697E-02   -0.59892E-02 30210   0.759E-01    0.198E+00
DAV:  64    -0.107800799984E+04   -0.30674E-01   -0.66395E-02 30795   0.665E-01    0.202E+00
DAV:  65    -0.107801829409E+04   -0.10294E-01   -0.56322E-02 30405   0.501E-01    0.196E+00
DAV:  66    -0.107801987708E+04   -0.15830E-02   -0.30820E-02 30720   0.362E-01    0.210E+00
DAV:  67    -0.107802823197E+04   -0.83549E-02   -0.24401E-02 25770   0.447E-01    0.197E+00
DAV:  68    -0.107803054724E+04   -0.23153E-02   -0.56384E-03 30570   0.224E-01    0.197E+00
DAV:  69    -0.107803488844E+04   -0.43412E-02   -0.21052E-03 27270   0.122E-01    0.196E+00
DAV:  70    -0.107804102026E+04   -0.61318E-02   -0.12766E-02 28515   0.234E-01    0.197E+00
DAV:  71    -0.107804955938E+04   -0.85391E-02   -0.33981E-02 29325   0.402E-01    0.210E+00
DAV:  72    -0.107804664428E+04    0.29151E-02   -0.33225E-02 26265   0.436E-01    0.182E+00
DAV:  73    -0.107804778887E+04   -0.11446E-02   -0.13222E-02 28455   0.323E-01    0.192E+00
DAV:  74    -0.107804874864E+04   -0.95977E-03   -0.17055E-03 25200   0.120E-01    0.191E+00
DAV:  75    -0.107804549121E+04    0.32574E-02   -0.13349E-03 22290   0.968E-02    0.192E+00
DAV:  76    -0.107804055714E+04    0.49341E-02   -0.39908E-03 27330   0.148E-01    0.198E+00
DAV:  77    -0.107802506478E+04    0.15492E-01   -0.23681E-02 27135   0.361E-01    0.192E+00
DAV:  78    -0.107804595209E+04   -0.20887E-01   -0.28177E-02 28140   0.366E-01    0.192E+00
DAV:  79    -0.107805518729E+04   -0.92352E-02   -0.22038E-02 29190   0.278E-01    0.181E+00
DAV:  80    -0.107808253014E+04   -0.27343E-01   -0.16544E-01 29130   0.758E-01    0.144E+00
DAV:  81    -0.107809521987E+04   -0.12690E-01   -0.64491E-02 29865   0.562E-01    0.128E+00
DAV:  82    -0.107810170360E+04   -0.64837E-02   -0.26800E-02 31125   0.369E-01    0.123E+00
DAV:  83    -0.107810288819E+04   -0.11846E-02   -0.37353E-03 29940   0.189E-01    0.123E+00
DAV:  84    -0.107810311268E+04   -0.22449E-03   -0.37171E-04 19680   0.606E-02    0.122E+00
DAV:  85    -0.107810463271E+04   -0.15200E-02   -0.13494E-03 22950   0.880E-02    0.120E+00
DAV:  86    -0.107810660133E+04   -0.19686E-02   -0.56004E-03 26415   0.147E-01    0.117E+00
DAV:  87    -0.107810341469E+04    0.31866E-02   -0.49341E-02 27405   0.536E-01    0.106E+00
DAV:  88    -0.107811358033E+04   -0.10166E-01   -0.48042E-02 29715   0.456E-01    0.998E-01
DAV:  89    -0.107811548279E+04   -0.19025E-02   -0.53681E-03 28065   0.236E-01    0.998E-01
DAV:  90    -0.107811625692E+04   -0.77413E-03   -0.59859E-04 23235   0.805E-02    0.997E-01
DAV:  91    -0.107812523957E+04   -0.89827E-02   -0.93856E-03 26130   0.202E-01    0.110E+00
DAV:  92    -0.107813033292E+04   -0.50933E-02   -0.11551E-02 29190   0.263E-01    0.110E+00
DAV:  93    -0.107812010169E+04    0.10231E-01   -0.14904E-02 24630   0.299E-01    0.115E+00
DAV:  94    -0.107811781956E+04    0.22821E-02   -0.69171E-03 29535   0.182E-01    0.123E+00
DAV:  95    -0.107811801006E+04   -0.19050E-03   -0.72825E-04 22815   0.852E-02    0.123E+00
DAV:  96    -0.107811817010E+04   -0.16004E-03   -0.69954E-05 13950   0.374E-02    0.123E+00
DAV:  97    -0.107812193080E+04   -0.37607E-02   -0.35031E-02 25545   0.416E-01    0.110E+00
DAV:  98    -0.107812290713E+04   -0.97632E-03   -0.45907E-03 26055   0.179E-01    0.112E+00
DAV:  99    -0.107812202548E+04    0.88165E-03   -0.10173E-03 21615   0.909E-02    0.109E+00
DAV: 100    -0.107812002993E+04    0.19955E-02   -0.16502E-03 20865   0.825E-02    0.109E+00
DAV: 101    -0.107811806007E+04    0.19699E-02   -0.21543E-03 23340   0.847E-02    0.108E+00
DAV: 102    -0.107812663501E+04   -0.85749E-02   -0.34467E-02 23085   0.290E-01    0.108E+00
DAV: 103    -0.107812591297E+04    0.72204E-03   -0.13916E-02 28995   0.247E-01    0.107E+00
DAV: 104    -0.107812002039E+04    0.58926E-02   -0.37145E-02 26610   0.340E-01    0.106E+00
DAV: 105    -0.107811129069E+04    0.87297E-02   -0.11406E-01 26835   0.521E-01    0.113E+00
DAV: 106    -0.107812064877E+04   -0.93581E-02   -0.72065E-02 31110   0.419E-01    0.160E+00
DAV: 107    -0.107812017852E+04    0.47025E-03   -0.19653E-02 24660   0.314E-01    0.148E+00
DAV: 108    -0.107812105886E+04   -0.88034E-03   -0.94093E-03 28815   0.192E-01    0.127E+00
DAV: 109    -0.107812223247E+04   -0.11736E-02   -0.10872E-03 23700   0.908E-02    0.124E+00
DAV: 110    -0.107812258996E+04   -0.35749E-03   -0.17804E-04 16125   0.445E-02    0.124E+00
DAV: 111    -0.107812291199E+04   -0.32203E-03   -0.10956E-02 25125   0.198E-01    0.120E+00
DAV: 112    -0.107812662798E+04   -0.37160E-02   -0.13911E-02 26670   0.211E-01    0.106E+00
DAV: 113    -0.107812828363E+04   -0.16557E-02   -0.21028E-03 28980   0.128E-01    0.993E-01
DAV: 114    -0.107813051567E+04   -0.22320E-02   -0.29750E-03 23760   0.110E-01    0.922E-01
DAV: 115    -0.107813225282E+04   -0.17371E-02   -0.26865E-02 25770   0.295E-01    0.903E-01
DAV: 116    -0.107813319326E+04   -0.94044E-03   -0.82810E-03 29400   0.211E-01    0.889E-01
DAV: 117    -0.107813443024E+04   -0.12370E-02   -0.17181E-02 24195   0.229E-01    0.680E-01
DAV: 118    -0.107813589532E+04   -0.14651E-02   -0.37698E-03 28470   0.149E-01    0.681E-01
DAV: 119    -0.107813827349E+04   -0.23782E-02   -0.65179E-03 24915   0.150E-01    0.669E-01
DAV: 120    -0.107814424650E+04   -0.59730E-02   -0.22154E-02 25125   0.263E-01    0.675E-01
DAV: 121    -0.107814537525E+04   -0.11288E-02   -0.65087E-03 27900   0.207E-01    0.643E-01
DAV: 122    -0.107814745370E+04   -0.20785E-02   -0.67843E-03 26385   0.177E-01    0.569E-01
DAV: 123    -0.107814857890E+04   -0.11252E-02   -0.33041E-03 23670   0.110E-01    0.625E-01
DAV: 124    -0.107815100877E+04   -0.24299E-02   -0.48340E-03 26265   0.123E-01    0.687E-01
DAV: 125    -0.107815124479E+04   -0.23602E-03   -0.19230E-03 22125   0.986E-02    0.661E-01
DAV: 126    -0.107815417721E+04   -0.29324E-02   -0.31423E-03 24135   0.104E-01    0.689E-01
DAV: 127    -0.107815591837E+04   -0.17412E-02   -0.33351E-03 25815   0.131E-01    0.686E-01
DAV: 128    -0.107815702655E+04   -0.11082E-02   -0.13342E-03 24570   0.898E-02    0.691E-01
DAV: 129    -0.107815719628E+04   -0.16973E-03   -0.21184E-04 17010   0.493E-02    0.696E-01
DAV: 130    -0.107815778617E+04   -0.58989E-03   -0.96325E-04 18540   0.658E-02    0.690E-01
DAV: 131    -0.107815955492E+04   -0.17688E-02   -0.35481E-03 24240   0.107E-01    0.699E-01
DAV: 132    -0.107814504290E+04    0.14512E-01   -0.65239E-02 23370   0.468E-01    0.557E-01
DAV: 133    -0.107815062114E+04   -0.55782E-02   -0.10437E-02 25110   0.268E-01    0.564E-01
DAV: 134    -0.107815143644E+04   -0.81530E-03   -0.89393E-04 23835   0.897E-02    0.577E-01
DAV: 135    -0.107815105692E+04    0.37951E-03   -0.12523E-04 14760   0.437E-02    0.577E-01
DAV: 136    -0.107815099625E+04    0.60670E-04   -0.81131E-04 15360   0.560E-02    0.535E-01
DAV: 137    -0.107815356393E+04   -0.25677E-02   -0.35151E-03 21825   0.126E-01    0.527E-01
DAV: 138    -0.107815312311E+04    0.44082E-03   -0.37330E-03 25560   0.137E-01    0.492E-01
DAV: 139    -0.107815699802E+04   -0.38749E-02   -0.13024E-02 22980   0.196E-01    0.398E-01
DAV: 140    -0.107815901517E+04   -0.20171E-02   -0.47264E-03 28710   0.153E-01    0.373E-01
DAV: 141    -0.107816117348E+04   -0.21583E-02   -0.60142E-03 26115   0.141E-01    0.356E-01
DAV: 142    -0.107816449388E+04   -0.33204E-02   -0.22018E-02 25095   0.229E-01    0.283E-01
DAV: 143    -0.107816530039E+04   -0.80651E-03   -0.25605E-03 26715   0.146E-01    0.281E-01
DAV: 144    -0.107816515623E+04    0.14416E-03   -0.23210E-04 16665   0.531E-02    0.284E-01
DAV: 145    -0.107816516550E+04   -0.92699E-05   -0.48745E-05 13560   0.335E-02
   1 F= -.10781652E+04 E0= -.10781276E+04  d E =-.750780E-01  mag=     0.1433

  FREE ENERGIE OF THE ION-ELECTRON SYSTEM (eV)
  ---------------------------------------------------
  free  energy   TOTEN  =     -1078.16516550 eV

  energy  without entropy=    -1078.09008750  energy(sigma->0) =    -1078.12762650

 dipolmoment           0.000000      0.000000     -0.106455 electrons x Angstroem

 POSITION                                       TOTAL-FORCE (eV/Angst)
 -----------------------------------------------------------------------------------
      4.54676      5.75412     21.02132        -0.032806     -0.036340     -0.097981
      5.80833      1.30494     18.77007        -0.046219      0.087276     -0.126963
      5.86676      3.99422      8.30576        -0.008009      0.070785     -0.101888
      2.11806      3.99422      8.30576        -0.139514      0.433931     -0.449825
      0.00000      5.88211      7.93881         0.164905      0.269732      0.215012
      0.00000      2.10633      7.93881         0.478075     -0.346856      0.136423
      3.99241      6.09051      8.34009        -0.128889     -0.046999     -0.253922
      3.99241      1.89792      8.34009        -0.354739      0.010868     -0.480584
      6.06973      0.00000      7.88216        -0.061551     -0.148965      0.383113
      1.91509      0.00000      7.88216         0.086763     -0.590176      0.552095
      6.13094      1.79682     10.13242        -0.158362      0.147489     -0.051420
      6.13094      6.19161     10.13242        -0.015336     -0.067780      0.187771
      1.85388      6.19161     10.13242         0.328474     -0.198595     -0.001901
      1.85388      1.79682     10.13242         0.323125      0.166105     -0.132301
      5.98895      0.00000     12.18796        -0.029702     -0.255321      0.241352
      1.99587      0.00000     12.18796         0.017699      0.297174      0.200971
      3.99241      5.97723     12.20122        -0.610551      0.276642     -0.233105
      3.99241      2.01120     12.20122        -0.435408     -0.286972     -0.183875
      0.00000      5.98978     12.22626         0.579918     -0.005364      0.074155
      0.00000      1.99865     12.22626         0.402496      0.014434      0.091303
      5.97178      3.99422     12.23733         0.332204      0.344878     -0.197540
      2.01305      3.99422     12.23733        -0.336032     -0.319977     -0.306170
      5.98472      2.04234     14.20721         0.029531      0.057727      0.897900
      5.98472      5.94609     14.20721         0.010342      0.150617      0.862515
      2.00010      5.94609     14.20721        -0.027687      0.109952     -0.297613
      2.00010      2.04234     14.20721        -0.011574     -0.129975      0.355523
      5.45779      3.99422     16.20528         0.928769     -0.103700      0.261579
      2.52703      3.99422     16.20528        -0.757645      0.005357      0.107032
      3.99241      6.46104     16.42071        -0.080032     -0.629332      0.500895
      3.99241      1.52740     16.42071         0.698022      1.354676     -0.517730
      0.00000      5.41979     16.27704         0.045385      0.201783      0.194514
      0.00000      2.56864     16.27704        -0.614503     -0.610204      0.229612
      6.44628      0.00000     16.43512         0.156354      0.174091     -0.070942
      1.53854      0.00000     16.43512        -0.094835     -0.125100     -0.287684
      6.05659      2.11134     18.28778         0.353292      0.018084      1.817169
      6.05659      5.87710     18.28778        -0.287144      0.076718     -0.627354
      1.92824      5.87710     18.28778         0.125311      0.249333      0.217722
      1.92824      2.11134     18.28778        -0.736938      0.150366     -0.774067
      3.87022      5.58333     20.35580         0.053948     -0.066316      0.186646
      3.99241      0.00000     10.15040         0.161920     -0.054503     -0.189906
      0.00000      0.00000     10.20755        -0.222136     -0.069721     -0.237401
      3.99241      3.99422     14.19491         0.029154      0.018623     -0.357002
      0.00000      3.99422     14.24322        -0.067819      0.126329     -0.536117
      6.01867      1.94158      8.13460         0.261396      0.136165      0.897461
      6.01867      6.04685      8.13460         0.151775     -0.065892      0.251770
      1.96615      6.04685      8.13460        -0.283654      0.242063      1.295403
      1.96615      1.94158      8.13460        -0.465963     -0.002950      1.329992
      5.98940      1.99753     12.21859        -0.235361      0.268481     -0.466524
      5.98940      5.99090     12.21859        -0.364971     -0.454888     -0.541840
      1.99542      5.99090     12.21859         0.214556     -0.332265     -0.073949
      1.99542      1.99753     12.21859         0.211575      0.419366     -0.280828
      5.99846      2.06088     16.32772        -1.646792     -1.166883     -2.813111
      5.99846      5.92756     16.32772        -0.782066      0.345911      0.268923
      1.98636      5.92756     16.32772         1.106763      0.255205     -1.195887
      1.98636      2.06088     16.32772         1.567219     -0.774559      0.362410
      0.00000      3.99422     10.11721        -0.158420      0.046611     -0.258417
      3.99241      0.00000     14.22872         0.103790     -0.017471      0.568062
      0.00000      0.00000     14.23998        -0.067570     -0.011293     -0.035040
      3.93916      3.74352     18.50714        -0.086370      0.078764      0.002029
      3.99241      3.99422      9.83802         0.269936      0.091567     -0.314320
      4.02208      7.17397     18.75437        -0.071350      0.141886     -0.285856
      0.16509      7.93423     18.18822         0.182286     -0.131147      0.084663
      0.14086      4.05609     18.25370         0.044963      0.210554      0.005047
 -----------------------------------------------------------------------------------
    total drift:                               -0.004529      0.003826      0.013207
```

So E = −1078.1276 − (−1062.6764) − (−15.0644) = −0.387 eV, against PET-MAD's −0.316. The largest force on the molecule's atoms is 0.21 eV/Å.

### Result

| Molecule | PET-MAD (eV) | DFT at that geometry, where checked (eV) | Closest contacts (Å) |
| --- | --- | --- | --- |
| H₂O | −0.96 | −1.75 | H–O 1.66, O–O 2.59 |
| NH₃ | −0.81 | −1.61 | H–O 2.08, N–Ba 2.93 |
| CO₂ | −0.75 | −1.46 | C–O 2.84, O–Ba 2.95 |
| CO | −0.43 |  | C–O 2.90, O–O 3.29 |
| H₂O, split | −0.32 | −0.39 | H–O 0.97, O–Pb 2.26 |

DFT differs from PET-MAD by −0.79, −0.80, −0.71 and −0.07 eV. The largest in size, 0.80 eV, is taken as PET-MAD's error bar for the molecules that were checked.

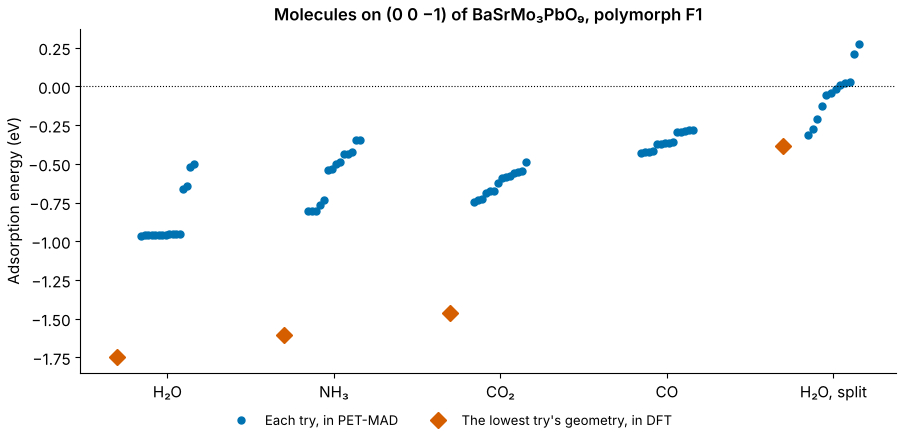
The adsorption energy at the end of each try that counts. Below zero the molecule is bound.

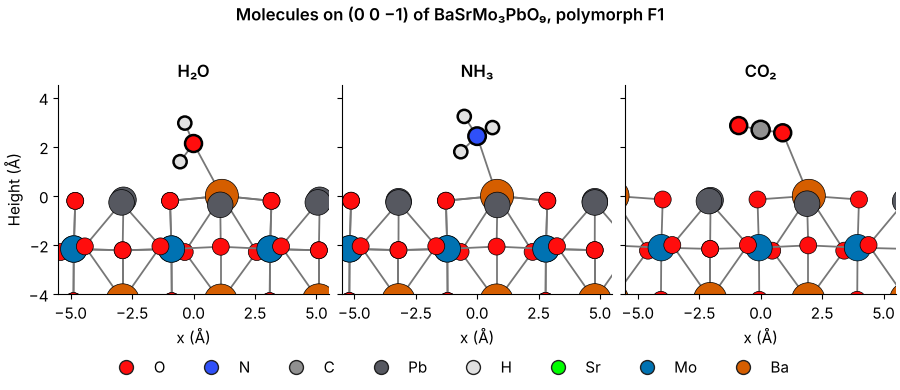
The geometries of the most strongly bound molecules in PET-MAD, seen along y, with a slice of the slab 7.2 Å deep. The molecule's atoms have heavy outlines and are drawn in front, and heights are from the face's outermost atom, which can lie outside the slice.

### Limits

These are static energies at 0 K for one molecule in each cell, with no zero-point energy or entropy. No barrier to splitting was calculated, and a search from random starts can miss the lowest site. Molecules with a spin, such as O₂, were left out, as PET-MAD has none. CO₂ was only started straight, and its lowest try stayed nearly so. Bent and bonded to the face, it might bind far more strongly. Under H₂O, split, an atom of the face moves 1.0 Å. Spin–orbit coupling is left out, though it is strong in Pb.

In DFT the net moment is 3.8 μB in size for the clean slab, but 9.8 with H₂O and 0.1 with [H₂O, split]. So those energies include a change of spin state, which may be an accident of the run rather than the molecule's doing, and the ± may include it too.

